# Simulated properties of K2Na5Li19Cu4Ag2Cl32, polymorph F2 (part 6 of 7)

The nominal charges in K2Na5Li19Cu4Ag2Cl32 are K +1, Na +1, Li +1, Cu +1, Ag +1 and Cl -1. A structure search gave the polymorphs and their orderings their names. “The learned potential” is the interatomic potential of that search. PET-MAD and PET-OMat are open learned potentials, and are named wherever they're used. Our DFT code, like VASP, is a plane-wave DFT code. These logs supplement a report on the compound, whose other calculations supply the inputs that aren't derived here.

## NMR shieldings of K2Na5Li19Cu4Ag2Cl32, polymorph F2

A magnetic field drives currents in the electrons, whose own field at a nucleus is −σB. The shielding tensor σ has principal values σ₁₁ ≤ σ₂₂ ≤ σ₃₃. Their mean is the isotropic shielding, which places a line under fast spinning. The span σ₃₃ − σ₁₁ and the skew, 3(mean − σ₂₂)/span, give the shape of a powder's line at rest. A spectrum shows shifts and not shieldings, δ = σ(reference) − σ, so each reference here is calculated too.

VASP finds the currents by linear response with gauge-including projectors (GIPAW), at a cutoff of 600 eV and with scalar relativity. It has that response neither for hybrids nor with the kinetic-energy density, so the functional is r²SCAN-L, the form of r²SCAN that takes the density's Laplacian in its place, on the structures as r²SCAN+rVV10 relaxed them. Its gaps are too narrow, which tends to stretch the differences between sites. The k-meshes are moved off Γ, which makes them converge faster, and each crystal is run on two. Their difference is the error bar, which leaves out the functional's error, vibrations and spin–orbit coupling.

VASP lists each atom's tensor without and with the field of the sample's own magnetisation. The first is used here, and that field is added for a sphere from the valence electrons' susceptibility, since spherical cores add nothing to another nucleus's isotropic shielding. VASP has two approximations to that susceptibility, and this is the one called vGv, whereas its own second column takes pGv. The tensors are then averaged over the crystal's symmetry, of which VASP may use only a part.

Orderings of polymorph F2: F2-210, P1, 64 atoms, standing for orderings with 75% of the polymorph's weight at 300 K; F2-1, P1, 64 atoms, standing for orderings with 25% of the polymorph's weight at 300 K.

For reference, LiCl, NaCl, K2CuCl3, CuCl and AgCl are relaxed in the same way and put through the same calculation. They made up the lowest mixture of competing phases at 0 K in the learned potential of the structure search. DFT may favour another mixture, so a sample that split could hold other phases, with other spectra.

### K2Na5Li19Cu4Ag2Cl32, polymorph F2, ordering F2-210

Within 0.02 Å its space group is P1, and its cell of 64 atoms has these vectors in Å, which fix x, y and z: a₁ = (9.7710, 0.0000, 0.0000); a₂ = (2.7413, 10.0035, 0.0000); a₃ = (2.6731, 4.4337, 12.1728). Each atom's number in VASP's tables for this cell (a supercell has its own), its site and its fractional coordinates are:

```
  1 Li1   0.06747 0.08326 0.19495
  2 Li2   0.69213 0.19987 0.14805
  3 Li3   0.31957 0.31603 0.08809
  4 Li4   0.43361 0.45278 0.26315
  5 Li5   0.93743 0.43524 0.03177
  6 Li6   0.06774 0.56022 0.20370
  7 Li7   0.68690 0.68952 0.14833
  8 Li8   0.31562 0.81680 0.08857
  9 Li9   0.94368 0.93872 0.02778
 10 Li10  0.55817 0.06365 0.96887
 11 Li11  0.43574 0.41967 0.79681
 12 Li12  0.55925 0.56216 0.96952
 13 Li13  0.18540 0.18697 0.90312
 14 Li14  0.80228 0.80688 0.85904
 15 Li15  0.80744 0.30233 0.85684
 16 Li16  0.66736 0.65924 0.68911
 17 Li17  0.68574 0.17406 0.68623
 18 Li18  0.43083 0.93184 0.79765
 19 Li19  0.05591 0.05716 0.73128
 20 Na1   0.19554 0.69982 0.39384
 21 Na2   0.31270 0.80659 0.59444
 22 Na3   0.16487 0.19249 0.40021
 23 Na4   0.05735 0.55809 0.72400
 24 Na5   0.18522 0.68192 0.91438
 25 Cl1   0.43901 0.67986 0.79160
 26 Cl2   0.18741 0.94331 0.90958
 27 Cl3   0.05439 0.81200 0.73600
 28 Cl4   0.31661 0.56878 0.09309
 29 Cl5   0.67599 0.91804 0.68943
 30 Cl6   0.43838 0.17498 0.79382
 31 Cl7   0.29618 0.05630 0.61183
 32 Cl8   0.55703 0.81194 0.97454
 33 Cl9   0.92569 0.14802 0.55634
 34 Cl10  0.67210 0.40845 0.70036
 35 Cl11  0.58469 0.34168 0.46667
 36 Cl12  0.80746 0.05012 0.86054
 37 Cl13  0.19680 0.44660 0.38577
 38 Cl14  0.94349 0.73951 0.52486
 39 Cl15  0.82998 0.55276 0.30440
 40 Cl16  0.04925 0.29428 0.73781
 41 Cl17  0.45342 0.67875 0.26837
 42 Cl18  0.25052 0.94184 0.37913
 43 Cl19  0.06587 0.82560 0.20141
 44 Cl20  0.31361 0.55112 0.59790
 45 Cl21  0.66881 0.94390 0.16141
 46 Cl22  0.44697 0.21566 0.25950
 47 Cl23  0.31177 0.06498 0.08288
 48 Cl24  0.59895 0.73915 0.49382
 49 Cl25  0.93412 0.18862 0.02725
 50 Cl26  0.68768 0.44794 0.13748
 51 Cl27  0.55817 0.30720 0.97627
 52 Cl28  0.83809 0.10673 0.31207
 53 Cl29  0.19341 0.42326 0.90844
 54 Cl30  0.92689 0.69348 0.03050
 55 Cl31  0.80387 0.55912 0.85315
 56 Cl32  0.08351 0.32252 0.19047
 57 K1    0.57897 0.04894 0.46655
 58 K2    0.90697 0.45445 0.52573
 59 Cu1   0.43600 0.98729 0.24388
 60 Cu2   0.76967 0.33666 0.31949
 61 Cu3   0.53040 0.58110 0.44444
 62 Cu4   0.91467 0.92380 0.58245
 63 Ag1   0.81710 0.81710 0.33589
 64 Ag2   0.31240 0.30771 0.58937
```

| Site | Atoms in the cell | Neighbours (within 1.2 times either atom's nearest, as they are or scaled by covalent radii, with no atom but hydrogen between; a cation among anions lists only those) |
| --- | --- | --- |
| Li1 | 1 | 5 Cl at 2.46–2.65 Å |
| Li2 | 1 | 6 Cl at 2.51–2.66 Å |
| Li3 | 1 | 6 Cl at 2.43–2.65 Å |
| Li4 | 1 | 5 Cl at 2.43–2.69 Å |
| Li5 | 1 | 6 Cl at 2.51–2.70 Å |
| Li6 | 1 | 6 Cl at 2.44–2.74 Å |
| Li7 | 1 | 6 Cl at 2.48–2.67 Å |
| Li8 | 1 | 6 Cl at 2.53–2.69 Å |
| Li9 | 1 | 6 Cl at 2.53–2.90 Å |
| Li10 | 1 | 6 Cl at 2.54–2.69 Å |
| Li11 | 1 | 6 Cl at 2.40–2.81 Å |
| Li12 | 1 | 6 Cl at 2.50–2.61 Å |
| Li13 | 1 | 6 Cl at 2.49–2.66 Å |
| Li14 | 1 | 6 Cl at 2.51–2.67 Å |
| Li15 | 1 | 6 Cl at 2.42–2.64 Å |
| Li16 | 1 | 5 Cl at 2.37–2.71 Å |
| Li17 | 1 | 5 Cl at 2.47–2.67 Å |
| Li18 | 1 | 6 Cl at 2.52–2.73 Å |
| Li19 | 1 | 6 Cl at 2.48–2.67 Å |
| Na1 | 1 | 6 Cl at 2.63–2.86 Å |
| Na2 | 1 | 6 Cl at 2.63–2.87 Å |
| Na3 | 1 | 6 Cl at 2.62–3.01 Å |
| Na4 | 1 | 6 Cl at 2.69–2.84 Å |
| Na5 | 1 | 6 Cl at 2.63–2.69 Å |
| Cl1 | 1 | 4 Li at 2.37–2.68 Å; 2 Na at 2.68–2.81 Å |
| Cl2 | 1 | 5 Li at 2.49–2.63 Å; 1 Na at 2.69 Å |
| Cl3 | 1 | 1 Cu at 2.42 Å; 2 Li at 2.52–2.67 Å; 3 Na at 2.63–2.82 Å |
| Cl4 | 1 | 5 Li at 2.47–2.64 Å; 1 Na at 2.64 Å |
| Cl5 | 1 | 1 Cu at 2.47 Å; 4 Li at 2.51–2.71 Å; 1 K at 2.98 Å |
| Cl6 | 1 | 5 Li at 2.52–2.60 Å; 1 Ag at 2.89 Å |
| Cl7 | 1 | 2 Li at 2.55–2.73 Å; 1 Ag at 2.56 Å; 1 Na at 2.65 Å; 1 Na at 3.00 Å; 1 K at 3.03 Å |
| Cl8 | 1 | 6 Li at 2.53–2.61 Å |
| Cl9 | 1 | 1 Cu at 2.25 Å; 2 Li at 2.60–2.63 Å; 1 Na at 2.80 Å; 1 K at 3.01 Å |
| Cl10 | 1 | 4 Li at 2.40–2.54 Å; 1 K at 2.90 Å |
| Cl11 | 1 | 2 Cu at 2.31–2.38 Å; 1 Ag at 2.86 Å; 1 K at 3.05 Å |
| Cl12 | 1 | 6 Li at 2.54–2.67 Å |
| Cl13 | 1 | 2 Li at 2.54–2.66 Å; 2 Na at 2.67 Å; 1 Ag at 2.84 Å; 1 K at 3.05 Å |
| Cl14 | 1 | 1 Cu at 2.24 Å; 2 Na at 2.74–2.84 Å; 1 Ag at 2.76 Å; 1 K at 3.07 Å |
| Cl15 | 1 | 1 Cu at 2.39 Å; 2 Li at 2.44–2.48 Å; 1 Ag at 2.89 Å; 1 K at 2.90 Å |
| Cl16 | 1 | 3 Li at 2.48–2.56 Å; 1 Na at 2.69 Å; 1 Ag at 2.90 Å; 1 K at 3.07 Å |
| Cl17 | 1 | 1 Cu at 2.35 Å; 3 Li at 2.43–2.69 Å; 1 Na at 2.73 Å |
| Cl18 | 1 | 1 Cu at 2.28 Å; 3 Na at 2.62–2.77 Å |
| Cl19 | 1 | 4 Li at 2.53–2.74 Å; 1 Ag at 2.71 Å; 1 Na at 2.78 Å |
| Cl20 | 1 | 1 Ag at 2.57 Å; 1 Cu at 2.62 Å; 3 Na at 2.63–2.86 Å; 1 Li at 2.81 Å |
| Cl21 | 1 | 1 Cu at 2.32 Å; 4 Li at 2.66–2.90 Å; 1 Ag at 2.69 Å |
| Cl22 | 1 | 3 Li at 2.45–2.55 Å; 1 Cu at 2.49 Å; 1 K at 2.97 Å; 1 Na at 3.01 Å |
| Cl23 | 1 | 1 Cu at 2.43 Å; 5 Li at 2.54–2.65 Å |
| Cl24 | 1 | 1 Cu at 2.26 Å; 1 Li at 2.57 Å; 1 Ag at 2.72 Å; 1 Na at 2.87 Å; 1 K at 3.05 Å |
| Cl25 | 1 | 6 Li at 2.52–2.66 Å |
| Cl26 | 1 | 1 Cu at 2.44 Å; 5 Li at 2.50–2.69 Å |
| Cl27 | 1 | 6 Li at 2.50–2.62 Å |
| Cl28 | 1 | 1 Cu at 2.33 Å; 2 Li at 2.46–2.57 Å; 1 K at 2.96 Å; 1 Ag at 2.96 Å |
| Cl29 | 1 | 4 Li at 2.50–2.70 Å; 2 Na at 2.69–2.73 Å |
| Cl30 | 1 | 5 Li at 2.52–2.65 Å; 1 Na at 2.68 Å |
| Cl31 | 1 | 5 Li at 2.51–2.65 Å; 1 Na at 2.71 Å |
| Cl32 | 1 | 4 Li at 2.43–2.51 Å; 1 Na at 2.77 Å |
| K1 | 1 | 6 Cl at 2.96–3.05 Å |
| K2 | 1 | 6 Cl at 2.90–3.07 Å |
| Cu1 | 1 | 4 Cl at 2.28–2.49 Å |
| Cu2 | 1 | 4 Cl at 2.33–2.44 Å |
| Cu3 | 1 | 4 Cl at 2.26–2.62 Å |
| Cu4 | 1 | 4 Cl at 2.24–2.47 Å |
| Ag1 | 1 | 6 Cl at 2.69–2.96 Å |
| Ag2 | 1 | 6 Cl at 2.56–2.90 Å |

The main mesh makes the crystal repeat after at least 13.2 Å, with 4 k-points. On it r²SCAN-L's least direct gap is 2.60 eV. VASP's susceptibility, in 10⁻⁶ cm³ per mole of cells, and its tensors, in ppm, are:

```
Approximate magnetic susceptibility, vGv (10^-6 cm^3/mole)
     1       -731.631661         -5.800372         -1.339954
     2         -5.736642       -726.857941         -3.247663
     3         -1.190301         -3.269299       -742.112214

CSA tensor (J. Mason, Solid State Nucl. Magn. Reson. 2, 285 (1993))
  for chemical shielding  (including the isotropic core contribution)
  BDIR labels direction of applied magnetic field (i.e. B0)
  For BDIR==1, B0 along x-axis, etc.
  Induced field listed along cartesian directions for each BDIR
 ------------------------------------------------------------------------------------------
                 EXCLUDING G=0 CONTRIBUTION              INCLUDING G=0 CONTRIBUTION
 ------------------------------------------------------------------------------------------
  ion  BDIR            X           Y           Z                X           Y           Z
          (   iso_shield        span        skew ) (   iso_shield        span        skew )
 ------------------------------------------------------------------------------------------
    1     1      82.1652     -0.2512     -1.5785          92.4776     -0.1456     -1.5519
          2      -0.3361     80.8775      0.4333          -0.2393     91.1823      0.4734
          3      -1.6310      0.4054     78.6150          -1.6063      0.4438     89.1055
          (      80.5526      4.9055     -0.1604 ) (      90.9218      4.7284     -0.1555 )
    2     1      81.3119      0.7205      0.2880          91.6243      0.8262      0.3146
          2       0.6443     80.5351     -0.0872           0.7411     90.8399     -0.0470
          3       0.2738     -0.0922     80.3787           0.2985     -0.0538     90.8693
          (      80.7419      1.7354      0.4445 ) (      91.1112      1.8708      0.3382 )
    3     1      82.0384     -1.0761     -1.0673          92.3508     -0.9705     -1.0407
          2      -1.0387     79.2954      0.1334          -0.9419     89.6002      0.1735
          3      -1.0071      0.0966     80.6328          -0.9824      0.1349     91.1233
          (      80.6555      3.9665      0.3440 ) (      91.0247      3.8707      0.3028 )
    4     1      79.8642      1.5074      0.2504          90.1766      1.6131      0.2770
          2       1.4687     82.8471      0.8319           1.5655     93.1519      0.8721
          3       0.2163      0.7532     78.7571           0.2411      0.7916     89.2476
          (      80.4895      4.9957      0.7381 ) (      90.8587      4.9296      0.8223 )
    5     1      80.7893     -0.4582      0.3954          91.1017     -0.3526      0.4219
          2      -0.3430     80.6427      0.0105          -0.2462     90.9474      0.0506
          3       0.3935     -0.0254     81.1055           0.4182      0.0130     91.5960
          (      80.8458      1.2198     -0.0312 ) (      91.2151      1.2336      0.1073 )
    6     1      82.0650     -0.6271     -1.1332          92.3774     -0.5215     -1.1066
          2      -0.5241     80.4680      0.4795          -0.4273     90.7728      0.5196
          3      -1.1498      0.5167     79.4823          -1.1251      0.5550     89.9728
          (      80.6718      3.7271      0.3059 ) (      91.0410      3.5544      0.3080 )
    7     1      80.1287     -0.6391      0.0332          90.4411     -0.5334      0.0597
          2      -0.5348     80.1186     -0.2006          -0.4380     90.4234     -0.1604
          3       0.0984     -0.1453     81.3043           0.1231     -0.1069     91.7948
          (      80.5172      1.8184     -0.2463 ) (      90.8864      1.8773     -0.0060 )
    8     1      81.0469      0.0374     -0.5736          91.3592      0.1430     -0.5471
          2       0.1423     81.3834     -0.0320           0.2391     91.6882      0.0081
          3      -0.5231     -0.0666     80.1919          -0.4983     -0.0283     90.6824
          (      80.8740      1.5330     -0.7183 ) (      91.2433      1.4498     -0.5197 )
    9     1      79.9585      0.6187      0.8495          90.2709      0.7243      0.8761
          2       0.4964     80.4599     -0.3098           0.5932     90.7647     -0.2697
          3       1.0094     -0.3915     81.9835           1.0341     -0.3531     92.4740
          (      80.8006      3.1048      0.0025 ) (      91.1699      3.3345     -0.0084 )
   10     1      80.2502      0.0635     -0.3972          90.5626      0.1692     -0.3706
          2       0.1222     80.6418      0.2372           0.2190     90.9466      0.2773
          3      -0.3098      0.1622     81.9927          -0.2851      0.2005     92.4832
          (      80.9616      1.9375      0.4753 ) (      91.3308      2.1576      0.4286 )
   11     1      81.7818     -0.1303     -1.6940          92.0942     -0.0246     -1.6675
          2      -0.1058     79.6459      0.8839          -0.0090     89.9507      0.9241
          3      -1.5956      0.7924     80.5099          -1.5709      0.8307     91.0004
          (      80.6459      4.1668      0.4036 ) (      91.0151      4.1838      0.3360 )
   12     1      80.6252     -0.2153      0.2222          90.9376     -0.1096      0.2487
          2      -0.1760     80.2690     -0.0727          -0.0792     90.5738     -0.0326
          3       0.4278     -0.1416     81.9831           0.4525     -0.1033     92.4736
          (      80.9591      1.8873      0.5290 ) (      91.3283      2.0031      0.6703 )
   13     1      79.8952      0.5908      0.4175          90.2076      0.6965      0.4440
          2       0.6505     81.2982     -0.0529           0.7473     91.6029     -0.0128
          3       0.4472     -0.1561     80.9519           0.4719     -0.1177     91.4424
          (      80.7151      2.0161     -0.5461 ) (      91.0843      2.1635     -0.6156 )
   14     1      79.8376      0.2100      0.5871          90.1500      0.3157      0.6137
          2       0.3290     80.2554     -0.1276           0.4258     90.5601     -0.0875
          3       0.6585     -0.1967     82.0903           0.6832     -0.1584     92.5808
          (      80.7277      2.7072      0.3851 ) (      91.0970      2.9527      0.3455 )
   15     1      80.8977     -0.5154      1.2670          91.2101     -0.4098      1.2936
          2      -0.5106     79.3712     -0.3113          -0.4138     89.6760     -0.2712
          3       1.2972     -0.3208     81.7121           1.3219     -0.2824     92.2026
          (      80.6603      3.5314      0.5384 ) (      91.0295      3.5955      0.5658 )
   16     1      79.8334      0.2839      0.2209          90.1458      0.3896      0.2474
          2       0.3613     79.3416      0.6196           0.4581     89.6463      0.6597
          3       0.3755      0.4172     81.7393           0.4002      0.4556     92.2298
          (      80.3048      2.7747      0.4687 ) (      90.6740      3.0546      0.4254 )
   17     1      80.3512     -0.6900     -0.6881          90.6636     -0.5843     -0.6615
          2      -0.7342     81.8259      0.4178          -0.6374     92.1306      0.4579
          3      -0.5921      0.3481     79.9098          -0.5674      0.3865     90.4003
          (      80.6956      2.8216      0.3470 ) (      91.0649      2.6298      0.3465 )
   18     1      80.8860     -0.4617     -0.7235          91.1984     -0.3561     -0.6969
          2      -0.4449     81.2540     -0.2654          -0.3481     91.5588     -0.2252
          3      -0.7018     -0.2606     80.4624          -0.6771     -0.2222     90.9529
          (      80.8675      1.8399     -0.5742 ) (      91.2367      1.6014     -0.6761 )
   19     1      80.7142      1.6498     -0.0794          91.0266      1.7554     -0.0528
          2       1.6421     81.5232      0.4451           1.7389     91.8279      0.4852
          3       0.0222      0.4626     79.7149           0.0469      0.5010     90.2054
          (      80.6507      3.6265      0.6397 ) (      91.0200      3.7758      0.5727 )
   20     1     540.9912      4.0047     -1.3066         551.3035      4.1104     -1.2800
          2       3.6513    550.7432     -0.0646           3.7480    561.0480     -0.0245
          3      -0.8412     -0.7811    535.1970          -0.8165     -0.7427    545.6875
          (     542.3105     17.1004      0.4348 ) (     552.6797     16.9748      0.4588 )
   21     1     539.3311      2.8137     -0.1000         549.6435      2.9193     -0.0735
          2       3.1572    558.9693      1.5849           3.2540    569.2741      1.6250
          3       1.3987     -0.1269    542.7221           1.4234     -0.0885    553.2126
          (     547.0075     20.6396      0.6179 ) (     557.3767     20.6975      0.5993 )
   22     1     539.9834      2.1167     -1.3062         550.2958      2.2223     -1.2796
          2       2.7311    561.8084      1.0561           2.8279    572.1132      1.0963
          3      -0.6429      0.4645    543.0063          -0.6182      0.5028    553.4968
          (     548.2660     22.6881      0.6576 ) (     558.6353     22.7038      0.6447 )
   23     1     540.8849      0.2783     -4.1843         551.1973      0.3840     -4.1578
          2       0.0046    545.3867     -0.0249           0.1014    555.6914      0.0152
          3      -3.8816     -1.4322    540.0731          -3.8569     -1.3939    550.5636
          (     542.1149      9.3044     -0.6831 ) (     552.4841      9.2158     -0.6699 )
   24     1     535.1603     -1.1187      1.7595         545.4727     -1.0131      1.7861
          2      -1.0610    534.0218     -0.3453          -0.9642    544.3265     -0.3052
          3       1.6146     -0.7285    536.2039           1.6394     -0.6902    546.6944
          (     535.1286      4.5011      0.5154 ) (     545.4979      4.4995      0.5439 )
   25     1     965.5148    -10.3380      2.4890         975.8272    -10.2323      2.5156
          2      -9.9405    969.4416     -4.8190          -9.8437    979.7464     -4.7789
          3       3.2397     -2.9347    953.0858           3.2644     -2.8964    963.5763
          (     962.6807     26.5413      0.6236 ) (     973.0500     26.2644      0.6262 )
   26     1     960.6927    -12.9452      4.1318         971.0051    -12.8395      4.1583
          2     -17.3608    969.4389     -0.2166         -17.2640    979.7437     -0.1765
          3       5.2204     -3.2139    946.3820           5.2451     -3.1755    956.8725
          (     958.8379     36.9360      0.6554 ) (     969.2071     36.7150      0.6514 )
   27     1     926.2218      0.0403     14.0869         936.5342      0.1460     14.1135
          2       0.5115    959.8648     -4.8023           0.6083    970.1696     -4.7621
          3      20.1499     -7.0472    942.3396          20.1746     -7.0088    952.8301
          (     942.8087     47.5171     -0.4991 ) (     953.1780     47.4643     -0.5078 )
   28     1     955.8077     -7.4975      2.6419         966.1201     -7.3918      2.6685
          2      -5.4550    956.5446     -4.0424          -5.3582    966.8494     -4.0023
          3       1.9586     -5.6714    950.6201           1.9833     -5.6331    961.1107
          (     954.3242     16.9830      0.6168 ) (     964.6934     16.7283      0.6234 )
   29     1     907.9138     -5.7835    -10.3707         918.2262     -5.6778    -10.3441
          2      -7.9199    917.0028     -1.1179          -7.8231    927.3076     -1.0778
          3     -19.5923      0.4394    915.8567         -19.5676      0.4777    926.3472
          (     913.5911     33.8813     -0.3071 ) (     923.9603     33.7942     -0.3026 )
   30     1     916.6210     -7.1219     26.2497         926.9334     -7.0162     26.2763
          2      -2.7621    940.7070    -11.0956          -2.6653    951.0118    -11.0555
          3      25.6529    -13.2107    937.3897          25.6776    -13.1723    947.8802
          (     931.5726     63.6784     -0.0820 ) (     941.9418     63.6853     -0.0846 )
   31     1     961.8246     -6.2190    -15.9283         972.1370     -6.1133    -15.9017
          2     -13.1723    954.9111      4.0198         -13.0755    965.2159      4.0599
          3     -16.6897      3.6188    952.4432         -16.6650      3.6572    962.9337
          (     956.3930     38.8871      0.4001 ) (     966.7622     38.7105      0.4045 )
   32     1     952.9877     -5.5852     -1.7643         963.3001     -5.4795     -1.7377
          2      -5.7586    953.1312     -1.9432          -5.6618    963.4360     -1.9031
          3      -2.1895     -3.2247    946.6231          -2.1648     -3.1863    957.1136
          (     950.9140     14.9971      0.1349 ) (     961.2832     14.7036      0.1313 )
   33     1     954.6875    -11.1713     16.6067         964.9999    -11.0657     16.6333
          2      -9.4790    932.8437    -23.1302          -9.3822    943.1485    -23.0901
          3      23.5221     -7.7309    961.5312          23.5468     -7.6926    972.0218
          (     949.6875     59.0084      0.5908 ) (     960.0567     59.0063      0.5910 )
   34     1     897.9022     -3.1904    -14.4514         908.2145     -3.0848    -14.4248
          2      -2.5367    888.2850     -2.6561          -2.4399    898.5898     -2.6160
          3     -15.1554     -2.1243    915.2814         -15.1307     -2.0859    925.7720
          (     900.4895     38.6367      0.6152 ) (     910.8588     38.6196      0.6255 )
   35     1     919.4836     -1.5134    -51.6976         929.7960     -1.4077    -51.6710
          2      -6.0008    959.5158     -1.1419          -5.9040    969.8206     -1.1018
          3     -44.9822      2.0198    911.1656         -44.9575      2.0582    921.6561
          (     930.0550     98.6887     -0.8486 ) (     940.4242     98.5631     -0.8492 )
   36     1     953.9816     -6.4851     -0.6887         964.2940     -6.3795     -0.6621
          2      -6.4999    959.1768     -4.8512          -6.4031    969.4816     -4.8111
          3       0.5328     -3.5227    945.8854           0.5575     -3.4844    956.3759
          (     953.0146     20.0249      0.3590 ) (     963.3838     19.7327      0.3628 )
   37     1     935.2800     -6.8052      1.5374         945.5924     -6.6995      1.5640
          2      -5.3607    943.1509     -1.0011          -5.2639    953.4557     -0.9610
          3       5.2537     -2.7081    939.4368           5.2784     -2.6698    949.9273
          (     939.2892     16.3992      0.1039 ) (     949.6584     16.2658      0.0823 )
   38     1     985.6796      0.3984     12.1414         995.9920      0.5041     12.1680
          2       4.3045    906.0440    -13.7211           4.4013    916.3488    -13.6809
          3       6.8585    -30.6466    973.1535           6.8832    -30.6083    983.6440
          (     954.9591     92.7626     -0.6141 ) (     965.3283     92.7988     -0.6152 )
   39     1     871.5928     -5.6163    -31.3723         881.9052     -5.5106    -31.3458
          2      -7.2732    878.0353     22.3614          -7.1764    888.3401     22.4015
          3     -25.0831     21.0647    881.1519         -25.0584     21.1031    891.6424
          (     876.9267     71.9370      0.3039 ) (     887.2959     71.9357      0.3030 )
   40     1     925.6246    -17.2888    -16.6612         935.9370    -17.1831    -16.6347
          2     -14.0098    934.3071     -0.8956         -13.9130    944.6119     -0.8554
          3     -20.8044      2.4243    913.9327         -20.7797      2.4627    924.4232
          (     924.6215     52.9394     -0.0354 ) (     934.9907     52.7109     -0.0362 )
   41     1     910.5265     -4.5661    -14.3038         920.8389     -4.4605    -14.2772
          2      -0.3214    970.5559      3.3405          -0.2246    980.8607      3.3807
          3     -10.1144     -4.1658    892.8086         -10.0897     -4.1274    903.2991
          (     924.6303     84.0984      0.2837 ) (     934.9995     83.9182      0.2855 )
   42     1     953.7852      6.3671    -16.6632         964.0976      6.4727    -16.6367
          2      -0.0703    993.4326      0.3021           0.0265   1003.7374      0.3423
          3     -11.4043     -7.8797    942.8906         -11.3796     -7.8413    953.3811
          (     963.3695     60.9379      0.0347 ) (     973.7387     60.7972      0.0370 )
   43     1     959.1740    -15.1088     -9.1116         969.4864    -15.0032     -9.0850
          2     -10.0361    957.2390     -2.3401          -9.9393    967.5438     -2.3000
          3     -11.1860      0.4206    947.3442         -11.1613      0.4590    957.8348
          (     954.5857     34.6329      0.1547 ) (     964.9550     34.3784      0.1547 )
   44     1     937.4934      1.8369    -28.2655         947.8058      1.9425    -28.2389
          2      -1.9502    963.6838      7.9399          -1.8534    973.9886      7.9800
          3     -41.2254     12.4556    929.1079         -41.2006     12.4939    939.5984
          (     943.4284     76.0242     -0.6307 ) (     953.7976     75.9204     -0.6320 )
   45     1     970.3494      0.8746      4.8334         980.6618      0.9802      4.8600
          2       6.6025   1010.9488     -6.9373           6.6993   1021.2535     -6.8972
          3       6.4100    -12.4643    947.4579           6.4347    -12.4260    957.9484
          (     976.2520     68.0414      0.2048 ) (     986.6213     67.8832      0.2071 )
   46     1     906.2648    -12.6121    -15.5847         916.5772    -12.5064    -15.5581
          2      -5.9148    928.6060     -3.1607          -5.8180    938.9108     -3.1206
          3     -17.2570     -9.3376    895.8316         -17.2323     -9.2993    906.3221
          (     910.2341     50.4959     -0.4196 ) (     920.6034     50.2558     -0.4225 )
   47     1     955.5286    -20.1366      0.7231         965.8410    -20.0310      0.7497
          2     -21.1623    928.8939      0.8607         -21.0655    939.1986      0.9009
          3       2.7463     -1.7866    945.4962           2.7710     -1.7482    955.9867
          (     943.3062     49.2913     -0.1250 ) (     953.6754     49.1293     -0.1328 )
   48     1     943.4657      1.7900    -35.5560         953.7781      1.8957    -35.5294
          2       6.9178    896.4645    -20.8077           7.0146    906.7693    -20.7676
          3     -34.4714    -18.5839    935.1652         -34.4467    -18.5455    945.6557
          (     925.0318     92.1353      0.4447 ) (     935.4011     92.0907      0.4475 )
   49     1     949.9500     -7.7703     -2.5628         960.2624     -7.6647     -2.5362
          2      -7.2575    956.7812     -0.6606          -7.1607    967.0860     -0.6205
          3       0.2988      0.1383    951.4222           0.3235      0.1767    961.9128
          (     952.7178     16.7071      0.2023 ) (     963.0871     16.5059      0.1859 )
   50     1     909.4892     -1.3221     18.5496         919.8016     -1.2164     18.5762
          2       4.7229    951.1886     -7.5602           4.8197    961.4934     -7.5201
          3      20.5796    -10.8783    929.6352          20.6043    -10.8399    940.1257
          (     930.1043     58.5707     -0.4093 ) (     940.4736     58.5317     -0.4162 )
   51     1     948.0162     -7.2898     -1.5325         958.3286     -7.1841     -1.5059
          2      -8.4642    946.6892      2.4952          -8.3674    956.9940      2.5354
          3      -1.8386      0.9966    948.6061          -1.8139      1.0350    959.0967
          (     947.7705     16.6011     -0.0089 ) (     958.1397     16.4344     -0.0255 )
   52     1     911.3292      6.0355    -17.0543         921.6416      6.1412    -17.0277
          2       4.8206    899.9396     -9.6920           4.9174    910.2444     -9.6518
          3     -14.5403     -9.1510    919.7480         -14.5156     -9.1126    930.2386
          (     910.3390     39.1450      0.8088 ) (     920.7082     39.1535      0.8142 )
   53     1     956.6851     -7.2372      2.2320         966.9975     -7.1316      2.2586
          2      -7.1378    960.0725     -2.5207          -7.0410    970.3773     -2.4805
          3       2.8586     -3.6056    953.1595           2.8833     -3.5672    963.6500
          (     956.6390     15.9292      0.8708 ) (     967.0082     15.7539      0.8583 )
   54     1     943.4028     -2.7169     -4.6568         953.7152     -2.6113     -4.6302
          2      -2.8278    945.2288     -1.3698          -2.7310    955.5336     -1.3296
          3      -4.2788     -2.9749    952.2463          -4.2541     -2.9365    962.7368
          (     946.9593     14.7154     -0.0399 ) (     957.3285     14.7215     -0.0085 )
   55     1     958.8424    -13.7467      2.1484         969.1548    -13.6411      2.1750
          2     -13.3957    965.1564     -1.9659         -13.2989    975.4612     -1.9258
          3       0.2244     -1.3211    948.9884           0.2491     -1.2827    959.4789
          (     957.6624     28.0295      0.9434 ) (     968.0316     27.8215      0.9382 )
   56     1     930.3343     -7.5322    -26.1061         940.6467     -7.4266    -26.0795
          2      -7.6491    918.2561      1.5904          -7.5524    928.5609      1.6305
          3     -28.5669      3.5170    902.5334         -28.5422      3.5554    913.0239
          (     917.0413     63.4168      0.0314 ) (     927.4105     63.2480      0.0333 )
   57     1    1140.4346     -2.5081     -2.9358        1150.7470     -2.4024     -2.9092
          2      -3.4323   1135.6792     -3.9620          -3.3355   1145.9839     -3.9219
          3      -1.8777     -5.1886   1156.8690          -1.8530     -5.1502   1167.3595
          (    1144.3276     24.8675      0.2977 ) (    1154.6968     24.9250      0.3136 )
   58     1    1135.2224      1.2435    -14.6739        1145.5348      1.3492    -14.6473
          2       2.2679   1132.6653     -0.7880           2.3647   1142.9701     -0.7478
          3     -12.3389     -0.3731   1160.5297         -12.3141     -0.3347   1171.0202
          (    1142.8058     37.5666      0.7730 ) (    1153.1750     37.7320      0.7683 )
   59     1     950.4849   -118.5281   -214.4448         960.7973   -118.4224   -214.4182
          2    -130.8414    404.2789     82.7721        -130.7446    414.5837     82.8122
          3    -199.5715     97.5222    852.3306        -199.5468     97.5606    862.8211
          (     735.6981    773.7247      0.1819 ) (     746.0674    773.7243      0.1816 )
   60     1     584.8241     55.3936    -52.8920         595.1364     55.4992    -52.8654
          2      26.4801    991.5844     40.8468          26.5769   1001.8892     40.8869
          3    -104.1580     45.3513    722.2169        -104.1333     45.3896    732.7074
          (     766.2084    457.9703      0.0678 ) (     776.5777    457.9667      0.0673 )
   61     1     617.4009    218.5901    218.6326         627.7133    218.6957    218.6592
          2     217.8489    996.0521     48.3701         217.9457   1006.3569     48.4103
          3     213.4589     47.8600    703.0639         213.4837     47.8984    713.5545
          (     772.1723    737.6613      0.0039 ) (     782.5416    737.7834      0.0039 )
   62     1     441.3801    167.7827    -11.4988         451.6925    167.8883    -11.4722
          2     163.1461   1139.2544    114.3239         163.2428   1149.5592    114.3640
          3      15.0807     94.2193    395.3292          15.1054     94.2577    405.8197
          (     658.6546    820.1423      0.8846 ) (     669.0238    820.0784      0.8848 )
   63     1    3492.3928    -39.5809    -10.4549        3502.7052    -39.4752    -10.4283
          2     -32.2170   3318.9517     -8.2473         -32.1202   3329.2565     -8.2071
          3      -9.6566    -16.3298   3586.7803          -9.6319    -16.2915   3597.2708
          (    3466.0416    277.0184     -0.3559 ) (    3476.4108    277.1516     -0.3547 )
   64     1    3216.8280    162.6470    -11.2000        3227.1404    162.7527    -11.1734
          2     161.5101   3626.3418    -54.6519         161.6069   3636.6465    -54.6118
          3      -1.8839    -65.9848   3217.9913          -1.8592    -65.9464   3228.4818
          (    3353.7204    533.1156      0.7862 ) (    3364.0896    533.2202      0.7853 )
```

The susceptibility's mean is -733.5. For a cell of 1189.8 Å³ that is -1.024×10⁻⁶ by volume, so the sample's own field adds −(8π/3) × (-1.024) = 8.58 ppm. Atom 1's tensor without that term has the diagonal 82.17, 80.88, 78.61, whose mean is 80.55. With the term, and averaged over like atoms, Li1 has 89.13 ppm. Like atoms differ by at most 0.00 ppm before they are averaged.

| Site | σ₁₁ | σ₂₂ | σ₃₃ | Isotropic |
| --- | --- | --- | --- | --- |
| Li1 | 86.6 | 89.3 | 91.4 | 89.1 |
| Li2 | 88.5 | 89.1 | 90.3 | 89.3 |
| Li3 | 87.5 | 88.8 | 91.4 | 89.2 |
| Li4 | 87.3 | 87.8 | 92.2 | 89.1 |
| Li5 | 88.8 | 89.4 | 90.1 | 89.4 |
| Li6 | 87.6 | 88.9 | 91.3 | 89.2 |
| Li7 | 88.1 | 89.1 | 90.0 | 89.1 |
| Li8 | 88.6 | 89.7 | 90.0 | 89.5 |
| Li9 | 87.8 | 89.4 | 91.0 | 89.4 |
| Li10 | 88.7 | 89.2 | 90.8 | 89.5 |
| Li11 | 87.4 | 88.7 | 91.6 | 89.2 |
| Li12 | 88.7 | 89.1 | 90.7 | 89.5 |
| Li13 | 88.0 | 89.7 | 90.1 | 89.3 |
| Li14 | 88.1 | 88.9 | 90.9 | 89.3 |
| Li15 | 87.8 | 88.6 | 91.4 | 89.2 |
| Li16 | 87.6 | 88.5 | 90.6 | 88.9 |
| Li17 | 88.1 | 89.0 | 90.8 | 89.3 |
| Li18 | 88.4 | 89.8 | 90.1 | 89.4 |
| Li19 | 87.7 | 88.5 | 91.4 | 89.2 |
| Na1 | 543.7 | 548.3 | 560.6 | 550.9 |
| Na2 | 547.3 | 551.4 | 568.0 | 555.6 |
| Na3 | 548.0 | 552.0 | 570.6 | 556.8 |
| Na4 | 545.0 | 552.8 | 554.2 | 550.7 |
| Na5 | 541.8 | 542.9 | 546.4 | 543.7 |
| Cl1 | 960.8 | 965.8 | 987.2 | 971.3 |
| Cl2 | 953.0 | 959.4 | 989.8 | 967.4 |
| Cl3 | 923.7 | 959.4 | 971.1 | 951.4 |
| Cl4 | 956.2 | 959.4 | 973.0 | 962.9 |
| Cl5 | 903.6 | 925.6 | 937.4 | 922.2 |
| Cl6 | 907.4 | 941.9 | 971.1 | 940.1 |
| Cl7 | 948.2 | 959.7 | 987.0 | 965.0 |
| Cl8 | 952.4 | 958.8 | 967.2 | 959.5 |
| Cl9 | 934.6 | 946.7 | 993.6 | 958.3 |
| Cl10 | 893.7 | 901.0 | 932.4 | 909.1 |
| Cl11 | 875.4 | 966.5 | 974.0 | 938.6 |
| Cl12 | 952.9 | 959.2 | 972.7 | 961.6 |
| Cl13 | 940.0 | 947.4 | 956.2 | 947.9 |
| Cl14 | 907.6 | 982.6 | 1000.4 | 963.5 |
| Cl15 | 853.2 | 878.2 | 925.1 | 885.5 |
| Cl16 | 906.5 | 933.8 | 959.3 | 933.2 |
| Cl17 | 895.2 | 925.2 | 979.1 | 933.2 |
| Cl18 | 941.9 | 971.2 | 1002.7 | 971.9 |
| Cl19 | 946.8 | 961.4 | 981.3 | 963.2 |
| Cl20 | 906.0 | 968.0 | 982.0 | 952.0 |
| Cl21 | 953.2 | 980.2 | 1021.1 | 984.8 |
| Cl22 | 890.1 | 925.9 | 940.4 | 918.8 |
| Cl23 | 926.2 | 954.0 | 975.4 | 951.9 |
| Cl24 | 894.4 | 919.9 | 986.5 | 933.6 |
| Cl25 | 953.5 | 960.3 | 970.1 | 961.3 |
| Cl26 | 905.4 | 946.8 | 963.9 | 938.7 |
| Cl27 | 948.0 | 956.5 | 964.5 | 956.3 |
| Cl28 | 904.6 | 908.3 | 943.8 | 918.9 |
| Cl29 | 959.6 | 960.7 | 975.4 | 965.2 |
| Cl30 | 948.1 | 955.6 | 962.9 | 955.5 |
| Cl31 | 956.7 | 957.5 | 984.5 | 966.2 |
| Cl32 | 894.3 | 924.9 | 957.6 | 925.6 |
| K1 | 1141.7 | 1150.4 | 1166.7 | 1152.9 |
| K2 | 1137.4 | 1141.7 | 1175.1 | 1151.4 |
| Cu1 | 380.8 | 697.4 | 1154.6 | 744.3 |
| Cu2 | 551.0 | 764.5 | 1008.9 | 774.8 |
| Cu3 | 412.4 | 779.8 | 1150.1 | 780.7 |
| Cu4 | 378.1 | 425.4 | 1198.2 | 667.2 |
| Ag1 | 3319.6 | 3507.4 | 3596.8 | 3474.6 |
| Ag2 | 3165.5 | 3222.7 | 3698.7 | 3362.3 |

The coarser mesh makes the crystal repeat after at least 9.8 Å, with 1 k-points. On it r²SCAN-L's least direct gap is 2.95 eV. VASP's susceptibility, in 10⁻⁶ cm³ per mole of cells, and its tensors, in ppm, are:

```
Approximate magnetic susceptibility, vGv (10^-6 cm^3/mole)
     1       -731.158564         -8.059795          2.540611
     2         -8.430240       -725.366472         -5.798338
     3          3.594370         -5.941666       -760.655502

CSA tensor (J. Mason, Solid State Nucl. Magn. Reson. 2, 285 (1993))
  for chemical shielding  (including the isotropic core contribution)
  BDIR labels direction of applied magnetic field (i.e. B0)
  For BDIR==1, B0 along x-axis, etc.
  Induced field listed along cartesian directions for each BDIR
 ------------------------------------------------------------------------------------------
                 EXCLUDING G=0 CONTRIBUTION              INCLUDING G=0 CONTRIBUTION
 ------------------------------------------------------------------------------------------
  ion  BDIR            X           Y           Z                X           Y           Z
          (   iso_shield        span        skew ) (   iso_shield        span        skew )
 ------------------------------------------------------------------------------------------
    1     1      82.0857     -0.1931     -1.4563          92.4569      0.0033     -1.5018
          2      -0.2957     80.9476      0.3470          -0.1368     91.1441      0.3309
          3      -1.7393      0.4368     78.3299          -1.8157      0.4236     88.8936
          (      80.4544      5.0310     -0.2646 ) (      90.8315      4.9253     -0.2001 )
    2     1      81.2162      0.6171      0.3193          91.5873      0.8136      0.2739
          2       0.7177     80.5731     -0.2112           0.8767     90.7697     -0.2274
          3       0.5121     -0.2345     80.0018           0.4357     -0.2477     90.5654
          (      80.5970      2.0259      0.1792 ) (      90.9742      2.1620      0.2292 )
    3     1      81.9689     -1.0009     -0.9501          92.3400     -0.8045     -0.9956
          2      -0.9527     79.4655     -0.0536          -0.7938     89.6621     -0.0698
          3      -0.7677      0.1354     80.4824          -0.8441      0.1222     91.0461
          (      80.6389      3.5446      0.3625 ) (      91.0161      3.5699      0.2957 )
    4     1      79.5730      1.6897      0.2214          89.9442      1.8862      0.1759
          2       1.6049     82.8862      0.8054           1.7638     93.0828      0.7892
          3       0.2299      0.6999     78.1117           0.1535      0.6866     88.6754
          (      80.1903      5.6806      0.6814 ) (      90.5675      5.4922      0.7748 )
    5     1      80.5946     -0.5144      0.4461          90.9658     -0.3179      0.4007
          2      -0.2219     80.8225     -0.1116          -0.0630     91.0191     -0.1277
          3       0.5215     -0.0073     80.8910           0.4451     -0.0206     91.4546
          (      80.7694      1.2600     -0.0495 ) (      91.1465      1.0638      0.3191 )
    6     1      81.8864     -0.6258     -1.1872          92.2575     -0.4293     -1.2327
          2      -0.3398     80.9885      0.2707          -0.1809     91.1850      0.2545
          3      -1.1408      0.7536     79.0727          -1.2172      0.7403     89.6363
          (      80.6492      3.9514     -0.0979 ) (      91.0263      3.7799     -0.0697 )
    7     1      79.9391     -0.6045      0.0924          90.3102     -0.4081      0.0470
          2      -0.4122     80.3210     -0.2335          -0.2533     90.5176     -0.2497
          3       0.3026     -0.0932     81.0072           0.2262     -0.1065     91.5709
          (      80.4224      1.5571     -0.2329 ) (      90.7996      1.5615      0.1865 )
    8     1      80.8099     -0.0260     -0.4977          91.1810      0.1705     -0.5432
          2       0.1281     81.3630     -0.2560           0.2871     91.5596     -0.2722
          3      -0.2642      0.0062     79.8135          -0.3406     -0.0071     90.3771
          (      80.6621      1.7083     -0.4555 ) (      91.0392      1.5688     -0.2833 )
    9     1      79.8735      0.5421      0.8305          90.2447      0.7386      0.7850
          2       0.5619     80.5472     -0.3697           0.7208     90.7438     -0.3859
          3       1.1817     -0.4333     81.7982           1.1053     -0.4466     92.3618
          (      80.7396      3.1135     -0.1026 ) (      91.1168      3.3541     -0.1108 )
   10     1      80.0534     -0.0718     -0.4835          90.4246      0.1247     -0.5290
          2       0.2148     80.9650      0.1305           0.3737     91.1615      0.1143
          3      -0.1070      0.2696     81.6572          -0.1834      0.2564     92.2209
          (      80.8919      1.7642     -0.0702 ) (      91.2690      2.0374      0.0525 )
   11     1      81.6317     -0.1450     -1.6150          92.0029      0.0515     -1.6605
          2      -0.0262     79.6985      0.8394           0.1327     89.8950      0.8233
          3      -1.4223      0.9779     80.1888          -1.4987      0.9647     90.7525
          (      80.5064      4.0249      0.2711 ) (      90.8835      4.1668      0.2433 )
   12     1      80.4204     -0.5688      0.2662          90.7916     -0.3723      0.2208
          2      -0.1281     80.2929     -0.1989           0.0308     90.4894     -0.2151
          3       0.5185     -0.2099     81.7393           0.4421     -0.2232     92.3029
          (      80.8175      1.9045      0.4133 ) (      91.1946      1.9951      0.6401 )
   13     1      79.9552      0.5491      0.4837          90.3263      0.7455      0.4382
          2       0.7107     81.5630     -0.1995           0.8696     91.7595     -0.2157
          3       0.7051     -0.0166     80.8883           0.6287     -0.0298     91.4520
          (      80.8022      2.3085     -0.4276 ) (      91.1793      2.3536     -0.5432 )
   14     1      79.6878      0.1387      0.5909          90.0589      0.3351      0.5455
          2       0.4240     80.3453     -0.2170           0.5829     90.5419     -0.2331
          3       0.7619     -0.2091     81.8642           0.6855     -0.2224     92.4278
          (      80.6324      2.6853      0.2053 ) (      91.0096      2.9522      0.2012 )
   15     1      80.8501     -0.5935      1.2702          91.2213     -0.3970      1.2247
          2      -0.4702     79.3469     -0.4448          -0.3113     89.5435     -0.4610
          3       1.4228     -0.4035     81.4004           1.3464     -0.4168     91.9641
          (      80.5325      3.4566      0.6485 ) (      90.9096      3.5704      0.5500 )
   16     1      79.7794      0.2351      0.3982          90.1505      0.4316      0.3527
          2       0.4047     79.3187      0.5105           0.5637     89.5153      0.4943
          3       0.3775      0.3866     81.4599           0.3011      0.3734     92.0235
          (      80.1860      2.5265      0.4912 ) (      90.5631      2.9568      0.2812 )
   17     1      80.2169     -0.8004     -0.6509          90.5880     -0.6040     -0.6964
          2      -0.6686     81.7758      0.3261          -0.5097     91.9724      0.3099
          3      -0.4804      0.3980     79.6150          -0.5568      0.3847     90.1786
          (      80.5359      2.9133      0.3987 ) (      90.9130      2.5880      0.2412 )
   18     1      80.6777     -0.5423     -0.7838          91.0489     -0.3458     -0.8292
          2      -0.3353     81.3466     -0.4069          -0.1763     91.5431     -0.4231
          3      -0.5791     -0.0559     80.0305          -0.6555     -0.0692     90.5942
          (      80.6849      2.0745     -0.4340 ) (      91.0621      1.7074     -0.8520 )
   19     1      80.7559      1.6251     -0.0531          91.1270      1.8216     -0.0985
          2       1.6063     81.6460      0.3864           1.7652     91.8425      0.3702
          3       0.1373      0.5176     79.6175           0.0609      0.5044     90.1811
          (      80.6731      3.6132      0.7343 ) (      91.0502      3.8261      0.6023 )
   20     1     541.5070      2.4928     -0.8721         551.8781      2.6893     -0.9175
          2       3.5790    549.8210     -0.2922           3.7379    560.0175     -0.3083
          3       0.1530     -0.5136    535.8833           0.0766     -0.5269    546.4470
          (     542.4038     14.9711      0.3762 ) (     552.7809     14.7405      0.4077 )
   21     1     537.1997      2.5182      1.8156         547.5709      2.7146      1.7701
          2       3.1882    559.5276      0.8621           3.3471    569.7241      0.8460
          3       2.5359     -0.3144    542.9541           2.4595     -0.3276    553.5178
          (     546.5605     23.7301      0.3738 ) (     556.9376     23.5965      0.3593 )
   22     1     540.0655      1.2442     -0.7515         550.4366      1.4407     -0.7970
          2       2.9673    563.0613      0.5138           3.1262    573.2579      0.4976
          3       0.0466      0.8626    544.0239          -0.0298      0.8493    554.5875
          (     549.0502     23.4414      0.6409 ) (     559.4273     23.3464      0.6180 )
   23     1     538.2286     -3.0126     -4.6610         548.5997     -2.8161     -4.7064
          2       3.1901    550.9154      0.2688           3.3490    561.1120      0.2526
          3      -3.3959      0.1099    539.4092          -3.4723      0.0966    549.9728
          (     542.8510     16.1734     -0.0071 ) (     553.2282     15.9850     -0.0384 )
   24     1     533.0486     -2.7355      1.9294         543.4198     -2.5390      1.8839
          2       0.1222    535.8001     -0.9739           0.2812    545.9967     -0.9900
          3       3.1531     -0.0857    534.7361           3.0767     -0.0990    545.2998
          (     534.5283      6.3832     -0.2333 ) (     544.9054      6.1102     -0.2310 )
   25     1     945.9213    -30.8037    -16.3262         956.2924    -30.6072    -16.3717
          2     -32.5672   1003.7334     39.4979         -32.4082   1013.9299     39.4817
          3     -15.4462     36.6365   1025.6123         -15.5226     36.6233   1036.1760
          (     991.7557    131.1685      0.2633 ) (    1002.1328    131.0554      0.2655 )
   26     1     953.0458    -23.5981      0.0069         963.4169    -23.4016     -0.0386
          2     -25.4130    988.8982     45.9599         -25.2541    999.0947     45.9437
          3       0.7961     41.0397    991.8634           0.7197     41.0265   1002.4271
          (     977.9358    106.7650      0.3404 ) (     988.3129    106.5585      0.3438 )
   27     1     938.7560    -27.2265      3.2460         949.1272    -27.0301      3.2006
          2     -23.4119    990.3509     24.1009         -23.2530   1000.5474     24.0847
          3       5.9736     19.0831   1028.3158           5.8972     19.0698   1038.8795
          (     985.8076    111.7075     -0.1687 ) (     996.1847    111.6942     -0.1630 )
   28     1     941.2017    -25.0581     11.8600         951.5729    -24.8616     11.8145
          2      -9.5510    966.9458     32.9470          -9.3921    977.1424     32.9308
          3       5.0678     29.3636   1006.8302           4.9914     29.3504   1017.3939
          (     971.6593     98.0730      0.1954 ) (     982.0364     98.0181      0.2026 )
   29     1     898.0723    -21.2643     -7.7599         908.4435    -21.0678     -7.8054
          2     -22.3422    941.1514     36.0250         -22.1833    951.3480     36.0089
          3      -3.7009     42.8771    984.7543          -3.7773     42.8639    995.3180
          (     941.3260    122.7462      0.3748 ) (     951.7031    122.6836      0.3794 )
   30     1     907.4425    -27.3132     16.6207         917.8136    -27.1167     16.5753
          2     -27.9416    960.3541     36.2724         -27.7827    970.5506     36.2562
          3      21.8708     35.8812   1003.1347          21.7944     35.8679   1013.6984
          (     956.9771    137.4333     -0.0837 ) (     967.3542    137.3814     -0.0787 )
   31     1     952.7763    -17.0965     -7.3326         963.1475    -16.9001     -7.3780
          2     -21.6917    984.2197     44.6185         -21.5328    994.4163     44.6023
          3     -10.2137     36.0928   1021.1171         -10.2901     36.0795   1031.6808
          (     986.0377    108.6785      0.5512 ) (     996.4149    108.5881      0.5563 )
   32     1     946.5878    -17.3084     -7.6892         956.9590    -17.1120     -7.7347
          2     -18.6168    965.1337     49.2285         -18.4579    975.3303     49.2123
          3     -11.2181     42.8883    998.3256         -11.2945     42.8750   1008.8893
          (     970.0157    107.0214      0.6116 ) (     980.3928    106.9447      0.6154 )
   33     1     956.8721    -24.6017     13.7856         967.2432    -24.4052     13.7402
          2     -27.5321    954.6440      7.0734         -27.3732    964.8405      7.0572
          3      22.6535     30.0147   1000.9227          22.5771     30.0014   1011.4864
          (     970.8129     88.2093     -0.3752 ) (     981.1901     88.2326     -0.3660 )
   34     1     897.5995    -14.6671    -17.9273         907.9707    -14.4706    -17.9728
          2     -18.5105    907.8664     18.1909         -18.3516    918.0630     18.1747
          3      -9.7205     20.6938    950.0111          -9.7969     20.6805    960.5748
          (     918.4924     77.8454      0.4466 ) (     928.8695     77.8384      0.4543 )
   35     1     898.1361    -37.9133    -23.2625         908.5072    -37.7169    -23.3080
          2     -18.4637    984.1527     25.8783         -18.3048    994.3493     25.8622
          3      -1.1875     40.3149    982.2624          -1.2639     40.3016    992.8261
          (     954.8504    133.3578      0.0669 ) (     965.2275    133.2184      0.0671 )
   36     1     923.8044    -18.7061      3.9103         934.1756    -18.5096      3.8648
          2     -16.7799    979.4234     36.2485         -16.6210    989.6200     36.2323
          3      15.4939     29.1024   1001.4764          15.4175     29.0892   1012.0401
          (     968.2348    110.8780      0.0717 ) (     978.6119    110.7945      0.0764 )
   37     1     933.5737    -23.1233      0.3990         943.9448    -22.9268      0.3535
          2     -13.6375    969.3595     16.9922         -13.4786    979.5560     16.9760
          3      -2.0136      4.5169    976.9651          -2.0900      4.5036    987.5288
          (     959.9661     61.7840     -0.3397 ) (     970.3432     61.6445     -0.3370 )
   38     1     988.0938    -24.7217      2.1063         998.4650    -24.5253      2.0608
          2      -1.3709    911.2204      4.2043          -1.2120    921.4170      4.1881
          3     -10.6208    -24.2999   1023.5429         -10.6972    -24.3132   1034.1066
          (     974.2857    116.6152     -0.4058 ) (     984.6628    116.9335     -0.4027 )
   39     1     849.0661     -8.4093    -15.3568         859.4373     -8.2128    -15.4022
          2     -16.7721    912.4880     99.9802         -16.6131    922.6845     99.9640
          3     -17.1444     58.1743    970.1132         -17.2208     58.1610    980.6769
          (     910.5558    181.2076      0.8828 ) (     920.9329    181.2135      0.8840 )
   40     1     941.7379    -42.9912    -30.2088         952.1091    -42.7948    -30.2543
          2     -30.4623    940.6407     34.7289         -30.3034    950.8373     34.7127
          3     -21.2069     37.3712    969.5202         -21.2833     37.3579    980.0838
          (     950.6329    114.7311      0.5110 ) (     961.0101    114.6122      0.5126 )
   41     1     911.3996    -29.2753    -19.6540         921.7707    -29.0789    -19.6995
          2     -16.6647    994.0539     47.1756         -16.5058   1004.2505     47.1595
          3     -25.6472     30.1150    989.2598         -25.7236     30.1017    999.8235
          (     964.9044    135.3475      0.2650 ) (     975.2816    135.2542      0.2645 )
   42     1     953.0514    -14.4151    -33.4220         963.4225    -14.2186    -33.4675
          2       1.5881   1037.4668     36.0583           1.7470   1047.6634     36.0421
          3      -9.7110     25.9794    990.1652          -9.7874     25.9661   1000.7289
          (     993.5611    112.6848      0.2819 ) (    1003.9383    112.5815      0.2771 )
   43     1     937.2086    -29.1049     -9.2201         947.5798    -28.9085     -9.2656
          2     -28.5735    968.7216     31.0120         -28.4146    978.9181     30.9958
          3      17.0654     26.5240   1044.6294          16.9890     26.5107   1055.1931
          (     983.5199    137.1949      0.1075 ) (     993.8970    137.2077      0.1132 )
   44     1     926.8336    -30.0086     -6.8973         937.2047    -29.8122     -6.9427
          2       5.2916   1032.5571     93.7465           5.4505   1042.7536     93.7303
          3      -7.8782    100.0251   1066.9377          -7.9546    100.0118   1077.5014
          (    1008.7761    223.8279      0.7583 ) (    1019.1532    223.7817      0.7594 )
   45     1    1002.8438    -23.1157    -52.6062        1013.2149    -22.9192    -52.6517
          2     -32.6613   1028.4493     36.1156         -32.5024   1038.6458     36.0994
          3     -45.8621     25.0755   1028.9339         -45.9385     25.0623   1039.4976
          (    1020.0756    128.4569      0.4137 ) (    1030.4528    128.3951      0.4134 )
   46     1     890.8010    -21.0931    -10.4858         901.1721    -20.8966    -10.5313
          2     -20.0720    944.7275     28.1591         -19.9131    954.9241     28.1429
          3      -9.9331     20.2732    945.6076         -10.0095     20.2599    956.1712
          (     927.0454     91.2785      0.1555 ) (     937.4225     91.1397      0.1562 )
   47     1     947.1540    -38.5927      8.1959         957.5251    -38.3963      8.1504
          2     -56.4498    977.7968     70.0873         -56.2908    987.9934     70.0711
          3      -4.9068     67.4954   1022.6070          -4.9832     67.4821   1033.1706
          (     982.5193    183.0448      0.1427 ) (     992.8964    182.9119      0.1449 )
   48     1     965.7207     -9.9312      2.3526         976.0918     -9.7347      2.3071
          2     -11.8318    910.3762     -8.7128         -11.6729    920.5727     -8.7290
          3      -0.3265    -26.7898    995.9630          -0.4029    -26.8031   1006.5266
          (     957.3533     94.7646     -0.3128 ) (     967.7304     95.0362     -0.3106 )
   49     1     934.6489    -16.8117      1.0597         945.0200    -16.6153      1.0142
          2     -12.1961    978.8876     47.2853         -12.0372    989.0842     47.2691
          3      10.8853     42.3952   1011.4089          10.8089     42.3819   1021.9726
          (     974.9818    118.5658      0.4399 ) (     985.3589    118.4672      0.4451 )
   50     1     883.8831    -31.1997      8.1032         894.2543    -31.0033      8.0577
          2     -11.1251    969.4929     26.4853         -10.9662    979.6895     26.4691
          3       5.7829     21.0574    984.4154           5.7065     21.0442    994.9791
          (     945.9305    124.8200     -0.2900 ) (     956.3076    124.7613     -0.2874 )
   51     1     942.2066    -14.2942     -9.0883         952.5778    -14.0978     -9.1338
          2     -18.7612    956.6728     49.8723         -18.6023    966.8693     49.8561
          3     -12.9377     43.6435   1000.7728         -13.0141     43.6302   1011.3364
          (     966.5507    111.0309      0.6466 ) (     976.9278    110.9997      0.6499 )
   52     1     896.2441     -8.3440     -7.2402         906.6152     -8.1475     -7.2857
          2     -20.1106    923.6331     16.3967         -19.9517    933.8297     16.3805
          3      -2.1427     12.2045    981.4110          -2.2191     12.1912    991.9747
          (     933.7627     95.2881      0.2552 ) (     944.1399     95.3496      0.2631 )
   53     1     935.2396    -15.8446      1.1590         945.6107    -15.6481      1.1135
          2     -18.6831    979.5744     39.2034         -18.5241    989.7710     39.1873
          3       8.8969     34.5827   1003.6549           8.8205     34.5694   1014.2186
          (     972.8230    106.1247      0.2792 ) (     983.2001    106.0194      0.2843 )
   54     1     932.6569    -10.7036     -0.8355         943.0281    -10.5071     -0.8810
          2     -11.5756    959.2282     28.2981         -11.4167    969.4247     28.2819
          3       5.6342     23.3260   1004.9444           5.5578     23.3127   1015.5080
          (     965.6098     89.9686      0.4028 ) (     975.9869     89.9561      0.4107 )
   55     1     942.2165    -26.7155      3.1608         952.5876    -26.5190      3.1153
          2     -22.5939    979.6960     28.6637         -22.4349    989.8926     28.6476
          3       5.2768     26.6103    991.2289           5.2004     26.5970   1001.7926
          (     971.0471     90.4624     -0.0192 ) (     981.4242     90.2952     -0.0154 )
   56     1     916.3174    -15.4738    -33.6080         926.6885    -15.2774    -33.6535
          2     -17.5872    939.0993     51.2147         -17.4283    949.2958     51.1985
          3     -18.4030     54.1033    966.3075         -18.4794     54.0901    976.8711
          (     940.5747    118.9776      0.8286 ) (     950.9518    119.0693      0.8257 )
   57     1    1143.8660     -6.9832      4.3865        1154.2372     -6.7867      4.3410
          2      -2.2413   1147.9828     -6.2753          -2.0824   1158.1793     -6.2915
          3       4.5028     -7.8682   1169.6067           4.4264     -7.8815   1180.1704
          (    1153.8185     31.9296      0.5674 ) (    1164.1956     31.9393      0.5876 )
   58     1    1139.4349     -4.0854    -14.4141        1149.8060     -3.8890    -14.4595
          2       2.8033   1138.7999     -3.9468           2.9622   1148.9964     -3.9630
          3     -15.1059     -3.1413   1172.9716         -15.1823     -3.1546   1183.5352
          (    1150.4021     45.5562      0.7377 ) (    1160.7792     45.7097      0.7530 )
   59     1     942.5548   -111.2290   -219.3887         952.9260   -111.0325   -219.4342
          2    -121.6525    422.8103     77.2209        -121.4936    433.0069     77.2047
          3    -247.1897     99.8690    823.7554        -247.2661     99.8557    834.3190
          (     729.7068    759.6768      0.3447 ) (     740.0840    759.8434      0.3444 )
   60     1     595.2689     40.6432    -53.8205         605.6400     40.8397    -53.8660
          2      55.4097    970.0662     44.9800          55.5686    980.2628     44.9639
          3    -180.4722     89.3535    593.8155        -180.5486     89.3402    604.3791
          (     719.7169    519.5838      0.0499 ) (     730.0940    519.4434      0.0490 )
   61     1     656.8199    201.6233    216.2418         667.1910    201.8198    216.1963
          2     218.5859    994.9126     51.1107         218.7448   1005.1092     51.0945
          3     239.9450     34.7837    777.2998         239.8686     34.7704    787.8635
          (     809.6774    712.7073     -0.0960 ) (     820.0546    712.7299     -0.0959 )
   62     1     486.6481    154.0274    -36.3407         497.0193    154.2238    -36.3861
          2     141.9469   1142.4209    109.4801         142.1058   1152.6175    109.4639
          3      18.6775     94.3399    476.5974          18.6011     94.3266    487.1611
          (     701.8888    758.8578      0.8414 ) (     712.2659    758.8034      0.8409 )
   63     1    3482.6216    -35.8490     -6.0365        3492.9928    -35.6526     -6.0819
          2     -43.5949   3349.1737    -28.2902         -43.4360   3359.3703    -28.3063
          3     -14.4390     10.9137   3624.0654         -14.5155     10.9004   3634.6291
          (    3485.2869    287.1157     -0.0818 ) (    3495.6640    287.3893     -0.0805 )
   64     1    3221.8194    153.1275    -14.0205        3232.1906    153.3239    -14.0660
          2     159.1365   3628.5011    -63.6703         159.2954   3638.6977    -63.6865
          3      -4.9407    -47.4721   3237.1472          -5.0171    -47.4854   3247.7109
          (    3362.4892    520.8507      0.7543 ) (    3372.8664    520.9251      0.7533 )
```

The susceptibility's mean is -739.1. For a cell of 1189.8 Å³ that is -1.031×10⁻⁶ by volume, so the sample's own field adds −(8π/3) × (-1.031) = 8.64 ppm. Atom 1's tensor without that term has the diagonal 82.09, 80.95, 78.33, whose mean is 80.45. With the term, and averaged over like atoms, Li1 has 89.10 ppm. Like atoms differ by at most 0.00 ppm before they are averaged.

| Site | σ₁₁ | σ₂₂ | σ₃₃ | Isotropic |
| --- | --- | --- | --- | --- |
| Li1 | 86.5 | 89.4 | 91.3 | 89.1 |
| Li2 | 88.4 | 89.1 | 90.3 | 89.2 |
| Li3 | 87.7 | 89.0 | 91.2 | 89.3 |
| Li4 | 86.8 | 87.4 | 92.3 | 88.8 |
| Li5 | 88.8 | 89.4 | 90.0 | 89.4 |
| Li6 | 87.4 | 89.3 | 91.1 | 89.3 |
| Li7 | 88.2 | 89.1 | 89.9 | 89.1 |
| Li8 | 88.5 | 89.5 | 89.9 | 89.3 |
| Li9 | 87.7 | 89.4 | 91.1 | 89.4 |
| Li10 | 88.5 | 89.4 | 90.7 | 89.5 |
| Li11 | 87.2 | 88.8 | 91.4 | 89.1 |
| Li12 | 88.6 | 89.1 | 90.7 | 89.5 |
| Li13 | 88.0 | 89.9 | 90.4 | 89.4 |
| Li14 | 87.9 | 89.0 | 90.9 | 89.3 |
| Li15 | 87.7 | 88.5 | 91.3 | 89.2 |
| Li16 | 87.5 | 88.4 | 90.5 | 88.8 |
| Li17 | 88.0 | 88.8 | 90.7 | 89.2 |
| Li18 | 88.3 | 89.7 | 90.0 | 89.3 |
| Li19 | 87.8 | 88.6 | 91.5 | 89.3 |
| Na1 | 544.7 | 549.0 | 559.4 | 551.0 |
| Na2 | 544.8 | 552.4 | 568.4 | 555.2 |
| Na3 | 548.4 | 552.9 | 571.8 | 557.7 |
| Na4 | 543.4 | 551.7 | 559.4 | 551.5 |
| Na5 | 539.8 | 543.7 | 546.0 | 543.2 |
| Cl1 | 940.5 | 988.8 | 1071.9 | 1000.4 |
| Cl2 | 939.3 | 974.4 | 1046.1 | 986.6 |
| Cl3 | 935.4 | 1000.5 | 1047.4 | 994.4 |
| Cl4 | 934.5 | 973.7 | 1032.7 | 980.3 |
| Cl5 | 896.2 | 934.5 | 1019.2 | 950.0 |
| Cl6 | 895.0 | 969.2 | 1032.6 | 965.6 |
| Cl7 | 950.3 | 974.6 | 1059.2 | 994.7 |
| Cl8 | 936.0 | 956.7 | 1043.2 | 978.7 |
| Cl9 | 929.8 | 990.3 | 1018.3 | 979.5 |
| Cl10 | 894.0 | 915.4 | 972.1 | 927.1 |
| Cl11 | 898.3 | 960.5 | 1031.7 | 963.5 |
| Cl12 | 922.7 | 974.1 | 1033.8 | 976.9 |
| Cl13 | 934.2 | 975.5 | 996.1 | 968.6 |
| Cl14 | 916.6 | 998.6 | 1033.6 | 982.9 |
| Cl15 | 855.2 | 865.8 | 1036.6 | 919.2 |
| Cl16 | 911.6 | 939.7 | 1026.5 | 959.3 |
| Cl17 | 911.8 | 961.6 | 1047.3 | 973.5 |
| Cl18 | 951.1 | 991.7 | 1063.8 | 1002.2 |
| Cl19 | 926.0 | 987.0 | 1063.5 | 992.2 |
| Cl20 | 933.7 | 960.8 | 1157.8 | 1017.4 |
| Cl21 | 973.4 | 1010.9 | 1101.9 | 1028.7 |
| Cl22 | 892.4 | 930.9 | 983.8 | 935.7 |
| Cl23 | 904.0 | 982.3 | 1087.2 | 991.2 |
| Cl24 | 913.6 | 975.8 | 1008.6 | 966.0 |
| Cl25 | 933.0 | 966.1 | 1051.8 | 983.6 |
| Cl26 | 886.1 | 966.5 | 1011.1 | 954.6 |
| Cl27 | 931.6 | 951.1 | 1042.8 | 975.2 |
| Cl28 | 898.8 | 934.1 | 994.4 | 942.4 |
| Cl29 | 933.3 | 971.4 | 1039.6 | 981.5 |
| Cl30 | 935.3 | 962.0 | 1025.5 | 974.3 |
| Cl31 | 934.2 | 980.2 | 1024.7 | 979.7 |
| Cl32 | 906.1 | 916.3 | 1025.3 | 949.2 |
| K1 | 1149.5 | 1156.3 | 1181.6 | 1162.5 |
| K2 | 1141.9 | 1147.6 | 1187.6 | 1159.0 |
| Cu1 | 402.0 | 651.2 | 1161.9 | 738.3 |
| Cu2 | 472.9 | 719.8 | 992.4 | 728.4 |
| Cu3 | 450.6 | 841.1 | 1163.3 | 818.3 |
| Cu4 | 437.5 | 497.8 | 1196.3 | 710.5 |
| Ag1 | 3346.4 | 3501.6 | 3633.8 | 3493.9 |
| Ag2 | 3176.1 | 3240.4 | 3696.9 | 3371.1 |

| Site | Atoms | Isotropic shielding (ppm) | Span (ppm) | Skew |
| --- | --- | --- | --- | --- |
| Li1 | 1 | 89.1 ± <0.1 | 4.8 ± <0.1 | -0.14 |
| Li2 | 1 | 89.3 ± 0.1 | 1.8 ± 0.1 | +0.38 |
| Li3 | 1 | 89.2 ± <0.1 | 3.9 ± 0.4 | +0.31 |
| Li4 | 1 | 89.1 ± 0.2 | 4.9 ± 0.5 | +0.79 |
| Li5 | 1 | 89.4 ± <0.1 | 1.2 ± <0.1 | +0.04 |
| Li6 | 1 | 89.2 ± <0.1 | 3.6 ± 0.1 | +0.33 |
| Li7 | 1 | 89.1 ± <0.1 | 1.9 ± 0.1 | -0.08 |
| Li8 | 1 | 89.5 ± 0.1 | 1.4 ± <0.1 | -0.60 |
| Li9 | 1 | 89.4 ± <0.1 | 3.3 ± 0.1 | +0.02 |
| Li10 | 1 | 89.5 ± <0.1 | 2.1 ± 0.1 | +0.48 |
| Li11 | 1 | 89.2 ± 0.1 | 4.2 ± 0.1 | +0.36 |
| Li12 | 1 | 89.5 ± 0.1 | 2.0 ± 0.1 | +0.59 |
| Li13 | 1 | 89.3 ± 0.2 | 2.1 ± 0.3 | -0.61 |
| Li14 | 1 | 89.3 ± <0.1 | 2.9 ± 0.1 | +0.39 |
| Li15 | 1 | 89.2 ± 0.1 | 3.6 ± <0.1 | +0.53 |
| Li16 | 1 | 88.9 ± 0.1 | 3.0 ± <0.1 | +0.42 |
| Li17 | 1 | 89.3 ± 0.1 | 2.7 ± <0.1 | +0.35 |
| Li18 | 1 | 89.4 ± 0.1 | 1.7 ± 0.1 | -0.61 |
| Li19 | 1 | 89.2 ± 0.1 | 3.7 ± <0.1 | +0.58 |
| Na1 | 1 | 550.9 ± 0.2 | 17.0 ± 2.3 | +0.45 |
| Na2 | 1 | 555.6 ± 0.4 | 20.6 ± 3.0 | +0.60 |
| Na3 | 1 | 556.8 ± 0.8 | 22.7 ± 0.8 | +0.65 |
| Na4 | 1 | 550.7 ± 0.8 | 9.2 ± 6.8 | -0.68 |
| Na5 | 1 | 543.7 ± 0.5 | 4.5 ± 1.7 | +0.53 |
| Cl1 | 1 | 971.3 ± 29.1 | 26.3 ± 105.0 | +0.63 |
| Cl2 | 1 | 967.4 ± 19.2 | 36.8 ± 70.1 | +0.65 |
| Cl3 | 1 | 951.4 ± 43.1 | 47.4 ± 64.5 | -0.51 |
| Cl4 | 1 | 962.9 ± 17.4 | 16.8 ± 81.5 | +0.62 |
| Cl5 | 1 | 922.2 ± 27.8 | 33.8 ± 89.1 | -0.30 |
| Cl6 | 1 | 940.1 ± 25.5 | 63.7 ± 74.0 | -0.08 |
| Cl7 | 1 | 965.0 ± 29.7 | 38.8 ± 70.1 | +0.41 |
| Cl8 | 1 | 959.5 ± 19.2 | 14.8 ± 92.4 | +0.13 |
| Cl9 | 1 | 958.3 ± 21.2 | 59.0 ± 29.4 | +0.59 |
| Cl10 | 1 | 909.1 ± 18.1 | 38.7 ± 39.4 | +0.62 |
| Cl11 | 1 | 938.6 ± 24.9 | 98.6 ± 34.9 | -0.85 |
| Cl12 | 1 | 961.6 ± 15.3 | 19.8 ± 91.3 | +0.36 |
| Cl13 | 1 | 947.9 ± 20.7 | 16.3 ± 45.6 | +0.09 |
| Cl14 | 1 | 963.5 ± 19.4 | 92.8 ± 24.1 | -0.61 |
| Cl15 | 1 | 885.5 ± 33.7 | 71.9 ± 109.5 | +0.30 |
| Cl16 | 1 | 933.2 ± 26.1 | 52.8 ± 62.1 | -0.03 |
| Cl17 | 1 | 933.2 ± 40.3 | 83.9 ± 51.6 | +0.28 |
| Cl18 | 1 | 971.9 ± 30.3 | 60.8 ± 51.9 | +0.04 |
| Cl19 | 1 | 963.2 ± 29.0 | 34.5 ± 103.0 | +0.16 |
| Cl20 | 1 | 952.0 ± 65.4 | 76.0 ± 148.1 | -0.63 |
| Cl21 | 1 | 984.8 ± 43.9 | 67.9 ± 60.6 | +0.21 |
| Cl22 | 1 | 918.8 ± 16.9 | 50.3 ± 41.1 | -0.42 |
| Cl23 | 1 | 951.9 ± 39.3 | 49.2 ± 134.0 | -0.13 |
| Cl24 | 1 | 933.6 ± 32.4 | 92.1 ± 2.9 | +0.45 |
| Cl25 | 1 | 961.3 ± 22.3 | 16.6 ± 102.2 | +0.19 |
| Cl26 | 1 | 938.7 ± 15.9 | 58.5 ± 66.5 | -0.41 |
| Cl27 | 1 | 956.3 ± 18.8 | 16.5 ± 94.7 | -0.02 |
| Cl28 | 1 | 918.9 ± 23.5 | 39.2 ± 56.4 | +0.81 |
| Cl29 | 1 | 965.2 ± 16.2 | 15.8 ± 90.5 | +0.86 |
| Cl30 | 1 | 955.5 ± 18.7 | 14.7 ± 75.5 | -0.01 |
| Cl31 | 1 | 966.2 ± 13.4 | 27.9 ± 62.7 | +0.94 |
| Cl32 | 1 | 925.6 ± 23.6 | 63.3 ± 55.9 | +0.03 |
| K1 | 1 | 1152.9 ± 9.6 | 24.9 ± 7.2 | +0.31 |
| K2 | 1 | 1151.4 ± 7.7 | 37.7 ± 8.1 | +0.77 |
| Cu1 | 1 | 744.3 ± 5.9 | 773.8 ± 13.9 | +0.18 |
| Cu2 | 1 | 774.8 ± 46.4 | 457.9 ± 61.5 | +0.07 |
| Cu3 | 1 | 780.7 ± 37.6 | 737.7 ± 25.0 | +0.00 |
| Cu4 | 1 | 667.2 ± 43.3 | 820.1 ± 61.3 | +0.88 |
| Ag1 | 1 | 3474.6 ± 19.3 | 277.2 ± 10.3 | -0.36 |
| Ag2 | 1 | 3362.3 ± 8.8 | 533.1 ± 12.3 | +0.79 |

### K2Na5Li19Cu4Ag2Cl32, polymorph F2, ordering F2-1

Within 0.02 Å its space group is P1, and its cell of 64 atoms has these vectors in Å, which fix x, y and z: a₁ = (9.7288, 0.0000, 0.0000); a₂ = (2.6931, 9.9881, 0.0000); a₃ = (2.5761, 4.4730, 12.2854). Each atom's number in VASP's tables for this cell (a supercell has its own), its site and its fractional coordinates are:

```
  1 Li1   0.20357 0.68720 0.39814
  2 Li2   0.43133 0.93943 0.27940
  3 Li3   0.05846 0.05665 0.23091
  4 Li4   0.67562 0.18235 0.16712
  5 Li5   0.81171 0.31173 0.34292
  6 Li6   0.31270 0.30294 0.11117
  7 Li7   0.43409 0.43425 0.28566
  8 Li8   0.91528 0.41306 0.06599
  9 Li9   0.05820 0.55368 0.23369
 10 Li10  0.67510 0.68067 0.17189
 11 Li11  0.31283 0.80005 0.11151
 12 Li12  0.56269 0.57083 0.45764
 13 Li13  0.80893 0.81475 0.34431
 14 Li14  0.56860 0.07116 0.45760
 15 Li15  0.94069 0.43606 0.51756
 16 Li16  0.31610 0.83061 0.56558
 17 Li17  0.31911 0.32321 0.57000
 18 Li18  0.94284 0.95708 0.51657
 19 Li19  0.19096 0.19349 0.39740
 20 Na1   0.93006 0.92506 0.05337
 21 Na2   0.55544 0.06014 0.97453
 22 Na3   0.45209 0.44383 0.77803
 23 Na4   0.56010 0.55626 0.97521
 24 Na5   0.06950 0.56800 0.71196
 25 Cl1   0.51227 0.69759 0.75224
 26 Cl2   0.18769 0.88252 0.92570
 27 Cl3   0.08801 0.83227 0.68394
 28 Cl4   0.30563 0.54960 0.11971
 29 Cl5   0.70056 0.98519 0.62620
 30 Cl6   0.44337 0.18460 0.77084
 31 Cl7   0.32906 0.07563 0.56427
 32 Cl8   0.54852 0.79944 0.99748
 33 Cl9   0.95398 0.20256 0.49890
 34 Cl10  0.70402 0.40745 0.64426
 35 Cl11  0.55826 0.32718 0.45434
 36 Cl12  0.82621 0.09386 0.85914
 37 Cl13  0.18928 0.44566 0.40148
 38 Cl14  0.91363 0.69452 0.53471
 39 Cl15  0.80944 0.56341 0.34862
 40 Cl16  0.08109 0.32612 0.67758
 41 Cl17  0.43646 0.68600 0.28575
 42 Cl18  0.18846 0.93585 0.39984
 43 Cl19  0.06220 0.79871 0.23730
 44 Cl20  0.32640 0.57064 0.57810
 45 Cl21  0.67538 0.92701 0.17551
 46 Cl22  0.43543 0.18583 0.28353
 47 Cl23  0.30022 0.05133 0.11263
 48 Cl24  0.55930 0.81842 0.45824
 49 Cl25  0.91772 0.17180 0.07947
 50 Cl26  0.68057 0.43019 0.17465
 51 Cl27  0.54131 0.30379 0.99239
 52 Cl28  0.80860 0.05863 0.34961
 53 Cl29  0.19722 0.47391 0.90580
 54 Cl30  0.92490 0.65962 0.06079
 55 Cl31  0.84066 0.49331 0.87008
 56 Cl32  0.06638 0.31133 0.22190
 57 K1    0.15184 0.19393 0.90493
 58 K2    0.81422 0.80883 0.83706
 59 Cu1   0.80164 0.33418 0.80987
 60 Cu2   0.16512 0.65654 0.96499
 61 Cu3   0.69173 0.72851 0.61865
 62 Cu4   0.65618 0.20938 0.63228
 63 Ag1   0.39810 0.94674 0.76925
 64 Ag2   0.04725 0.07432 0.70400
```

| Site | Atoms in the cell | Neighbours (within 1.2 times either atom's nearest, as they are or scaled by covalent radii, with no atom but hydrogen between; a cation among anions lists only those) |
| --- | --- | --- |
| Li1 | 1 | 5 Cl at 2.46–2.61 Å |
| Li2 | 1 | 6 Cl at 2.50–2.63 Å |
| Li3 | 1 | 6 Cl at 2.41–2.63 Å |
| Li4 | 1 | 6 Cl at 2.41–2.69 Å |
| Li5 | 1 | 6 Cl at 2.46–2.68 Å |
| Li6 | 1 | 6 Cl at 2.47–2.90 Å |
| Li7 | 1 | 6 Cl at 2.49–2.61 Å |
| Li8 | 1 | 5 Cl at 2.43–2.61 Å |
| Li9 | 1 | 6 Cl at 2.52–2.60 Å |
| Li10 | 1 | 6 Cl at 2.52–2.64 Å |
| Li11 | 1 | 6 Cl at 2.49–2.72 Å |
| Li12 | 1 | 6 Cl at 2.54–2.81 Å |
| Li13 | 1 | 6 Cl at 2.55–2.65 Å |
| Li14 | 1 | 6 Cl at 2.48–2.64 Å |
| Li15 | 1 | 6 Cl at 2.49–2.71 Å |
| Li16 | 1 | 5 Cl at 2.46–2.61 Å |
| Li17 | 1 | 6 Cl at 2.48–2.86 Å |
| Li18 | 1 | 6 Cl at 2.49–2.72 Å |
| Li19 | 1 | 6 Cl at 2.44–2.66 Å |
| Na1 | 1 | 6 Cl at 2.67–2.78 Å |
| Na2 | 1 | 6 Cl at 2.59–2.84 Å |
| Na3 | 1 | 6 Cl at 2.72–2.87 Å |
| Na4 | 1 | 6 Cl at 2.59–2.85 Å |
| Na5 | 1 | 6 Cl at 2.67–2.81 Å |
| Cl1 | 1 | 1 Cu at 2.23 Å; 1 Ag at 2.60 Å; 2 Na at 2.72–2.85 Å |
| Cl2 | 1 | 1 Cu at 2.26 Å; 1 Ag at 2.65 Å; 1 Li at 2.72 Å; 1 Na at 2.78 Å; 1 K at 3.06 Å |
| Cl3 | 1 | 2 Li at 2.46–2.60 Å; 1 Ag at 2.54 Å; 1 Na at 2.67 Å; 1 K at 3.03 Å |
| Cl4 | 1 | 1 Cu at 2.44 Å; 4 Li at 2.49–2.59 Å; 1 Na at 2.83 Å |
| Cl5 | 1 | 1 Cu at 2.28 Å; 2 Li at 2.53–2.55 Å; 1 Cu at 2.72 Å; 1 K at 2.96 Å |
| Cl6 | 1 | 1 Cu at 2.49 Å; 1 Ag at 2.62 Å; 2 Na at 2.74–2.83 Å; 1 Li at 2.86 Å; 1 K at 3.05 Å |
| Cl7 | 1 | 4 Li at 2.48–2.57 Å; 2 Ag at 2.68–3.00 Å |
| Cl8 | 1 | 2 Li at 2.49–2.57 Å; 2 Na at 2.61 Å; 1 K at 3.02 Å |
| Cl9 | 1 | 4 Li at 2.44–2.49 Å; 1 Ag at 2.77 Å |
| Cl10 | 1 | 2 Cu at 2.28–2.35 Å; 2 Li at 2.59–2.81 Å; 1 Na at 2.77 Å |
| Cl11 | 1 | 1 Cu at 2.47 Å; 5 Li at 2.50–2.62 Å |
| Cl12 | 1 | 1 Cu at 2.28 Å; 1 Ag at 2.70 Å; 2 Na at 2.73–2.82 Å; 1 K at 3.10 Å |
| Cl13 | 1 | 6 Li at 2.52–2.63 Å |
| Cl14 | 1 | 1 Cu at 2.24 Å; 3 Li at 2.65–2.72 Å; 1 Na at 2.76 Å |
| Cl15 | 1 | 6 Li at 2.54–2.64 Å |
| Cl16 | 1 | 2 Li at 2.48–2.49 Å; 1 Ag at 2.59 Å; 1 Na at 2.68 Å; 1 Cu at 2.94 Å; 1 K at 2.96 Å |
| Cl17 | 1 | 6 Li at 2.46–2.61 Å |
| Cl18 | 1 | 6 Li at 2.48–2.66 Å |
| Cl19 | 1 | 5 Li at 2.51–2.68 Å; 1 Na at 2.70 Å |
| Cl20 | 1 | 4 Li at 2.54–2.62 Å; 2 Na at 2.78–2.85 Å |
| Cl21 | 1 | 4 Li at 2.50–2.60 Å; 2 Na at 2.69–2.84 Å |
| Cl22 | 1 | 6 Li at 2.53–2.60 Å |
| Cl23 | 1 | 4 Li at 2.51–2.63 Å; 1 Na at 2.79 Å; 1 K at 3.05 Å |
| Cl24 | 1 | 1 Cu at 2.46 Å; 5 Li at 2.52–2.64 Å |
| Cl25 | 1 | 3 Li at 2.41–2.43 Å; 1 Na at 2.67 Å; 1 K at 2.91 Å |
| Cl26 | 1 | 5 Li at 2.46–2.62 Å; 1 Na at 2.82 Å |
| Cl27 | 1 | 2 Li at 2.47–2.62 Å; 3 Na at 2.59–2.87 Å |
| Cl28 | 1 | 6 Li at 2.49–2.69 Å |
| Cl29 | 1 | 1 Cu at 2.24 Å; 2 Na at 2.74–2.81 Å; 1 Li at 2.90 Å; 1 K at 3.05 Å |
| Cl30 | 1 | 1 Cu at 2.44 Å; 3 Li at 2.55–2.59 Å; 1 Na at 2.72 Å; 1 K at 3.06 Å |
| Cl31 | 1 | 1 Cu at 2.22 Å; 1 Li at 2.61 Å; 2 Na at 2.80–2.85 Å; 1 K at 3.07 Å |
| Cl32 | 1 | 6 Li at 2.51–2.68 Å |
| K1 | 1 | 6 Cl at 2.91–3.06 Å |
| K2 | 1 | 6 Cl at 2.96–3.10 Å |
| Cu1 | 1 | 3 Cl at 2.22–2.35 Å; 1 Cl at 2.94 Å |
| Cu2 | 1 | 4 Cl at 2.24–2.44 Å |
| Cu3 | 1 | 4 Cl at 2.23–2.72 Å |
| Cu4 | 1 | 4 Cl at 2.28–2.49 Å |
| Ag1 | 1 | 4 Cl at 2.60–2.68 Å |
| Ag2 | 1 | 5 Cl at 2.54–3.00 Å |

The main mesh makes the crystal repeat after at least 13.3 Å, with 4 k-points. On it r²SCAN-L's least direct gap is 2.51 eV. VASP's susceptibility, in 10⁻⁶ cm³ per mole of cells, and its tensors, in ppm, are:

```
Approximate magnetic susceptibility, vGv (10^-6 cm^3/mole)
     1       -736.766840         -3.280031         -0.868400
     2         -3.179876       -732.990321         -3.710605
     3         -0.439760         -3.177571       -749.383270

CSA tensor (J. Mason, Solid State Nucl. Magn. Reson. 2, 285 (1993))
  for chemical shielding  (including the isotropic core contribution)
  BDIR labels direction of applied magnetic field (i.e. B0)
  For BDIR==1, B0 along x-axis, etc.
  Induced field listed along cartesian directions for each BDIR
 ------------------------------------------------------------------------------------------
                 EXCLUDING G=0 CONTRIBUTION              INCLUDING G=0 CONTRIBUTION
 ------------------------------------------------------------------------------------------
  ion  BDIR            X           Y           Z                X           Y           Z
          (   iso_shield        span        skew ) (   iso_shield        span        skew )
 ------------------------------------------------------------------------------------------
    1     1      80.1420      0.4737      0.8559          90.4546      0.5415      0.8896
          2       0.4128     81.4263     -0.2084           0.4788     91.7482     -0.1697
          3       0.9916     -0.2745     80.3743           1.0162     -0.2422     90.8647
          (      80.6476      2.3504     -0.6513 ) (      91.0225      2.3937     -0.6715 )
    2     1      80.9838     -0.2006      0.0536          91.2963     -0.1327      0.0873
          2      -0.1625     80.3169      0.1764          -0.0964     90.6387      0.2151
          3       0.0641      0.1287     81.0938           0.0887      0.1610     91.5842
          (      80.7982      0.8886     -0.7702 ) (      91.1731      1.0541     -0.3799 )
    3     1      80.7135     -0.5982      1.4263          91.0260     -0.5303      1.4600
          2      -0.5336     79.4697     -0.5649          -0.4676     89.7915     -0.5262
          3       1.4837     -0.5448     81.6352           1.5083     -0.5125     92.1256
          (      80.6061      3.6295      0.7593 ) (      90.9810      3.6878      0.7775 )
    4     1      81.9160     -0.5149     -1.3689          92.2286     -0.4470     -1.3352
          2      -0.4463     79.8388      0.2829          -0.3803     90.1606      0.3216
          3      -1.2976      0.2293     80.4277          -1.2730      0.2616     90.9181
          (      80.7275      3.1587      0.9344 ) (      91.1024      3.0614      0.9524 )
    5     1      80.4002     -0.0838      1.3869          90.7127     -0.0159      1.4206
          2      -0.1341     79.7804     -0.5173          -0.0680     90.1022     -0.4786
          3       1.5096     -0.5204     82.0210           1.5342     -0.4882     92.5114
          (      80.7338      3.5068      0.7919 ) (      91.1087      3.6526      0.7655 )
    6     1      80.8344     -0.6468     -1.8075          91.1469     -0.5789     -1.7738
          2      -0.6447     80.7187     -0.0854          -0.5786     91.0405     -0.0467
          3      -1.8354     -0.1272     80.7804          -1.8108     -0.0949     91.2708
          (      80.7778      3.8726     -0.0115 ) (      91.1528      3.7756      0.0388 )
    7     1      80.9138     -0.3645      0.8721          91.2264     -0.2966      0.9058
          2      -0.2766     79.8881     -0.3494          -0.2105     90.2099     -0.3107
          3       0.9378     -0.3652     81.9174           0.9624     -0.3330     92.4078
          (      80.9065      2.7445      0.5585 ) (      91.2814      2.8380      0.5939 )
    8     1      79.2496      1.3125      0.6167          89.5622      1.3804      0.6504
          2       1.4263     81.4324      0.1190           1.4923     91.7542      0.1577
          3       0.7702      0.0071     80.2163           0.7948      0.0394     90.7067
          (      80.2994      3.7708     -0.0372 ) (      90.6743      3.8917     -0.0925 )
    9     1      79.9930      0.2740      0.1393          90.3055      0.3419      0.1730
          2       0.3138     80.6950      0.1868           0.3799     91.0168      0.2255
          3       0.1920      0.1347     81.6969           0.2166      0.1670     92.1873
          (      80.7950      1.8675      0.0618 ) (      91.1699      2.1039      0.0887 )
   10     1      80.7819     -0.2169     -0.1357          91.0945     -0.1490     -0.1020
          2      -0.1936     80.8798      0.0955          -0.1275     91.2016      0.1342
          3      -0.0978      0.1236     80.9456          -0.0732      0.1558     91.4360
          (      80.8691      0.5418      0.2166 ) (      91.2440      0.5498      0.3312 )
   11     1      80.5108      0.6447     -0.2712          90.8233      0.7126     -0.2375
          2       0.5989     80.4205      0.6885           0.6650     90.7423      0.7272
          3      -0.1903      0.7000     81.3863          -0.1657      0.7323     91.8767
          (      80.7725      2.1688     -0.2789 ) (      91.1474      2.3849     -0.2348 )
   12     1      80.6554     -0.0040     -0.7276          90.9680      0.0639     -0.6939
          2       0.1337     81.5331     -0.1497           0.1998     91.8549     -0.1110
          3      -0.7239     -0.1994     80.0409          -0.6993     -0.1671     90.5313
          (      80.7431      2.0350     -0.5061 ) (      91.1181      1.9148     -0.4439 )
   13     1      79.9032      0.1590     -0.2661          90.2158      0.2269     -0.2324
          2       0.2606     81.1176      0.2683           0.3267     91.4394      0.3070
          3      -0.2611      0.2602     81.5507          -0.2365      0.2925     92.0411
          (      80.8572      1.8753     -0.3382 ) (      91.2321      2.0609     -0.2644 )
   14     1      81.5898     -0.4737     -0.8481          91.9023     -0.4058     -0.8144
          2      -0.5018     79.2649      0.5428          -0.4358     89.5867      0.5815
          3      -0.8587      0.5545     81.1392          -0.8341      0.5868     91.6296
          (      80.6646      3.3260      0.1538 ) (      91.0396      3.3425      0.0816 )
   15     1      79.7185     -0.4579      0.6278          90.0310     -0.3901      0.6615
          2      -0.4811     80.8694     -0.9553          -0.4150     91.1912     -0.9166
          3       0.7005     -0.9618     81.2033           0.7251     -0.9295     91.6937
          (      80.5971      2.8135      0.5619 ) (      90.9720      2.8663      0.4955 )
   16     1      81.7757     -0.5223     -1.1198          92.0882     -0.4544     -1.0861
          2      -0.5171     80.7954      1.5799          -0.4511     91.1172      1.6186
          3      -1.1423      1.6144     78.9813          -1.1177      1.6467     89.4717
          (      80.5175      4.9163     -0.1834 ) (      90.8924      4.7956     -0.2102 )
   17     1      82.1791     -0.0891     -1.2522          92.4917     -0.0212     -1.2185
          2      -0.0542     80.7637     -0.8643           0.0119     91.0855     -0.8256
          3      -1.2796     -0.9120     79.2220          -1.2550     -0.8797     89.7124
          (      80.7216      4.2444     -0.2309 ) (      91.0965      4.0718     -0.1758 )
   18     1      81.6936      0.4908      0.5493          92.0061      0.5587      0.5830
          2       0.5491     80.2523      0.4953           0.6152     90.5741      0.5340
          3       0.5699      0.5568     80.2487           0.5945      0.5891     90.7391
          (      80.7315      2.4020      0.4828 ) (      91.1065      2.4466      0.4983 )
   19     1      81.4706     -0.9337     -0.8172          91.7831     -0.8658     -0.7835
          2      -0.8243     78.7990      0.1261          -0.7582     89.1208      0.1648
          3      -0.6937      0.0852     81.7874          -0.6691      0.1174     92.2778
          (      80.6857      3.9854     -0.2432 ) (      91.0606      4.0028     -0.2512 )
   20     1     537.0872     -0.9136      0.2410         547.3998     -0.8457      0.2747
          2      -1.2038    540.8138     -0.2306          -1.1378    551.1356     -0.1919
          3       0.3223      0.3638    542.6623           0.3469      0.3961    553.1527
          (     540.1878      5.8834     -0.4619 ) (     550.5627      6.0356     -0.4074 )
   21     1     535.3165      6.3872     -1.3760         545.6291      6.4550     -1.3423
          2       6.4931    554.0181     -0.4067           6.5592    564.3399     -0.3681
          3      -0.6164     -0.4122    535.1638          -0.5918     -0.3800    545.6542
          (     541.4995     23.0507      0.7859 ) (     551.8744     23.0942      0.7740 )
   22     1     549.0826      0.8038     -3.7880         559.3951      0.8717     -3.7543
          2       1.1286    553.1281      1.2091           1.1946    563.4500      1.2478
          3      -2.7848      0.0280    546.7767          -2.7602      0.0603    557.2671
          (     549.6625      9.0326     -0.5500 ) (     560.0374      8.9463     -0.5424 )
   23     1     534.8038      7.1852     -1.0385         545.1163      7.2531     -1.0048
          2       6.9304    560.9193      0.3498           6.9964    571.2411      0.3885
          3      -0.2484     -0.7353    536.3027          -0.2238     -0.7031    546.7931
          (     544.0086     29.7891      0.7666 ) (     554.3835     29.8483      0.7546 )
   24     1     542.5743      3.7198     -1.1352         552.8869      3.7877     -1.1015
          2       4.4596    552.2299     -0.5157           4.5256    562.5517     -0.4771
          3      -1.2013     -1.4988    542.6288          -1.1767     -1.4665    553.1192
          (     545.8110     13.1401      0.6896 ) (     556.1859     13.1800      0.6700 )
   25     1     960.0190      4.9917    -23.6038         970.3316      5.0596    -23.5701
          2      -7.6582   1005.1599     -5.8969          -7.5921   1015.4817     -5.8582
          3     -14.7867    -17.6188    966.0283         -14.7621    -17.5865    976.5187
          (     977.0691     66.4120     -0.1349 ) (     987.4440     66.2992     -0.1344 )
   26     1     965.9699    -23.1595     29.9548         976.2824    -23.0916     29.9885
          2     -18.6335    936.7395    -21.9369         -18.5674    947.0613    -21.8982
          3      40.6173     -1.7704    985.6933          40.6419     -1.7381    996.1837
          (     962.8009     93.6216      0.5704 ) (     973.1758     93.6565      0.5710 )
   27     1     946.3186     -5.7185    -18.6459         956.6311     -5.6506    -18.6122
          2      -7.6242    933.5835      7.0101          -7.5582    943.9053      7.0488
          3     -12.5728      4.2065    947.6871         -12.5482      4.2388    958.1775
          (     942.5297     34.6439      0.8947 ) (     952.9046     34.5824      0.8991 )
   28     1     917.0243      0.4564      7.8575         927.3369      0.5243      7.8912
          2       3.5758    951.9589     -7.6947           3.6418    962.2807     -7.6560
          3       9.4044    -11.7174    936.4512           9.4290    -11.6851    946.9416
          (     935.1448     43.7668     -0.0410 ) (     945.5197     43.7837     -0.0493 )
   29     1     889.7063      2.7585    -54.2259         900.0189      2.8264    -54.1922
          2     -10.9870    886.6911     -4.7586         -10.9209    897.0129     -4.7199
          3     -54.7557     -0.4926    878.6160         -54.7311     -0.4603    889.1064
          (     885.0045    109.9606     -0.0556 ) (     895.3794    109.8727     -0.0540 )
   30     1     938.9381      0.3092    -46.4461         949.2507      0.3771    -46.4124
          2       1.2689    950.6737     13.1330           1.3350    960.9955     13.1717
          3     -45.2903     12.6414    914.7922         -45.2657     12.6737    925.2826
          (     934.8013     98.5760     -0.4662 ) (     945.1762     98.4822     -0.4661 )
   31     1     914.9173     -0.6253    -29.2207         925.2299     -0.5574    -29.1870
          2      -2.1274    933.5860      2.0730          -2.0614    943.9078      2.1117
          3     -34.8879      2.7180    906.8060         -34.8633      2.7502    917.2964
          (     918.4364     65.3025     -0.6659 ) (     928.8114     65.2104     -0.6652 )
   32     1     924.2065     -9.2731     -0.8683         934.5191     -9.2052     -0.8346
          2     -11.5937    909.8481      1.7164         -11.5277    920.1699      1.7551
          3       0.6585      0.1257    930.0824           0.6831      0.1580    940.5728
          (     921.3790     26.1196     -0.9141 ) (     931.7540     26.1675     -0.9076 )
   33     1     879.7796     -0.5397    -11.9680         890.0921     -0.4718    -11.9343
          2       0.8544    884.2052      2.0196           0.9205    894.5270      2.0583
          3     -13.7536      1.2092    895.2785         -13.7290      1.2415    905.7689
          (     886.4211     30.2002      0.2223 ) (     896.7960     30.2545      0.2259 )
   34     1     915.5389    -11.2630    -11.5998         925.8514    -11.1952    -11.5661
          2       3.2257    956.7184      3.1441           3.2917    967.0403      3.1828
          3      -9.1608    -16.7898    930.5318          -9.1362    -16.7575    941.0222
          (     934.2631     49.1668     -0.0493 ) (     944.6380     49.0805     -0.0520 )
   35     1     913.2200     -4.4269     23.3145         923.5325     -4.3590     23.3482
          2      -1.8619    950.2394     -8.9683          -1.7958    960.5612     -8.9296
          3      21.8741    -12.1154    933.7475          21.8987    -12.0831    944.2379
          (     932.4023     61.4855     -0.3105 ) (     942.7772     61.4764     -0.3148 )
   36     1     918.6475    -16.6248    -14.2864         928.9601    -16.5569    -14.2527
          2     -24.9791    938.9663     -3.1745         -24.9130    949.2881     -3.1359
          3      -1.6193     14.5071    944.3603          -1.5947     14.5394    954.8507
          (     933.9914     52.7461     -0.2659 ) (     944.3663     52.7038     -0.2675 )
   37     1     944.5446     -1.1163     -2.2207         954.8571     -1.0484     -2.1870
          2      -1.3453    943.5104     -5.6976          -1.2792    953.8322     -5.6589
          3      -3.5911     -6.2858    947.7402          -3.5665     -6.2535    958.2306
          (     945.2651     14.2435     -0.0116 ) (     955.6400     14.1986      0.0126 )
   38     1     984.2868      3.5114     23.9999         994.5993      3.5793     24.0336
          2       7.7403   1029.7252    -13.8268           7.8063   1040.0470    -13.7881
          3      11.0216     -6.1067    970.6225          11.0462     -6.0744    981.1129
          (     994.8782     74.6637     -0.0541 ) (    1005.2531     74.5844     -0.0551 )
   39     1     951.5966     -3.5735     -0.7958         961.9091     -3.5056     -0.7621
          2      -4.9128    954.1436     -2.6587          -4.8467    964.4654     -2.6200
          3      -0.2717     -4.5592    947.3389          -0.2471     -4.5269    957.8293
          (     951.0264     13.0566      0.1904 ) (     961.4013     12.8279      0.1965 )
   40     1     875.1094     -9.0380    -43.4075         885.4220     -8.9701    -43.3738
          2      -1.5743    889.1231      6.8981          -1.5083    899.4449      6.9368
          3     -43.3295      6.1805    884.4847         -43.3049      6.2128    894.9751
          (     882.9058     89.1974     -0.1436 ) (     893.2807     89.1490     -0.1423 )
   41     1     954.1626     -7.3621      3.3407         964.4752     -7.2942      3.3744
          2     -10.1457    959.9012      0.1434         -10.0796    970.2230      0.1821
          3       2.7991     -1.8492    944.2946           2.8237     -1.8169    954.7850
          (     952.7861     23.3496      0.5306 ) (     963.1610     23.1661      0.5275 )
   42     1     949.2842     -7.1994      1.3790         959.5967     -7.1315      1.4127
          2      -6.3714    957.8297      3.7205          -6.3053    968.1515      3.7591
          3       2.8535      3.4667    949.2950           2.8781      3.4989    959.7854
          (     952.1363     18.6574      0.1576 ) (     962.5112     18.5686      0.1421 )
   43     1     953.6486     -5.7050      1.0917         963.9611     -5.6371      1.1254
          2      -6.2584    959.4814     -5.2083          -6.1924    969.8032     -5.1696
          3       2.6536     -4.4967    947.5255           2.6782     -4.4644    958.0159
          (     953.5518     18.9473      0.5432 ) (     963.9267     18.7213      0.5526 )
   44     1     964.3493    -12.9189     -1.9829         974.6619    -12.8511     -1.9492
          2      -6.7407    971.7615     -3.0898          -6.6746    982.0833     -3.0511
          3      -0.0687     -2.7689    951.8778          -0.0441     -2.7366    962.3682
          (     962.6629     27.8651      0.4502 ) (     973.0378     27.6137      0.4558 )
   45     1     960.9720    -10.2365      2.1701         971.2845    -10.1686      2.2038
          2      -9.0068    961.8870     -3.1894          -8.9408    972.2089     -3.1507
          3       1.4790     -2.6629    950.7726           1.5036     -2.6306    961.2630
          (     957.8772     21.6445      0.8068 ) (     968.2521     21.3956      0.8174 )
   46     1     958.0222     -8.7270     -0.2447         968.3347     -8.6591     -0.2110
          2      -8.6312    961.3009     -3.1818          -8.5651    971.6227     -3.1431
          3       1.5143     -2.2121    950.4316           1.5389     -2.1798    960.9220
          (     956.5849     19.6427      0.7404 ) (     966.9598     19.4021      0.7496 )
   47     1     948.5593    -13.8386     10.8038         958.8718    -13.7707     10.8375
          2     -12.8323    944.7084     -4.6690         -12.7662    955.0302     -4.6303
          3      10.1996     -3.9824    944.1948          10.2242     -3.9501    954.6852
          (     945.8208     33.9942      0.4953 ) (     956.1957     33.9302      0.4890 )
   48     1     938.6796    -18.7958      6.6927         948.9921    -18.7279      6.7264
          2     -19.5969    904.6365     -0.1697         -19.5308    914.9583     -0.1311
          3       9.9772     -1.1589    937.8056          10.0018     -1.1266    948.2960
          (     927.0406     55.9842     -0.3473 ) (     937.4155     55.9519     -0.3502 )
   49     1     894.9854     -6.9109    -17.7133         905.2980     -6.8430    -17.6796
          2      -8.2394    890.2293      7.4380          -8.1734    900.5511      7.4767
          3     -18.5370      5.7318    915.2282         -18.5124      5.7641    925.7186
          (     900.1476     45.7366      0.6881 ) (     910.5225     45.7286      0.6931 )
   50     1     950.7853     -8.2595      2.9597         961.0979     -8.1916      2.9934
          2      -6.8678    955.4948     -2.2237          -6.8017    965.8166     -2.1851
          3       3.8051     -1.4871    949.7794           3.8297     -1.4549    960.2698
          (     952.0199     17.4501      0.4559 ) (     962.3948     17.3559      0.4372 )
   51     1     936.4183    -11.3242    -20.2488         946.7308    -11.2564    -20.2151
          2      -8.1242    934.0543      4.3542          -8.0582    944.3761      4.3929
          3     -28.8567      6.8668    926.3777         -28.8321      6.8991    936.8681
          (     932.2834     54.8127      0.1458 ) (     942.6583     54.6855      0.1479 )
   52     1     937.4601     -5.0934     -3.0014         947.7726     -5.0255     -2.9677
          2      -4.4829    938.9304      2.8786          -4.4168    949.2522      2.9173
          3      -1.3640      2.9118    951.1008          -1.3394      2.9440    961.5912
          (     942.4971     19.1414      0.1321 ) (     952.8720     19.2267      0.1469 )
   53     1     997.9600    -11.7653      9.2740        1008.2726    -11.6974      9.3077
          2     -15.6375    955.6984    -17.0992         -15.5715    966.0202    -17.0605
          3       6.7407    -29.4236    972.6190           6.7653    -29.3914    983.1094
          (     975.4258     70.3503     -0.1399 ) (     985.8007     70.2431     -0.1408 )
   54     1     931.1678     -4.4437     -5.8728         941.4803     -4.3758     -5.8391
          2      -5.7122    942.7313     -9.1761          -5.6461    953.0531     -9.1375
          3      -8.7837     -7.5236    930.4610          -8.7591     -7.4913    940.9514
          (     934.7867     27.5684     -0.3244 ) (     945.1616     27.4081     -0.3220 )
   55     1     971.0889    -17.2897    -23.4100         981.4014    -17.2218    -23.3763
          2     -17.2861    938.9760    -20.1784         -17.2200    949.2978    -20.1398
          3     -23.7807    -25.8776    949.8765         -23.7561    -25.8453    960.3669
          (     953.3138     78.5168     -0.4656 ) (     963.6887     78.3823     -0.4647 )
   56     1     943.8944     -7.4444      0.5428         954.2069     -7.3765      0.5765
          2      -6.9577    954.3182     -0.1693          -6.8917    964.6400     -0.1306
          3       0.7344      0.6271    944.1968           0.7589      0.6594    954.6872
          (     947.4698     17.8898      0.5304 ) (     957.8447     17.7971      0.5119 )
   57     1    1137.5925     -3.0599    -10.2063        1147.9050     -2.9920    -10.1726
          2      -1.1087   1136.0682      3.3115          -1.0427   1146.3900      3.3502
          3      -8.2823      1.7016   1163.1446          -8.2577      1.7338   1173.6350
          (    1145.6017     32.5968      0.8357 ) (    1155.9767     32.6547      0.8440 )
   58     1    1149.9253     -2.0979    -10.5848        1160.2379     -2.0300    -10.5511
          2      -2.6427   1148.2166     -3.9643          -2.5767   1158.5384     -3.9256
          3     -10.5866     -5.0671   1166.3808         -10.5620     -5.0348   1176.8712
          (    1154.8409     30.0329      0.4187 ) (    1165.2158     30.0332      0.4305 )
   59     1     580.9583    276.9212    256.3709         591.2709    276.9891    256.4046
          2     272.3683   1169.3553     80.1934         272.4343   1179.6771     80.2321
          3     264.5356     77.5570    645.5342         264.5602     77.5893    656.0246
          (     798.6159   1004.1476      0.1353 ) (     808.9908   1004.2168      0.1352 )
   60     1     405.0840    186.4066    -82.2083         415.3965    186.4745    -82.1746
          2     177.6748   1079.0079    107.7513         177.7409   1089.3297    107.7899
          3     -52.9803     86.0940    354.8514         -52.9557     86.1263    365.3418
          (     612.9811    868.8304      0.5901 ) (     623.3560    868.7893      0.5901 )
   61     1    1047.2054   -223.9040   -404.6184        1057.5179   -223.8361   -404.5847
          2    -226.3325    354.1554    139.9796        -226.2665    364.4772    140.0183
          3    -405.4920    150.2367    879.9572        -405.4674    150.2690    890.4476
          (     760.4393   1156.4559      0.5379 ) (     770.8142   1156.4448      0.5378 )
   62     1     610.3122    175.0369     54.7400         620.6247    175.1048     54.7737
          2     173.3388   1124.8893     26.5103         173.4048   1135.2111     26.5489
          3      47.9831     31.7528    579.0054          48.0077     31.7850    589.4958
          (     771.4023    656.5317      0.7467 ) (     781.7772    656.5551      0.7465 )
   63     1    3197.4977     20.0377    -56.9362        3207.8103     20.1056    -56.9025
          2      15.5293   3512.6446    -19.6138          15.5954   3522.9664    -19.5751
          3     -71.4221     -9.3082   3346.4015         -71.3975     -9.2759   3356.8919
          (    3352.1813    342.4686     -0.1348 ) (    3362.5562    342.4470     -0.1355 )
   64     1    3164.9648     93.3508    -55.6262        3175.2773     93.4187    -55.5925
          2      93.1490   3630.8475     33.5307          93.2150   3641.1693     33.5694
          3     -76.0353     39.4455   3228.8996         -76.0107     39.4778   3239.3900
          (    3341.5706    544.8932      0.3978 ) (    3351.9456    544.8884      0.3976 )
```

The susceptibility's mean is -739.7. For a cell of 1193.8 Å³ that is -1.029×10⁻⁶ by volume, so the sample's own field adds −(8π/3) × (-1.029) = 8.62 ppm. Atom 1's tensor without that term has the diagonal 80.14, 81.43, 80.37, whose mean is 80.65. With the term, and averaged over like atoms, Li1 has 89.27 ppm. Like atoms differ by at most 0.00 ppm before they are averaged.

| Site | σ₁₁ | σ₂₂ | σ₃₃ | Isotropic |
| --- | --- | --- | --- | --- |
| Li1 | 87.8 | 89.8 | 90.2 | 89.3 |
| Li2 | 88.8 | 89.6 | 89.9 | 89.4 |
| Li3 | 87.8 | 88.3 | 91.5 | 89.2 |
| Li4 | 88.3 | 88.4 | 91.4 | 89.3 |
| Li5 | 88.0 | 88.4 | 91.6 | 89.4 |
| Li6 | 87.5 | 89.3 | 91.4 | 89.4 |
| Li7 | 88.4 | 89.0 | 91.2 | 89.5 |
| Li8 | 87.0 | 89.0 | 90.8 | 88.9 |
| Li9 | 88.4 | 89.3 | 90.5 | 89.4 |
| Li10 | 89.2 | 89.4 | 89.8 | 89.5 |
| Li11 | 88.1 | 89.6 | 90.5 | 89.4 |
| Li12 | 88.3 | 89.7 | 90.1 | 89.4 |
| Li13 | 88.4 | 89.6 | 90.4 | 89.5 |
| Li14 | 87.6 | 89.2 | 91.0 | 89.3 |
| Li15 | 88.1 | 88.7 | 90.9 | 89.2 |
| Li16 | 86.6 | 89.4 | 91.4 | 89.1 |
| Li17 | 87.2 | 89.6 | 91.3 | 89.3 |
| Li18 | 88.3 | 89.0 | 90.8 | 89.4 |
| Li19 | 87.1 | 89.6 | 91.2 | 89.3 |
| Na1 | 545.4 | 549.6 | 551.4 | 548.8 |
| Na2 | 541.6 | 544.2 | 564.6 | 550.1 |
| Na3 | 553.0 | 559.9 | 561.9 | 558.3 |
| Na4 | 541.5 | 545.1 | 571.3 | 552.6 |
| Na5 | 549.3 | 551.5 | 562.5 | 554.4 |
| Cl1 | 951.0 | 988.7 | 1017.3 | 985.7 |
| Cl2 | 933.5 | 953.6 | 1027.2 | 971.4 |
| Cl3 | 939.0 | 940.8 | 973.7 | 951.1 |
| Cl4 | 921.6 | 944.5 | 965.3 | 943.8 |
| Cl5 | 837.7 | 895.6 | 947.6 | 893.6 |
| Cl6 | 886.5 | 958.7 | 985.1 | 943.4 |
| Cl7 | 887.2 | 941.5 | 952.5 | 927.1 |
| Cl8 | 912.9 | 937.9 | 939.1 | 930.0 |
| Cl9 | 881.1 | 892.7 | 911.3 | 895.0 |
| Cl10 | 917.9 | 943.8 | 967.0 | 942.9 |
| Cl11 | 907.1 | 947.4 | 968.5 | 941.0 |
| Cl12 | 913.9 | 947.3 | 966.6 | 942.6 |
| Cl13 | 946.8 | 953.9 | 961.0 | 953.9 |
| Cl14 | 965.6 | 1004.9 | 1040.1 | 1003.5 |
| Cl15 | 953.6 | 958.8 | 966.5 | 959.6 |
| Cl16 | 844.8 | 895.7 | 934.0 | 891.5 |
| Cl17 | 951.9 | 957.3 | 975.0 | 961.4 |
| Cl18 | 951.9 | 959.9 | 970.5 | 960.8 |
| Cl19 | 954.5 | 958.7 | 973.3 | 962.2 |
| Cl20 | 959.6 | 967.1 | 987.2 | 971.3 |
| Cl21 | 958.7 | 960.7 | 980.1 | 966.5 |
| Cl22 | 957.9 | 960.4 | 977.3 | 965.2 |
| Cl23 | 940.2 | 948.9 | 974.2 | 954.4 |
| Cl24 | 904.4 | 942.2 | 960.4 | 935.7 |
| Cl25 | 891.2 | 898.2 | 936.9 | 908.8 |
| Cl26 | 953.2 | 958.1 | 970.6 | 960.6 |
| Cl27 | 914.9 | 938.2 | 969.6 | 940.9 |
| Cl28 | 942.0 | 950.2 | 961.2 | 951.1 |
| Cl29 | 947.3 | 987.3 | 1017.5 | 984.0 |
| Cl30 | 928.2 | 946.4 | 955.6 | 943.4 |
| Cl31 | 916.6 | 974.1 | 995.1 | 961.9 |
| Cl32 | 948.7 | 953.0 | 966.5 | 956.1 |
| K1 | 1142.5 | 1145.0 | 1175.2 | 1154.2 |
| K2 | 1150.6 | 1159.2 | 1180.6 | 1163.5 |
| Cu1 | 327.8 | 762.0 | 1331.9 | 807.2 |
| Cu2 | 272.7 | 450.7 | 1141.4 | 621.6 |
| Cu3 | 294.5 | 561.7 | 1451.0 | 769.1 |
| Cu4 | 533.5 | 616.6 | 1190.0 | 780.0 |
| Ag1 | 3181.9 | 3376.3 | 3524.3 | 3360.8 |
| Ag2 | 3113.9 | 3278.0 | 3658.7 | 3350.2 |

The coarser mesh makes the crystal repeat after at least 9.7 Å, with 1 k-points. On it r²SCAN-L's least direct gap is 2.76 eV. VASP's susceptibility, in 10⁻⁶ cm³ per mole of cells, and its tensors, in ppm, are:

```
Approximate magnetic susceptibility, vGv (10^-6 cm^3/mole)
     1       -737.697705         -6.977927         24.141176
     2         -6.554740       -735.232464         -9.496119
     3         24.885609         -9.775147       -749.686229

CSA tensor (J. Mason, Solid State Nucl. Magn. Reson. 2, 285 (1993))
  for chemical shielding  (including the isotropic core contribution)
  BDIR labels direction of applied magnetic field (i.e. B0)
  For BDIR==1, B0 along x-axis, etc.
  Induced field listed along cartesian directions for each BDIR
 ------------------------------------------------------------------------------------------
                 EXCLUDING G=0 CONTRIBUTION              INCLUDING G=0 CONTRIBUTION
 ------------------------------------------------------------------------------------------
  ion  BDIR            X           Y           Z                X           Y           Z
          (   iso_shield        span        skew ) (   iso_shield        span        skew )
 ------------------------------------------------------------------------------------------
    1     1      79.9830      0.4223      0.8348          90.4036      0.5951      0.6958
          2       0.4771     81.4472     -0.3183           0.6120     91.7295     -0.3381
          3       1.1010     -0.2751     80.0323           0.9255     -0.2918     90.6124
          (      80.4875      2.6467     -0.5351 ) (      90.9152      2.4692     -0.4537 )
    2     1      80.7734     -0.1583      0.1357          91.1940      0.0145     -0.0033
          2      -0.0301     80.5701      0.0044           0.1048     90.8524     -0.0153
          3       0.3211      0.2962     80.6989           0.1456      0.2795     91.2791
          (      80.6808      0.6111     -0.1651 ) (      91.1085      0.5495     -0.2486 )
    3     1      80.5432     -0.6176      1.4956          90.9638     -0.4449      1.3566
          2      -0.4435     79.5729     -0.7070          -0.3086     89.8552     -0.7268
          3       1.5830     -0.5236     81.3521           1.4075     -0.5402     91.9323
          (      80.4894      3.4290      0.9495 ) (      90.9171      3.4029      0.8134 )
    4     1      81.7354     -0.5376     -1.2701          92.1561     -0.3649     -1.4090
          2      -0.3854     79.8603      0.2410          -0.2506     90.1426      0.2212
          3      -1.2244      0.3324     80.1381          -1.3999      0.3158     90.7182
          (      80.5779      3.0753      0.8048 ) (      91.0056      3.2296      0.8357 )
    5     1      80.2101     -0.2603      1.4328          90.6307     -0.0876      1.2939
          2       0.0177     79.8955     -0.6164           0.1525     90.1778     -0.6362
          3       1.6646     -0.5572     81.7411           1.4891     -0.5739     92.3212
          (      80.6155      3.6323      0.6283 ) (      91.0432      3.5655      0.6154 )
    6     1      80.5753     -0.6883     -1.8430          90.9960     -0.5156     -1.9819
          2      -0.5847     80.9599     -0.2110          -0.4499     91.2422     -0.2308
          3      -1.8709     -0.0291     80.4769          -2.0464     -0.0458     91.0570
          (      80.6707      3.9294     -0.2380 ) (      91.0984      4.1457     -0.1418 )
    7     1      80.6469     -0.5842      0.8636          91.0675     -0.4115      0.7246
          2      -0.2468     80.0344     -0.5143          -0.1119     90.3167     -0.5341
          3       1.0660     -0.3769     81.5245           0.8905     -0.3936     92.1046
          (      80.7352      2.4821      0.7928 ) (      91.1629      2.4706      0.6514 )
    8     1      79.3380      1.2240      0.6972          89.7586      1.3967      0.5582
          2       1.4114     81.5113      0.0599           1.5462     91.7936      0.0401
          3       0.7631      0.0350     80.2193           0.5876      0.0184     90.7994
          (      80.3562      3.7232     -0.0287 ) (      90.7839      3.7540     -0.0751 )
    9     1      79.8346      0.2330      0.1727          90.2553      0.4057      0.0337
          2       0.3870     80.8168      0.1216           0.5219     91.0991      0.1018
          3       0.3346      0.1775     81.4288           0.1591      0.1608     92.0089
          (      80.6934      1.8053     -0.2335 ) (      91.1211      1.9942     -0.2240 )
   10     1      80.5545     -0.3933     -0.2418          90.9751     -0.2206     -0.3808
          2      -0.0590     81.2161     -0.0499           0.0759     91.4984     -0.0697
          3      -0.0041      0.3974     80.5883          -0.1796      0.3807     91.1684
          (      80.7863      0.9002      0.6955 ) (      91.2140      0.8409     -0.1399 )
   11     1      80.3319      0.7431     -0.2399          90.7525      0.9158     -0.3789
          2       0.6354     80.5010      0.6467           0.7703     90.7833      0.6269
          3      -0.0902      0.7499     80.9997          -0.2657      0.7332     91.5799
          (      80.6109      2.0847     -0.2571 ) (      91.0385      2.3357     -0.5411 )
   12     1      80.5505      0.0282     -0.7762          90.9712      0.2010     -0.9151
          2       0.1773     81.6935     -0.2937           0.3122     91.9758     -0.3135
          3      -0.4473     -0.0567     79.7004          -0.6228     -0.0734     90.2805
          (      80.6482      2.3574     -0.2392 ) (      91.0758      2.3485     -0.3039 )
   13     1      79.7392      0.1248     -0.2774          90.1598      0.2975     -0.4164
          2       0.3376     81.2288      0.0876           0.4725     91.5111      0.0678
          3      -0.1210      0.2501     81.4056          -0.2965      0.2334     91.9857
          (      80.7912      1.8340     -0.6503 ) (      91.2189      2.0809     -0.5593 )
   14     1      81.5061     -0.4268     -0.6966          91.9267     -0.2541     -0.8355
          2      -0.3987     79.2914      0.3425          -0.2639     89.5737      0.3227
          3      -0.5570      0.5399     80.8952          -0.7326      0.5232     91.4754
          (      80.5642      2.8739      0.0465 ) (      90.9919      3.1079      0.0812 )
   15     1      79.5988     -0.4949      0.6558          90.0194     -0.3222      0.5169
          2      -0.3616     81.1027     -0.9508          -0.2268     91.3850     -0.9706
          3       0.7429     -0.9159     80.8505           0.5674     -0.9326     91.4306
          (      80.5173      2.8742      0.4297 ) (      90.9450      2.6632      0.4949 )
   16     1      81.8019     -0.4785     -1.0515          92.2226     -0.3057     -1.1905
          2      -0.4410     80.8291      1.4822          -0.3062     91.1114      1.4624
          3      -1.1331      1.6976     78.6590          -1.3086      1.6810     89.2391
          (      80.4300      5.0430     -0.2777 ) (      90.8577      4.9896     -0.2901 )
   17     1      82.0524      0.0128     -1.3197          92.4731      0.1855     -1.4587
          2       0.0432     80.7868     -1.0211           0.1781     91.0691     -1.0409
          3      -1.2124     -0.8400     78.7764          -1.3879     -0.8567     89.3566
          (      80.5386      4.4894     -0.3088 ) (      90.9663      4.6272     -0.1543 )
   18     1      81.6699      0.3616      0.5640          92.0905      0.5343      0.4250
          2       0.6414     80.1842      0.3985           0.7763     90.4665      0.3787
          3       0.5823      0.4761     79.8962           0.4068      0.4594     90.4764
          (      80.5834      2.4789      0.5247 ) (      91.0111      2.4355      0.5846 )
   19     1      81.3357     -1.1029     -0.6599          91.7564     -0.9301     -0.7989
          2      -0.7483     78.9876      0.0044          -0.6134     89.2699     -0.0154
          3      -0.5713      0.1215     81.6591          -0.7469      0.1048     92.2392
          (      80.6608      3.6033     -0.3322 ) (      91.0885      3.8387     -0.2013 )
   20     1     534.5667     -3.7425      0.0561         544.9873     -3.5698     -0.0829
          2      -0.8586    540.5046     -0.6700          -0.7237    550.7869     -0.6898
          3       0.6942      0.7602    541.6299           0.5186      0.7435    552.2100
          (     538.9004      7.9016     -0.9016 ) (     549.3281      7.9451     -0.8173 )
   21     1     535.6769      5.3759     -0.6968         546.0976      5.5486     -0.8357
          2       5.9957    554.8090     -0.9588           6.1305    565.0913     -0.9786
          3       0.3580      0.5525    536.5787           0.1825      0.5358    547.1588
          (     542.3549     22.2642      0.7781 ) (     552.7826     22.3254      0.7531 )
   22     1     549.8261     -0.5133     -2.2283         560.2467     -0.3406     -2.3673
          2       0.8628    552.9555      0.2335           0.9976    563.2378      0.2137
          3      -1.6273      0.0338    550.1916          -1.8028      0.0171    560.7718
          (     550.9911      4.9031     -0.5836 ) (     561.4188      4.8983     -0.7146 )
   23     1     535.2947      6.0317     -0.0715         545.7154      6.2045     -0.2104
          2       6.9632    561.4335      0.1076           7.0980    571.7158      0.0878
          3       0.2452     -0.7383    537.7719           0.0696     -0.7550    548.3521
          (     544.8334     29.2002      0.7252 ) (     555.2611     29.2105      0.7101 )
   24     1     542.7907      2.9252      0.1294         553.2113      3.0979     -0.0095
          2       3.7862    554.8634     -0.8162           3.9211    565.1457     -0.8360
          3       1.0594     -1.0823    543.8781           0.8839     -1.0990    554.4583
          (     547.1774     14.1617      0.6462 ) (     557.6051     14.0974      0.6405 )
   25     1    1002.1195    -28.1270     18.2837        1012.5401    -27.9542     18.1447
          2     -19.0482   1056.4190      7.8976         -18.9133   1066.7013      7.8778
          3      62.1731    -20.8489   1086.7052          61.9975    -20.8656   1097.2853
          (    1048.4145    126.4582     -0.2040 ) (    1058.8422    126.2547     -0.2011 )
   26     1     952.9700    -51.9610     21.3360         963.3907    -51.7883     21.1970
          2     -35.1272    973.0613     11.1457         -34.9923    983.3436     11.1259
          3      48.9958     43.3441   1045.4988          48.8203     43.3274   1056.0789
          (     990.5100    155.2054     -0.3322 ) (    1000.9377    155.1018     -0.3278 )
   27     1     947.5132    -20.0878    -16.2161         957.9338    -19.9151    -16.3550
          2     -25.6327    950.1352     29.6542         -25.4978    960.4175     29.6344
          3     -11.0014     16.4216   1007.8557         -11.1770     16.4049   1018.4358
          (     968.5014     96.4052      0.3180 ) (     978.9290     96.4416      0.3250 )
   28     1     927.4313    -20.9949     -7.4721         937.8520    -20.8222     -7.6111
          2     -32.1546    975.7504     33.9553         -32.0198    986.0327     33.9355
          3      -4.2138     24.8658   1003.5389          -4.3893     24.8491   1014.1190
          (     968.9069    110.9926      0.0921 ) (     979.3346    110.9277      0.0965 )
   29     1     871.1097    -13.7135    -41.5065         881.5303    -13.5407    -41.6454
          2     -35.5895    901.7573     29.0470         -35.4546    912.0396     29.0272
          3     -40.3308     25.5694    951.7100         -40.5063     25.5527    962.2902
          (     908.1923    133.3737      0.3988 ) (     918.6200    133.5114      0.4009 )
   30     1     926.0609    -11.5670    -45.7813         936.4815    -11.3943    -45.9203
          2       5.6006    994.5548     48.7188           5.7355   1004.8371     48.6990
          3     -51.5576     63.1882    955.8124         -51.7332     63.1715    966.3925
          (     958.8094    163.2668      0.1039 ) (     969.2371    163.3722      0.1003 )
   31     1     911.5522    -14.8628    -29.4759         921.9728    -14.6900    -29.6149
          2     -21.4728    939.4708     38.6658         -21.3380    949.7531     38.6461
          3     -27.6698     34.8689    955.7197         -27.8453     34.8522    966.2999
          (     935.5809    100.8024      0.7347 ) (     946.0086    100.9420      0.7319 )
   32     1     922.2733    -24.0122      4.7935         932.6939    -23.8395      4.6545
          2     -20.7855    935.3061     26.1988         -20.6506    945.5884     26.1790
          3       7.3176     18.0460    974.3712           7.1421     18.0293    984.9513
          (     943.9835     83.8498     -0.0933 ) (     954.4112     83.7885     -0.0846 )
   33     1     867.7870    -19.7495    -19.1391         878.2077    -19.5768    -19.2781
          2     -12.8668    913.8048     55.3641         -12.7320    924.0871     55.3443
          3     -15.7854     54.4807    948.8107         -15.9609     54.4640    959.3908
          (     910.1342    130.8389      0.8199 ) (     920.5619    130.8135      0.8226 )
   34     1     878.7952    -24.3468      7.3474         889.2159    -24.1741      7.2084
          2      -8.7551    974.3386     50.4908          -8.6202    984.6209     50.4710
          3      -8.4525      9.8447   1005.3137          -8.6281      9.8281   1015.8939
          (     952.8158    148.4728     -0.1105 ) (     963.2435    148.4776     -0.1083 )
   35     1     888.8615    -18.5668     31.1548         899.2821    -18.3940     31.0158
          2      -2.4417    953.2526     27.1421          -2.3068    963.5349     27.1223
          3      22.9450     21.5857    979.5069          22.7694     21.5690    990.0870
          (     940.5403    119.6924     -0.1570 ) (     950.9680    119.5885     -0.1520 )
   36     1     899.2287    -42.3235     -4.5642         909.6493    -42.1508     -4.7031
          2     -36.4214    952.6339     16.0368         -36.2865    962.9162     16.0170
          3      24.8196     34.9813    987.6658          24.6441     34.9646    998.2459
          (     946.5094    127.8273     -0.3851 ) (     956.9371    127.7445     -0.3804 )
   37     1     936.5356    -15.5827      5.6569         946.9563    -15.4100      5.5180
          2     -10.5933    959.4389     35.8288         -10.4585    969.7212     35.8090
          3       7.9592     29.6747   1012.4788           7.7837     29.6580   1023.0589
          (     969.4844    103.1165      0.4109 ) (     979.9121    103.0311      0.4185 )
   38     1     992.4273    -18.1780     24.9896        1002.8479    -18.0052     24.8506
          2     -33.2624   1062.2037     -1.0371         -33.1275   1072.4860     -1.0569
          3      27.6841      1.8791   1124.4892          27.5086      1.8624   1135.0693
          (    1059.7067    150.2741     -0.1990 ) (    1070.1344    150.2325     -0.1950 )
   39     1     937.8066    -10.1909     -1.3353         948.2273    -10.0182     -1.4742
          2     -12.1892    974.5406     45.5588         -12.0544    984.8229     45.5390
          3       5.1763     41.2230   1008.2579           5.0008     41.2063   1018.8380
          (     973.5350    107.8902      0.5948 ) (     983.9627    107.7546      0.6017 )
   40     1     859.2417    -11.2122    -39.9286         869.6623    -11.0395    -40.0675
          2     -13.0420    910.2697     56.0733         -12.9072    920.5520     56.0535
          3     -38.5076     34.9059    933.3344         -38.6832     34.8892    943.9145
          (     900.9486    139.6616      0.4407 ) (     911.3763    139.8540      0.4383 )
   41     1     948.5602    -16.4521      1.6761         958.9809    -16.2794      1.5371
          2     -11.2137    969.6541     45.5815         -11.0789    979.9364     45.5617
          3      -3.8886     42.8339    984.9256          -4.0641     42.8172    995.5058
          (     967.7133     95.8844      0.4872 ) (     978.1410     95.7408      0.4932 )
   42     1     942.3116    -13.6942      1.5180         952.7323    -13.5215      1.3791
          2      -9.9475    974.9636     54.8690          -9.8126    985.2459     54.8492
          3       3.9814     47.0424   1002.1805           3.8059     47.0257   1012.7606
          (     973.1519    114.0946      0.5980 ) (     983.5796    113.9324      0.6045 )
   43     1     912.9198    -17.6600     -3.6466         923.3404    -17.4873     -3.7855
          2     -15.8807    974.7650     30.2548         -15.7458    985.0473     30.2350
          3       8.1712     28.7495    984.0915           7.9957     28.7328    994.6716
          (     957.2588    102.8838      0.0870 ) (     967.6865    102.7757      0.0905 )
   44     1     955.8808    -33.7344     -4.9412         966.3014    -33.5617     -5.0801
          2     -20.1845    996.6888     38.8967         -20.0497   1006.9711     38.8769
          3       4.9281     39.0736   1051.8358           4.7526     39.0569   1062.4159
          (    1001.4684    134.0755      0.2186 ) (    1011.8961    134.0117      0.2237 )
   45     1     945.6982    -25.0124    -13.3618         956.1188    -24.8396    -13.5008
          2     -26.2445    983.3700     29.8073         -26.1096    993.6523     29.7875
          3      -3.2786     33.9681   1004.4875          -3.4541     33.9514   1015.0676
          (     977.8519    101.2848      0.2759 ) (     988.2796    101.1849      0.2808 )
   46     1     929.3212    -25.1257     -6.2025         939.7419    -24.9530     -6.3415
          2     -32.3529    979.3751     41.2198         -32.2181    989.6574     41.2000
          3      -4.1492     39.1996   1006.3956          -4.3247     39.1829   1016.9758
          (     971.6973    125.1936      0.2483 ) (     982.1250    125.0852      0.2526 )
   47     1     954.1908    -35.1179     -0.3934         964.6115    -34.9452     -0.5324
          2     -26.0896    960.6675     26.2820         -25.9547    970.9498     26.2622
          3       5.8655     29.1712    997.3318           5.6900     29.1545   1007.9120
          (     970.7301     94.4660     -0.1763 ) (     981.1578     94.3833     -0.1699 )
   48     1     948.9281    -39.9552    -10.2571         959.3487    -39.7825    -10.3961
          2     -50.5208    941.2948     58.4539         -50.3860    951.5771     58.4341
          3     -12.0010     52.5466   1007.6256         -12.1765     52.5299   1018.2057
          (     965.9495    161.6712      0.1239 ) (     976.3772    161.6205      0.1272 )
   49     1     899.5321    -19.5477    -21.1536         909.9527    -19.3750    -21.2925
          2     -25.0728    910.3262     23.5300         -24.9379    920.6085     23.5102
          3     -15.5678     21.8579    951.4496         -15.7433     21.8412    962.0298
          (     920.4360     89.1725      0.4120 ) (     930.8637     89.1925      0.4184 )
   50     1     941.7237    -21.8952     -4.2625         952.1443    -21.7225     -4.4014
          2     -21.0648    988.9149     54.1423         -20.9299    999.1972     54.1225
          3      -0.2748     51.2739   1033.3749          -0.4504     51.2572   1043.9550
          (     988.0045    140.6802      0.4910 ) (     998.4322    140.5671      0.4959 )
   51     1     935.2577    -31.3223    -22.6646         945.6784    -31.1495    -22.8036
          2      -3.8504   1000.5845     69.7983          -3.7156   1010.8668     69.7785
          3     -19.1978     76.6419   1000.2264         -19.3734     76.6252   1010.8065
          (     978.6895    152.9254      0.9276 ) (     989.1172    153.0612      0.9236 )
   52     1     925.1532     -8.5942     -2.6324         935.5738     -8.4215     -2.7713
          2      -8.1219    949.1859     45.4985          -7.9870    959.4682     45.4787
          3      -1.5104     38.3837    992.6630          -1.6859     38.3670   1003.2431
          (     955.6674    100.4240      0.7580 ) (     966.0951    100.3154      0.7657 )
   53     1     996.3609    -28.4985     10.0094        1006.7816    -28.3258      9.8705
          2     -20.6086    959.6289     -5.7784         -20.4737    969.9112     -5.7982
          3      10.8189     -8.7919   1008.9886          10.6433     -8.8086   1019.5688
          (     988.3261     74.1469     -0.3219 ) (     998.7538     74.0159     -0.3280 )
   54     1     928.2238    -27.4313     -7.2526         938.6444    -27.2586     -7.3916
          2     -17.0311    985.8945     42.0644         -16.8963    996.1768     42.0446
          3      12.4429     49.5580   1014.8027          12.2674     49.5413   1025.3828
          (     976.3070    132.7590      0.3046 ) (     986.7347    132.6348      0.3091 )
   55     1     972.8075    -31.3316    -17.1824         983.2282    -31.1588    -17.3214
          2     -32.4678    957.1503     -9.6270         -32.3330    967.4326     -9.6468
          3     -17.0042    -21.1182    987.3958         -17.1797    -21.1349    997.9760
          (     972.4512     76.5685     -0.7955 ) (     982.8789     76.6473     -0.7917 )
   56     1     936.2171    -16.6456     -9.6825         946.6377    -16.4729     -9.8214
          2     -14.9832    968.5335     41.1372         -14.8483    978.8158     41.1174
          3      -4.1995     38.8721    992.9464          -4.3751     38.8554   1003.5265
          (     965.8990     97.6770      0.6376 ) (     976.3267     97.5475      0.6445 )
   57     1    1139.5576    -11.5762     -7.1923        1149.9782    -11.4035     -7.3313
          2      -1.8755   1145.7127     -1.8549          -1.7407   1155.9950     -1.8747
          3      -9.1052     -3.3445   1183.8387          -9.2807     -3.3612   1194.4188
          (    1156.3696     51.4755      0.3768 ) (    1166.7973     51.6321      0.3902 )
   58     1    1158.0158     -9.2336     -9.0422        1168.4365     -9.0609     -9.1811
          2      -2.6680   1155.9883     -7.1420          -2.5331   1166.2706     -7.1618
          3      -9.2758    -10.9348   1182.4130          -9.4513    -10.9515   1192.9931
          (    1165.4724     40.6282      0.1828 ) (    1175.9001     40.8526      0.1987 )
   59     1     597.3678    262.7680    256.0752         607.7884    262.9407    255.9362
          2     259.6332   1170.7565     71.3174         259.7680   1181.0388     71.2976
          3     253.1834     86.9847    706.9420         253.0079     86.9680    717.5222
          (     825.0221    961.8963      0.0930 ) (     835.4498    961.7445      0.0932 )
   60     1     449.9076    168.9281    -60.0288         460.3282    169.1008    -60.1677
          2     163.8600   1082.2415     98.0435         163.9948   1092.5238     98.0237
          3     -32.4364     72.9884    462.6985         -32.6119     72.9717    473.2787
          (     664.9492    768.3241      0.6408 ) (     675.3769    768.4044      0.6398 )
   61     1    1060.5420   -215.5647   -335.8529        1070.9626   -215.3920   -335.9919
          2    -229.7313    375.3294    104.9503        -229.5965    385.6117    104.9305
          3    -394.8390    154.7944    906.9138        -395.0146    154.7777    917.4939
          (     780.9284   1111.0158      0.4476 ) (     791.3561   1111.1947      0.4478 )
   62     1     543.5051    192.3203     29.7273         553.9257    192.4930     29.5883
          2     215.2726   1120.7384     19.9285         215.4074   1131.0207     19.9087
          3      43.4868     51.2831    482.3405          43.3112     51.2664    492.9206
          (     715.5280    733.2459      0.8687 ) (     725.9557    733.0175      0.8695 )
   63     1    3231.0181     26.2856    -31.6614        3241.4387     26.4583    -31.8004
          2      20.3104   3526.6444    -15.4191          20.4452   3536.9267    -15.4388
          3     -62.1439      7.2782   3372.4862         -62.3195      7.2615   3383.0663
          (    3376.7162    313.4261     -0.0873 ) (    3387.1439    313.4118     -0.0894 )
   64     1    3162.5648     72.4698    -49.2814        3172.9854     72.6425    -49.4203
          2     111.4665   3604.3867     36.7281         111.6013   3614.6690     36.7084
          3     -78.8146     53.8881   3241.1874         -78.9901     53.8714   3251.7676
          (    3336.0463    519.7863      0.3411 ) (    3346.4740    519.8491      0.3396 )
```

The susceptibility's mean is -740.9. For a cell of 1193.8 Å³ that is -1.031×10⁻⁶ by volume, so the sample's own field adds −(8π/3) × (-1.031) = 8.63 ppm. Atom 1's tensor without that term has the diagonal 79.98, 81.45, 80.03, whose mean is 80.49. With the term, and averaged over like atoms, Li1 has 89.12 ppm. Like atoms differ by at most 0.00 ppm before they are averaged.

| Site | σ₁₁ | σ₂₂ | σ₃₃ | Isotropic |
| --- | --- | --- | --- | --- |
| Li1 | 87.9 | 89.3 | 90.2 | 89.1 |
| Li2 | 89.0 | 89.4 | 89.6 | 89.3 |
| Li3 | 88.0 | 88.3 | 91.1 | 89.1 |
| Li4 | 87.9 | 88.4 | 91.4 | 89.2 |
| Li5 | 88.0 | 88.5 | 91.2 | 89.2 |
| Li6 | 87.0 | 89.5 | 91.4 | 89.3 |
| Li7 | 88.5 | 89.0 | 90.7 | 89.4 |
| Li8 | 87.2 | 89.0 | 90.8 | 89.0 |
| Li9 | 88.3 | 89.4 | 90.2 | 89.3 |
| Li10 | 88.8 | 89.4 | 90.0 | 89.4 |
| Li11 | 87.8 | 89.6 | 90.3 | 89.2 |
| Li12 | 87.8 | 89.7 | 90.3 | 89.3 |
| Li13 | 88.1 | 89.8 | 90.3 | 89.4 |
| Li14 | 87.7 | 89.0 | 90.9 | 89.2 |
| Li15 | 88.1 | 88.8 | 90.6 | 89.2 |
| Li16 | 86.2 | 89.5 | 91.5 | 89.1 |
| Li17 | 86.7 | 89.5 | 91.4 | 89.2 |
| Li18 | 88.1 | 89.0 | 90.6 | 89.2 |
| Li19 | 87.3 | 89.4 | 91.2 | 89.3 |
| Na1 | 542.4 | 549.8 | 550.4 | 547.5 |
| Na2 | 542.6 | 545.4 | 565.0 | 551.0 |
| Na3 | 556.4 | 560.9 | 561.5 | 559.6 |
| Na4 | 542.3 | 546.5 | 571.6 | 553.5 |
| Na5 | 550.4 | 552.7 | 564.4 | 555.8 |
| Cl1 | 989.7 | 1065.7 | 1115.8 | 1057.0 |
| Cl2 | 913.1 | 1016.2 | 1068.2 | 999.1 |
| Cl3 | 934.1 | 966.6 | 1030.7 | 977.1 |
| Cl4 | 923.8 | 973.9 | 1035.0 | 977.5 |
| Cl5 | 858.9 | 898.9 | 992.7 | 916.8 |
| Cl6 | 888.3 | 961.9 | 1052.1 | 967.4 |
| Cl7 | 905.9 | 919.5 | 1007.2 | 944.2 |
| Cl8 | 909.5 | 954.9 | 993.4 | 952.6 |
| Cl9 | 871.2 | 882.8 | 1002.3 | 918.8 |
| Cl10 | 884.5 | 966.7 | 1033.1 | 961.4 |
| Cl11 | 886.3 | 955.2 | 1006.0 | 949.2 |
| Cl12 | 883.1 | 971.3 | 1011.1 | 955.1 |
| Cl13 | 933.7 | 963.7 | 1036.9 | 978.1 |
| Cl14 | 988.3 | 1078.3 | 1138.5 | 1068.3 |
| Cl15 | 939.1 | 960.5 | 1047.0 | 982.2 |
| Cl16 | 849.7 | 889.1 | 989.9 | 909.6 |
| Cl17 | 936.3 | 960.5 | 1032.3 | 976.3 |
| Cl18 | 936.2 | 958.7 | 1050.4 | 981.8 |
| Cl19 | 916.0 | 962.7 | 1019.0 | 965.9 |
| Cl20 | 948.0 | 1000.0 | 1082.2 | 1010.1 |
| Cl21 | 940.6 | 976.9 | 1042.0 | 986.5 |
| Cl22 | 923.0 | 969.7 | 1048.3 | 980.3 |
| Cl23 | 929.4 | 984.6 | 1024.1 | 979.4 |
| Cl24 | 897.2 | 967.6 | 1059.0 | 974.6 |
| Cl25 | 890.6 | 916.5 | 980.1 | 929.1 |
| Cl26 | 937.9 | 973.3 | 1078.7 | 996.6 |
| Cl27 | 934.2 | 940.2 | 1087.6 | 987.3 |
| Cl28 | 926.9 | 938.6 | 1027.4 | 964.3 |
| Cl29 | 955.9 | 1005.2 | 1029.7 | 997.0 |
| Cl30 | 925.4 | 971.2 | 1058.2 | 984.9 |
| Cl31 | 932.6 | 1001.2 | 1009.5 | 981.1 |
| Cl32 | 936.2 | 953.5 | 1034.0 | 974.5 |
| K1 | 1142.5 | 1158.4 | 1194.2 | 1165.0 |
| K2 | 1155.0 | 1171.5 | 1195.8 | 1174.1 |
| Cu1 | 367.9 | 803.6 | 1329.5 | 833.7 |
| Cu2 | 371.2 | 509.8 | 1139.8 | 673.6 |
| Cu3 | 316.9 | 623.5 | 1428.2 | 789.6 |
| Cu4 | 464.0 | 511.5 | 1196.9 | 724.2 |
| Ag1 | 3223.9 | 3394.7 | 3537.4 | 3385.3 |
| Ag2 | 3114.0 | 3285.9 | 3634.1 | 3344.7 |

| Site | Atoms | Isotropic shielding (ppm) | Span (ppm) | Skew |
| --- | --- | --- | --- | --- |
| Li1 | 1 | 89.3 ± 0.1 | 2.3 ± <0.1 | -0.69 |
| Li2 | 1 | 89.4 ± 0.1 | 1.1 ± 0.5 | -0.49 |
| Li3 | 1 | 89.2 ± 0.1 | 3.7 ± 0.6 | +0.73 |
| Li4 | 1 | 89.3 ± 0.1 | 3.1 ± 0.4 | +0.95 |
| Li5 | 1 | 89.4 ± 0.1 | 3.6 ± 0.4 | +0.80 |
| Li6 | 1 | 89.4 ± 0.1 | 3.8 ± 0.6 | +0.06 |
| Li7 | 1 | 89.5 ± 0.2 | 2.9 ± 0.6 | +0.54 |
| Li8 | 1 | 88.9 ± 0.1 | 3.8 ± 0.2 | -0.09 |
| Li9 | 1 | 89.4 ± 0.1 | 2.1 ± 0.1 | +0.14 |
| Li10 | 1 | 89.5 ± 0.1 | 0.6 ± 0.6 | +0.31 |
| Li11 | 1 | 89.4 ± 0.1 | 2.4 ± 0.1 | -0.24 |
| Li12 | 1 | 89.4 ± 0.1 | 1.9 ± 0.6 | -0.52 |
| Li13 | 1 | 89.5 ± 0.1 | 2.0 ± 0.2 | -0.22 |
| Li14 | 1 | 89.3 ± 0.1 | 3.4 ± 0.2 | +0.09 |
| Li15 | 1 | 89.2 ± 0.1 | 2.8 ± 0.3 | +0.52 |
| Li16 | 1 | 89.1 ± 0.1 | 4.9 ± 0.5 | -0.19 |
| Li17 | 1 | 89.3 ± 0.2 | 4.1 ± 0.6 | -0.17 |
| Li18 | 1 | 89.4 ± 0.1 | 2.5 ± <0.1 | +0.46 |
| Li19 | 1 | 89.3 ± <0.1 | 4.1 ± 0.1 | -0.25 |
| Na1 | 1 | 548.8 ± 1.3 | 6.0 ± 2.0 | -0.40 |
| Na2 | 1 | 550.1 ± 0.9 | 23.0 ± 0.7 | +0.77 |
| Na3 | 1 | 558.3 ± 1.3 | 8.9 ± 3.8 | -0.56 |
| Na4 | 1 | 552.6 ± 0.8 | 29.8 ± 0.5 | +0.76 |
| Na5 | 1 | 554.4 ± 1.4 | 13.1 ± 0.9 | +0.67 |
| Cl1 | 1 | 985.7 ± 71.4 | 66.3 ± 59.8 | -0.14 |
| Cl2 | 1 | 971.4 ± 27.7 | 93.7 ± 61.4 | +0.57 |
| Cl3 | 1 | 951.1 ± 26.0 | 34.7 ± 62.0 | +0.90 |
| Cl4 | 1 | 943.8 ± 33.8 | 43.7 ± 67.4 | -0.05 |
| Cl5 | 1 | 893.6 ± 23.2 | 109.9 ± 23.9 | -0.05 |
| Cl6 | 1 | 943.4 ± 24.0 | 98.5 ± 65.2 | -0.46 |
| Cl7 | 1 | 927.1 ± 17.2 | 65.3 ± 36.0 | -0.66 |
| Cl8 | 1 | 930.0 ± 22.6 | 26.2 ± 57.7 | -0.91 |
| Cl9 | 1 | 895.0 ± 23.7 | 30.3 ± 100.8 | +0.23 |
| Cl10 | 1 | 942.9 ± 18.6 | 49.1 ± 99.6 | -0.05 |
| Cl11 | 1 | 941.0 ± 8.2 | 61.4 ± 58.2 | -0.31 |
| Cl12 | 1 | 942.6 ± 12.5 | 52.7 ± 75.2 | -0.27 |
| Cl13 | 1 | 953.9 ± 24.2 | 14.2 ± 88.9 | +0.00 |
| Cl14 | 1 | 1003.5 ± 64.8 | 74.5 ± 75.6 | -0.06 |
| Cl15 | 1 | 959.6 ± 22.5 | 12.9 ± 95.1 | +0.19 |
| Cl16 | 1 | 891.5 ± 18.1 | 89.2 ± 51.0 | -0.14 |
| Cl17 | 1 | 961.4 ± 14.9 | 23.2 ± 72.8 | +0.53 |
| Cl18 | 1 | 960.8 ± 21.0 | 18.6 ± 95.5 | +0.14 |
| Cl19 | 1 | 962.2 ± 3.7 | 18.7 ± 84.2 | +0.55 |
| Cl20 | 1 | 971.3 ± 38.8 | 27.6 ± 106.5 | +0.46 |
| Cl21 | 1 | 966.5 ± 20.0 | 21.4 ± 80.0 | +0.82 |
| Cl22 | 1 | 965.2 ± 15.1 | 19.4 ± 105.9 | +0.75 |
| Cl23 | 1 | 954.4 ± 24.9 | 34.0 ± 60.7 | +0.49 |
| Cl24 | 1 | 935.7 ± 38.9 | 56.0 ± 105.9 | -0.35 |
| Cl25 | 1 | 908.8 ± 20.3 | 45.8 ± 43.6 | +0.69 |
| Cl26 | 1 | 960.6 ± 36.0 | 17.4 ± 123.4 | +0.44 |
| Cl27 | 1 | 940.9 ± 46.4 | 54.7 ± 98.7 | +0.15 |
| Cl28 | 1 | 951.1 ± 13.2 | 19.3 ± 81.2 | +0.14 |
| Cl29 | 1 | 984.0 ± 12.9 | 70.3 ± 3.6 | -0.14 |
| Cl30 | 1 | 943.4 ± 41.5 | 27.4 ± 105.4 | -0.33 |
| Cl31 | 1 | 961.9 ± 19.2 | 78.5 ± 1.6 | -0.46 |
| Cl32 | 1 | 956.1 ± 18.4 | 17.8 ± 80.0 | +0.51 |
| K1 | 1 | 1154.2 ± 10.8 | 32.7 ± 19.0 | +0.84 |
| K2 | 1 | 1163.5 ± 10.6 | 30.1 ± 10.8 | +0.43 |
| Cu1 | 1 | 807.2 ± 26.4 | 1004.1 ± 42.5 | +0.14 |
| Cu2 | 1 | 621.6 ± 52.0 | 868.8 ± 100.1 | +0.59 |
| Cu3 | 1 | 769.1 ± 20.5 | 1156.5 ± 45.2 | +0.54 |
| Cu4 | 1 | 780.0 ± 55.9 | 656.5 ± 76.4 | +0.75 |
| Ag1 | 1 | 3360.8 ± 24.5 | 342.4 ± 28.8 | -0.14 |
| Ag2 | 1 | 3350.2 ± 5.5 | 544.8 ± 24.8 | +0.40 |

### LiCl, a competing phase

Within 0.02 Å its space group is Fm-3m, and its cell of 2 atoms has these vectors in Å, which fix x, y and z: a₁ = (0.0000, 2.5422, 2.5422); a₂ = (2.5422, 0.0000, 2.5422); a₃ = (2.5422, 2.5422, 0.0000). Each atom's number in VASP's tables for this cell (a supercell has its own), its site and its fractional coordinates are:

```
  1 Li1   0.50000 0.50000 0.50000
  2 Cl1   0.00000 0.00000 0.00000
```

| Site | Atoms in the cell | Neighbours (within 1.2 times either atom's nearest, as they are or scaled by covalent radii, with no atom but hydrogen between; a cation among anions lists only those) |
| --- | --- | --- |
| Li1 | 1 | 6 Cl at 2.54 Å |
| Cl1 | 1 | 6 Li at 2.54 Å |

The main mesh makes the crystal repeat after at least 25.4 Å, with 500 k-points. On it r²SCAN-L's least direct gap is 7.40 eV. VASP's susceptibility, in 10⁻⁶ cm³ per mole of cells, and its tensors, in ppm, are:

```
Approximate magnetic susceptibility, vGv (10^-6 cm^3/mole)
     1        -22.083061          0.000000          0.000000
     2          0.000000        -22.083061         -0.000000
     3          0.000000          0.000000        -22.083061

CSA tensor (J. Mason, Solid State Nucl. Magn. Reson. 2, 285 (1993))
  for chemical shielding  (including the isotropic core contribution)
  BDIR labels direction of applied magnetic field (i.e. B0)
  For BDIR==1, B0 along x-axis, etc.
  Induced field listed along cartesian directions for each BDIR
 ------------------------------------------------------------------------------------------
                 EXCLUDING G=0 CONTRIBUTION              INCLUDING G=0 CONTRIBUTION
 ------------------------------------------------------------------------------------------
  ion  BDIR            X           Y           Z                X           Y           Z
          (   iso_shield        span        skew ) (   iso_shield        span        skew )
 ------------------------------------------------------------------------------------------
    1     1      81.0833     -0.0000     -0.0000          92.1184     -0.0000     -0.0000
          2      -0.0000     81.0833     -0.0000          -0.0000     92.1184     -0.0000
          3      -0.0000      0.0000     81.0833          -0.0000     -0.0000     92.1184
          (      81.0833      0.0000      0.0000 ) (      92.1184      0.0000      0.0000 )
    2     1     942.4493      0.0000      0.0000         953.4844     -0.0000      0.0000
          2       0.0000    942.4493      0.0000           0.0000    953.4844      0.0000
          3       0.0000     -0.0000    942.4493          -0.0000     -0.0000    953.4844
          (     942.4493      0.0000      0.0000 ) (     953.4844      0.0000      0.0000 )
```

The susceptibility's mean is -22.1. For a cell of 32.9 Å³ that is -1.116×10⁻⁶ by volume, so the sample's own field adds −(8π/3) × (-1.116) = 9.35 ppm. Atom 1's tensor without that term has the diagonal 81.08, 81.08, 81.08, whose mean is 81.08. With the term, and averaged over like atoms, Li1 has 90.43 ppm. Like atoms differ by at most 0.00 ppm before they are averaged.

| Site | σ₁₁ | σ₂₂ | σ₃₃ | Isotropic |
| --- | --- | --- | --- | --- |
| Li1 | 90.4 | 90.4 | 90.4 | 90.4 |
| Cl1 | 951.8 | 951.8 | 951.8 | 951.8 |

The coarser mesh makes the crystal repeat after at least 20.3 Å, with 256 k-points. On it r²SCAN-L's least direct gap is 7.55 eV. VASP's susceptibility, in 10⁻⁶ cm³ per mole of cells, and its tensors, in ppm, are:

```
Approximate magnetic susceptibility, vGv (10^-6 cm^3/mole)
     1        -22.144924          0.000000         -0.000000
     2         -0.000000        -22.144924         -0.000000
     3         -0.000000          0.000000        -22.144924

CSA tensor (J. Mason, Solid State Nucl. Magn. Reson. 2, 285 (1993))
  for chemical shielding  (including the isotropic core contribution)
  BDIR labels direction of applied magnetic field (i.e. B0)
  For BDIR==1, B0 along x-axis, etc.
  Induced field listed along cartesian directions for each BDIR
 ------------------------------------------------------------------------------------------
                 EXCLUDING G=0 CONTRIBUTION              INCLUDING G=0 CONTRIBUTION
 ------------------------------------------------------------------------------------------
  ion  BDIR            X           Y           Z                X           Y           Z
          (   iso_shield        span        skew ) (   iso_shield        span        skew )
 ------------------------------------------------------------------------------------------
    1     1      81.0833     -0.0000      0.0000          92.1553      0.0000      0.0000
          2       0.0000     81.0833      0.0000           0.0000     92.1553     -0.0000
          3      -0.0000     -0.0000     81.0833          -0.0000      0.0000     92.1553
          (      81.0833      0.0000      0.0000 ) (      92.1553      0.0000      0.0000 )
    2     1     942.3947      0.0000      0.0000         953.4667      0.0000      0.0000
          2      -0.0000    942.3947     -0.0000          -0.0000    953.4667     -0.0000
          3      -0.0000      0.0000    942.3947          -0.0000      0.0000    953.4667
          (     942.3947      0.0000      0.0000 ) (     953.4667      0.0000      0.0000 )
```

The susceptibility's mean is -22.1. For a cell of 32.9 Å³ that is -1.119×10⁻⁶ by volume, so the sample's own field adds −(8π/3) × (-1.119) = 9.38 ppm. Atom 1's tensor without that term has the diagonal 81.08, 81.08, 81.08, whose mean is 81.08. With the term, and averaged over like atoms, Li1 has 90.46 ppm. Like atoms differ by at most 0.00 ppm before they are averaged.

| Site | σ₁₁ | σ₂₂ | σ₃₃ | Isotropic |
| --- | --- | --- | --- | --- |
| Li1 | 90.5 | 90.5 | 90.5 | 90.5 |
| Cl1 | 951.8 | 951.8 | 951.8 | 951.8 |

| Site | Atoms | Isotropic shielding (ppm) | Span (ppm) | Skew |
| --- | --- | --- | --- | --- |
| Li1 | 1 | 90.4 ± <0.1 | 0.0 ± <0.1 | none |
| Cl1 | 1 | 951.8 ± <0.1 | 0.0 ± <0.1 | none |

### NaCl, a competing phase

Within 0.02 Å its space group is Fm-3m, and its cell of 2 atoms has these vectors in Å, which fix x, y and z: a₁ = (0.0000, 2.7758, 2.7758); a₂ = (2.7758, 0.0000, 2.7758); a₃ = (2.7758, 2.7758, 0.0000). Each atom's number in VASP's tables for this cell (a supercell has its own), its site and its fractional coordinates are:

```
  1 Na1   0.50000 0.50000 0.50000
  2 Cl1   0.00000 0.00000 0.00000
```

| Site | Atoms in the cell | Neighbours (within 1.2 times either atom's nearest, as they are or scaled by covalent radii, with no atom but hydrogen between; a cation among anions lists only those) |
| --- | --- | --- |
| Na1 | 1 | 6 Cl at 2.78 Å |
| Cl1 | 1 | 6 Na at 2.78 Å |

The main mesh makes the crystal repeat after at least 27.8 Å, with 500 k-points. On it r²SCAN-L's least direct gap is 6.09 eV. VASP's susceptibility, in 10⁻⁶ cm³ per mole of cells, and its tensors, in ppm, are:

```
Approximate magnetic susceptibility, vGv (10^-6 cm^3/mole)
     1        -24.845278          0.000000          0.000000
     2         -0.000000        -24.845278         -0.000000
     3          0.000000          0.000000        -24.845278

CSA tensor (J. Mason, Solid State Nucl. Magn. Reson. 2, 285 (1993))
  for chemical shielding  (including the isotropic core contribution)
  BDIR labels direction of applied magnetic field (i.e. B0)
  For BDIR==1, B0 along x-axis, etc.
  Induced field listed along cartesian directions for each BDIR
 ------------------------------------------------------------------------------------------
                 EXCLUDING G=0 CONTRIBUTION              INCLUDING G=0 CONTRIBUTION
 ------------------------------------------------------------------------------------------
  ion  BDIR            X           Y           Z                X           Y           Z
          (   iso_shield        span        skew ) (   iso_shield        span        skew )
 ------------------------------------------------------------------------------------------
    1     1     547.8964      0.0000      0.0000         557.2311      0.0000      0.0000
          2       0.0000    547.8964      0.0000          -0.0000    557.2311      0.0000
          3       0.0000     -0.0000    547.8964           0.0000     -0.0000    557.2311
          (     547.8964      0.0000      0.0000 ) (     557.2311      0.0000      0.0000 )
    2     1     983.6165     -0.0000     -0.0000         992.9513     -0.0000     -0.0000
          2      -0.0000    983.6165     -0.0000          -0.0000    992.9513     -0.0000
          3       0.0000      0.0000    983.6165           0.0000      0.0000    992.9513
          (     983.6165      0.0000      0.0000 ) (     992.9513      0.0000      0.0000 )
```

The susceptibility's mean is -24.8. For a cell of 42.8 Å³ that is -0.964×10⁻⁶ by volume, so the sample's own field adds −(8π/3) × (-0.964) = 8.08 ppm. Atom 1's tensor without that term has the diagonal 547.90, 547.90, 547.90, whose mean is 547.90. With the term, and averaged over like atoms, Na1 has 555.98 ppm. Like atoms differ by at most 0.00 ppm before they are averaged.

| Site | σ₁₁ | σ₂₂ | σ₃₃ | Isotropic |
| --- | --- | --- | --- | --- |
| Na1 | 556.0 | 556.0 | 556.0 | 556.0 |
| Cl1 | 991.7 | 991.7 | 991.7 | 991.7 |

The coarser mesh makes the crystal repeat after at least 22.2 Å, with 256 k-points. On it r²SCAN-L's least direct gap is 6.27 eV. VASP's susceptibility, in 10⁻⁶ cm³ per mole of cells, and its tensors, in ppm, are:

```
Approximate magnetic susceptibility, vGv (10^-6 cm^3/mole)
     1        -24.909906          0.000000         -0.000000
     2         -0.000000        -24.909906          0.000000
     3         -0.000000         -0.000000        -24.909906

CSA tensor (J. Mason, Solid State Nucl. Magn. Reson. 2, 285 (1993))
  for chemical shielding  (including the isotropic core contribution)
  BDIR labels direction of applied magnetic field (i.e. B0)
  For BDIR==1, B0 along x-axis, etc.
  Induced field listed along cartesian directions for each BDIR
 ------------------------------------------------------------------------------------------
                 EXCLUDING G=0 CONTRIBUTION              INCLUDING G=0 CONTRIBUTION
 ------------------------------------------------------------------------------------------
  ion  BDIR            X           Y           Z                X           Y           Z
          (   iso_shield        span        skew ) (   iso_shield        span        skew )
 ------------------------------------------------------------------------------------------
    1     1     547.9065     -0.0000     -0.0000         557.2715     -0.0000     -0.0000
          2       0.0000    547.9065     -0.0000           0.0000    557.2715     -0.0000
          3       0.0000      0.0000    547.9065           0.0000     -0.0000    557.2715
          (     547.9065      0.0000      0.0000 ) (     557.2715      0.0000      0.0000 )
    2     1     983.8280     -0.0000      0.0000         993.1930     -0.0000      0.0000
          2      -0.0000    983.8280     -0.0000          -0.0000    993.1930     -0.0000
          3       0.0000     -0.0000    983.8280          -0.0000     -0.0000    993.1930
          (     983.8280      0.0000      0.0000 ) (     993.1930      0.0000      0.0000 )
```

The susceptibility's mean is -24.9. For a cell of 42.8 Å³ that is -0.967×10⁻⁶ by volume, so the sample's own field adds −(8π/3) × (-0.967) = 8.10 ppm. Atom 1's tensor without that term has the diagonal 547.91, 547.91, 547.91, whose mean is 547.91. With the term, and averaged over like atoms, Na1 has 556.01 ppm. Like atoms differ by at most 0.00 ppm before they are averaged.

| Site | σ₁₁ | σ₂₂ | σ₃₃ | Isotropic |
| --- | --- | --- | --- | --- |
| Na1 | 556.0 | 556.0 | 556.0 | 556.0 |
| Cl1 | 991.9 | 991.9 | 991.9 | 991.9 |

| Site | Atoms | Isotropic shielding (ppm) | Span (ppm) | Skew |
| --- | --- | --- | --- | --- |
| Na1 | 1 | 556.0 ± <0.1 | 0.0 ± <0.1 | none |
| Cl1 | 1 | 991.7 ± 0.2 | 0.0 ± <0.1 | none |

### K2CuCl3, a competing phase

Within 0.02 Å its space group is Pnma, and its cell of 24 atoms has these vectors in Å, which fix x, y and z: a₁ = (0.0000, -4.0644, 0.0000); a₂ = (-11.8577, 0.0000, 0.0000); a₃ = (0.0000, 0.0000, -12.4078). Each atom's number in VASP's tables for this cell (a supercell has its own), its site and its fractional coordinates are:

```
  1 Cl1   0.25000 0.77686 0.78933
  2 Cl1   0.25000 0.27686 0.71067
  3 Cl1   0.75000 0.72314 0.28933
  4 Cl1   0.75000 0.22314 0.21067
  5 Cl2   0.25000 0.44062 0.36060
  6 Cl2   0.75000 0.55938 0.63940
  7 Cl3   0.25000 0.13393 0.44831
  8 Cl3   0.75000 0.36607 0.94831
  9 Cl3   0.75000 0.86607 0.55169
 10 Cl2   0.25000 0.94062 0.13940
 11 Cl3   0.25000 0.63393 0.05169
 12 Cl2   0.75000 0.05938 0.86060
 13 K1    0.75000 0.32536 0.51919
 14 K2    0.25000 0.51321 0.82506
 15 K1    0.75000 0.82536 0.98081
 16 K2    0.75000 0.48679 0.17494
 17 K1    0.25000 0.17464 0.01919
 18 K2    0.25000 0.01321 0.67494
 19 K1    0.25000 0.67464 0.48081
 20 K2    0.75000 0.98679 0.32506
 21 Cu1   0.75000 0.24480 0.80248
 22 Cu1   0.25000 0.25520 0.30248
 23 Cu1   0.25000 0.75520 0.19752
 24 Cu1   0.75000 0.74480 0.69752
```

| Site | Atoms in the cell | Neighbours (within 1.2 times either atom's nearest, as they are or scaled by covalent radii, with no atom but hydrogen between; a cation among anions lists only those) |
| --- | --- | --- |
| Cl1 | 4 | 2 Cu at 2.36 Å; 4 K at 3.14–3.18 Å |
| Cl2 | 4 | 1 Cu at 2.31 Å; 5 K at 3.12–3.15 Å |
| Cl3 | 4 | 1 Cu at 2.31 Å; 5 K at 3.08–3.17 Å |
| K1 | 4 | 7 Cl at 3.14–3.18 Å |
| K2 | 4 | 7 Cl at 3.08–3.16 Å |
| Cu1 | 4 | 4 Cl at 2.31–2.36 Å |

The main mesh makes the crystal repeat after at least 23.7 Å, with 28 k-points. On it r²SCAN-L's least direct gap is 2.80 eV. VASP's susceptibility, in 10⁻⁶ cm³ per mole of cells, and its tensors, in ppm, are:

```
Approximate magnetic susceptibility, vGv (10^-6 cm^3/mole)
     1       -347.683243          0.000000          0.000000
     2          0.000000       -349.533853          0.000000
     3          0.000000          0.000000       -356.030841

CSA tensor (J. Mason, Solid State Nucl. Magn. Reson. 2, 285 (1993))
  for chemical shielding  (including the isotropic core contribution)
  BDIR labels direction of applied magnetic field (i.e. B0)
  For BDIR==1, B0 along x-axis, etc.
  Induced field listed along cartesian directions for each BDIR
 ------------------------------------------------------------------------------------------
                 EXCLUDING G=0 CONTRIBUTION              INCLUDING G=0 CONTRIBUTION
 ------------------------------------------------------------------------------------------
  ion  BDIR            X           Y           Z                X           Y           Z
          (   iso_shield        span        skew ) (   iso_shield        span        skew )
 ------------------------------------------------------------------------------------------
    1     1    1015.8279      0.0000      3.4022        1025.4297      0.0000      3.4022
          2      -0.0000    946.4873      0.0000          -0.0000    956.1792      0.0000
          3       3.5706      0.0000   1007.0226           3.5706      0.0000   1016.7429
          (     989.7793     70.5538     -0.6816 ) (     999.4506     70.4767     -0.6839 )
    2     1    1015.8279     -0.0000     -3.4022        1025.4297     -0.0000     -3.4022
          2       0.0000    946.4873     -0.0000           0.0000    956.1792     -0.0000
          3      -3.5706      0.0000   1007.0226          -3.5706      0.0000   1016.7429
          (     989.7793     70.5538     -0.6816 ) (     999.4506     70.4767     -0.6839 )
    3     1    1015.8279     -0.0000     -3.4022        1025.4297     -0.0000     -3.4022
          2       0.0000    946.4873     -0.0000           0.0000    956.1792     -0.0000
          3      -3.5706      0.0000   1007.0226          -3.5706      0.0000   1016.7429
          (     989.7793     70.5538     -0.6816 ) (     999.4506     70.4767     -0.6839 )
    4     1    1015.8279      0.0000      3.4022        1025.4297      0.0000      3.4022
          2       0.0000    946.4873      0.0000           0.0000    956.1792      0.0000
          3       3.5706      0.0000   1007.0226           3.5706      0.0000   1016.7429
          (     989.7793     70.5538     -0.6816 ) (     999.4506     70.4767     -0.6839 )
    5     1     909.7779     -0.0000     -3.3558         919.3798     -0.0000     -3.3558
          2      -0.0000    980.2825      0.0000          -0.0000    989.9744      0.0000
          3     -10.2815      0.0000    971.3174         -10.2815      0.0000    981.0377
          (     953.7926     71.2511     -0.7693 ) (     963.4640     71.3397     -0.7703 )
    6     1     909.7779      0.0000     -3.3558         919.3798      0.0000     -3.3558
          2       0.0000    980.2825      0.0000           0.0000    989.9744      0.0000
          3     -10.2815      0.0000    971.3174         -10.2815      0.0000    981.0377
          (     953.7926     71.2511     -0.7693 ) (     963.4640     71.3397     -0.7703 )
    7     1     926.6443      0.0000     28.0898         936.2462      0.0000     28.0898
          2       0.0000    966.8948     -0.0000           0.0000    976.5866     -0.0000
          3      34.9669      0.0000    934.2186          34.9669      0.0000    943.9389
          (     942.5859     68.2183     -0.8620 ) (     952.2572     68.2562     -0.8613 )
    8     1     926.6443      0.0000    -28.0898         936.2462      0.0000    -28.0898
          2       0.0000    966.8948     -0.0000           0.0000    976.5866     -0.0000
          3     -34.9669      0.0000    934.2186         -34.9669      0.0000    943.9389
          (     942.5859     68.2183     -0.8620 ) (     952.2572     68.2562     -0.8613 )
    9     1     926.6443     -0.0000     28.0898         936.2462     -0.0000     28.0898
          2      -0.0000    966.8948     -0.0000          -0.0000    976.5866     -0.0000
          3      34.9669      0.0000    934.2186          34.9669      0.0000    943.9389
          (     942.5859     68.2183     -0.8620 ) (     952.2572     68.2562     -0.8613 )
   10     1     909.7779      0.0000      3.3558         919.3798      0.0000      3.3558
          2      -0.0000    980.2825      0.0000          -0.0000    989.9744      0.0000
          3      10.2815     -0.0000    971.3174          10.2815     -0.0000    981.0377
          (     953.7926     71.2511     -0.7693 ) (     963.4640     71.3397     -0.7703 )
   11     1     926.6443      0.0000    -28.0898         936.2462      0.0000    -28.0898
          2      -0.0000    966.8948     -0.0000          -0.0000    976.5866     -0.0000
          3     -34.9669      0.0000    934.2186         -34.9669      0.0000    943.9389
          (     942.5859     68.2183     -0.8620 ) (     952.2572     68.2562     -0.8613 )
   12     1     909.7779     -0.0000      3.3558         919.3798     -0.0000      3.3558
          2      -0.0000    980.2825      0.0000          -0.0000    989.9744      0.0000
          3      10.2815     -0.0000    971.3174          10.2815     -0.0000    981.0377
          (     953.7926     71.2511     -0.7693 ) (     963.4640     71.3397     -0.7703 )
   13     1    1179.1741     -0.0000      3.3964        1188.7759     -0.0000      3.3964
          2      -0.0000   1192.4481      0.0000          -0.0000   1202.1399      0.0000
          3       2.0576      0.0000   1186.4510           2.0576      0.0000   1196.1713
          (    1186.0244     14.1825     -0.2824 ) (    1195.6957     14.2608     -0.2887 )
   14     1    1171.1841      0.0000    -13.7050        1180.7860      0.0000    -13.7050
          2      -0.0000   1176.6108     -0.0000          -0.0000   1186.3027     -0.0000
          3     -20.9196     -0.0000   1183.3731         -20.9196     -0.0000   1193.0934
          (    1177.0560     36.7074      0.0364 ) (    1186.7274     36.7469      0.0347 )
   15     1    1179.1741      0.0000     -3.3964        1188.7759      0.0000     -3.3964
          2       0.0000   1192.4481     -0.0000           0.0000   1202.1399     -0.0000
          3      -2.0576      0.0000   1186.4510          -2.0576      0.0000   1196.1713
          (    1186.0244     14.1825     -0.2824 ) (    1195.6957     14.2608     -0.2887 )
   16     1    1171.1841     -0.0000    -13.7050        1180.7860     -0.0000    -13.7050
          2      -0.0000   1176.6108     -0.0000          -0.0000   1186.3027     -0.0000
          3     -20.9196      0.0000   1183.3731         -20.9196      0.0000   1193.0934
          (    1177.0560     36.7074      0.0364 ) (    1186.7274     36.7469      0.0347 )
   17     1    1179.1741      0.0000     -3.3964        1188.7759      0.0000     -3.3964
          2       0.0000   1192.4481     -0.0000           0.0000   1202.1399     -0.0000
          3      -2.0576      0.0000   1186.4510          -2.0576      0.0000   1196.1713
          (    1186.0244     14.1825     -0.2824 ) (    1195.6957     14.2608     -0.2887 )
   18     1    1171.1841     -0.0000     13.7050        1180.7860     -0.0000     13.7050
          2      -0.0000   1176.6108      0.0000          -0.0000   1186.3027      0.0000
          3      20.9196      0.0000   1183.3731          20.9196      0.0000   1193.0934
          (    1177.0560     36.7074      0.0364 ) (    1186.7274     36.7469      0.0347 )
   19     1    1179.1741     -0.0000      3.3964        1188.7759     -0.0000      3.3964
          2      -0.0000   1192.4481      0.0000          -0.0000   1202.1399      0.0000
          3       2.0576      0.0000   1186.4510           2.0576      0.0000   1196.1713
          (    1186.0244     14.1825     -0.2824 ) (    1195.6957     14.2608     -0.2887 )
   20     1    1171.1841     -0.0000     13.7050        1180.7860     -0.0000     13.7050
          2      -0.0000   1176.6108      0.0000          -0.0000   1186.3027      0.0000
          3      20.9196     -0.0000   1183.3731          20.9196     -0.0000   1193.0934
          (    1177.0560     36.7074      0.0364 ) (    1186.7274     36.7469      0.0347 )
   21     1     454.3357      0.0000    -12.4115         463.9376      0.0000    -12.4115
          2      -0.0000    580.9482      0.0000          -0.0000    590.6400      0.0000
          3     -11.5905     -0.0000    534.8673         -11.5905     -0.0000    544.5876
          (     523.3837    128.3628     -0.3093 ) (     533.0551    128.4504     -0.3102 )
   22     1     454.3357      0.0000     12.4115         463.9376      0.0000     12.4115
          2      -0.0000    580.9482      0.0000          -0.0000    590.6400      0.0000
          3      11.5905      0.0000    534.8673          11.5905      0.0000    544.5876
          (     523.3837    128.3628     -0.3093 ) (     533.0551    128.4504     -0.3102 )
   23     1     454.3357      0.0000    -12.4115         463.9376      0.0000    -12.4115
          2      -0.0000    580.9482      0.0000          -0.0000    590.6400      0.0000
          3     -11.5905     -0.0000    534.8673         -11.5905     -0.0000    544.5876
          (     523.3837    128.3628     -0.3093 ) (     533.0551    128.4504     -0.3102 )
   24     1     454.3357      0.0000     12.4115         463.9376      0.0000     12.4115
          2       0.0000    580.9482     -0.0000           0.0000    590.6400     -0.0000
          3      11.5905      0.0000    534.8673          11.5905      0.0000    544.5876
          (     523.3837    128.3628     -0.3093 ) (     533.0551    128.4504     -0.3102 )
```

The susceptibility's mean is -351.1. For a cell of 598.0 Å³ that is -0.975×10⁻⁶ by volume, so the sample's own field adds −(8π/3) × (-0.975) = 8.17 ppm. Atom 1's tensor without that term has the diagonal 1015.83, 946.49, 1007.02, whose mean is 989.78. With the term, and averaged over like atoms, Cl1 has 997.95 ppm. Like atoms differ by at most 0.00 ppm before they are averaged.

| Site | σ₁₁ | σ₂₂ | σ₃₃ | Isotropic |
| --- | --- | --- | --- | --- |
| Cl1 | 954.6 | 1014.1 | 1025.2 | 997.9 |
| Cl2 | 917.1 | 980.3 | 988.4 | 962.0 |
| Cl3 | 906.9 | 970.4 | 975.0 | 950.8 |
| K1 | 1186.4 | 1195.6 | 1200.6 | 1194.2 |
| K2 | 1167.1 | 1184.7 | 1203.9 | 1185.2 |
| Cu1 | 460.7 | 544.9 | 589.1 | 531.6 |

The coarser mesh makes the crystal repeat after at least 20.3 Å, with 20 k-points. On it r²SCAN-L's least direct gap is 2.92 eV. VASP's susceptibility, in 10⁻⁶ cm³ per mole of cells, and its tensors, in ppm, are:

```
Approximate magnetic susceptibility, vGv (10^-6 cm^3/mole)
     1       -362.355214         -0.000000          0.000000
     2          0.000000       -361.419937          0.000000
     3          0.000000          0.000000       -363.287653

CSA tensor (J. Mason, Solid State Nucl. Magn. Reson. 2, 285 (1993))
  for chemical shielding  (including the isotropic core contribution)
  BDIR labels direction of applied magnetic field (i.e. B0)
  For BDIR==1, B0 along x-axis, etc.
  Induced field listed along cartesian directions for each BDIR
 ------------------------------------------------------------------------------------------
                 EXCLUDING G=0 CONTRIBUTION              INCLUDING G=0 CONTRIBUTION
 ------------------------------------------------------------------------------------------
  ion  BDIR            X           Y           Z                X           Y           Z
          (   iso_shield        span        skew ) (   iso_shield        span        skew )
 ------------------------------------------------------------------------------------------
    1     1    1018.3879      0.0000      3.3128        1028.0127      0.0000      3.3128
          2       0.0000    946.6108      0.0000           0.0000    956.2910      0.0000
          3       3.1067      0.0000   1009.7686           3.1067      0.0000   1019.4489
          (     991.5891     72.8410     -0.7049 ) (    1001.2509     72.7912     -0.7059 )
    2     1    1018.3879      0.0000     -3.3128        1028.0127      0.0000     -3.3128
          2      -0.0000    946.6108     -0.0000          -0.0000    956.2910     -0.0000
          3      -3.1067      0.0000   1009.7686          -3.1067      0.0000   1019.4489
          (     991.5891     72.8410     -0.7049 ) (    1001.2509     72.7912     -0.7059 )
    3     1    1018.3879      0.0000     -3.3128        1028.0127      0.0000     -3.3128
          2      -0.0000    946.6108     -0.0000          -0.0000    956.2910     -0.0000
          3      -3.1067      0.0000   1009.7686          -3.1067      0.0000   1019.4489
          (     991.5891     72.8410     -0.7049 ) (    1001.2509     72.7912     -0.7059 )
    4     1    1018.3879     -0.0000      3.3128        1028.0127     -0.0000      3.3128
          2       0.0000    946.6108      0.0000           0.0000    956.2910      0.0000
          3       3.1067      0.0000   1009.7686           3.1067      0.0000   1019.4489
          (     991.5891     72.8410     -0.7049 ) (    1001.2509     72.7912     -0.7059 )
    5     1     912.3852     -0.0000     -3.8799         922.0100     -0.0000     -3.8799
          2       0.0000    980.2749      0.0000           0.0000    989.9551      0.0000
          3     -12.0244     -0.0000    973.8705         -12.0244     -0.0000    983.5509
          (     955.5102     68.9015     -0.8435 ) (     965.1720     68.9560     -0.8436 )
    6     1     912.3852      0.0000     -3.8799         922.0100      0.0000     -3.8799
          2       0.0000    980.2749      0.0000           0.0000    989.9551      0.0000
          3     -12.0244     -0.0000    973.8705         -12.0244     -0.0000    983.5509
          (     955.5102     68.9015     -0.8435 ) (     965.1720     68.9560     -0.8436 )
    7     1     930.1056      0.0000     28.2224         939.7304      0.0000     28.2224
          2      -0.0000    967.0208     -0.0000          -0.0000    976.7010     -0.0000
          3      35.8720      0.0000    934.8086          35.8720      0.0000    944.4890
          (     943.9783     66.6971     -0.9271 ) (     953.6401     66.7267     -0.9264 )
    8     1     930.1056     -0.0000    -28.2224         939.7304     -0.0000    -28.2224
          2      -0.0000    967.0208     -0.0000          -0.0000    976.7010     -0.0000
          3     -35.8720     -0.0000    934.8086         -35.8720     -0.0000    944.4890
          (     943.9783     66.6971     -0.9271 ) (     953.6401     66.7267     -0.9264 )
    9     1     930.1056     -0.0000     28.2224         939.7304     -0.0000     28.2224
          2      -0.0000    967.0208     -0.0000          -0.0000    976.7010     -0.0000
          3      35.8720      0.0000    934.8086          35.8720      0.0000    944.4890
          (     943.9783     66.6971     -0.9271 ) (     953.6401     66.7267     -0.9264 )
   10     1     912.3852     -0.0000      3.8799         922.0100     -0.0000      3.8799
          2      -0.0000    980.2749      0.0000          -0.0000    989.9551      0.0000
          3      12.0244      0.0000    973.8705          12.0244      0.0000    983.5509
          (     955.5102     68.9015     -0.8435 ) (     965.1720     68.9560     -0.8436 )
   11     1     930.1056     -0.0000    -28.2224         939.7304     -0.0000    -28.2224
          2       0.0000    967.0208     -0.0000           0.0000    976.7010     -0.0000
          3     -35.8720     -0.0000    934.8086         -35.8720     -0.0000    944.4890
          (     943.9783     66.6971     -0.9271 ) (     953.6401     66.7267     -0.9264 )
   12     1     912.3852      0.0000      3.8799         922.0100      0.0000      3.8799
          2       0.0000    980.2749      0.0000           0.0000    989.9551      0.0000
          3      12.0244      0.0000    973.8705          12.0244      0.0000    983.5509
          (     955.5102     68.9015     -0.8435 ) (     965.1720     68.9560     -0.8436 )
   13     1    1180.2781      0.0000      3.7338        1189.9028      0.0000      3.7338
          2      -0.0000   1192.3368      0.0000          -0.0000   1202.0169      0.0000
          3       2.3545      0.0000   1186.6761           2.3545      0.0000   1196.3565
          (    1186.4303     13.2756     -0.3305 ) (    1196.0921     13.3234     -0.3318 )
   14     1    1171.2629      0.0000    -13.6706        1180.8876      0.0000    -13.6706
          2       0.0000   1176.4707      0.0000           0.0000   1186.1509      0.0000
          3     -20.8901      0.0000   1183.3612         -20.8901      0.0000   1193.0416
          (    1177.0316     36.6171      0.0460 ) (    1186.6934     36.6355      0.0444 )
   15     1    1180.2781      0.0000     -3.7338        1189.9028      0.0000     -3.7338
          2      -0.0000   1192.3368      0.0000          -0.0000   1202.0169      0.0000
          3      -2.3545      0.0000   1186.6761          -2.3545      0.0000   1196.3565
          (    1186.4303     13.2756     -0.3305 ) (    1196.0921     13.3234     -0.3318 )
   16     1    1171.2629      0.0000    -13.6706        1180.8876      0.0000    -13.6706
          2       0.0000   1176.4707      0.0000           0.0000   1186.1509      0.0000
          3     -20.8901     -0.0000   1183.3612         -20.8901     -0.0000   1193.0416
          (    1177.0316     36.6171      0.0460 ) (    1186.6934     36.6355      0.0444 )
   17     1    1180.2781      0.0000     -3.7338        1189.9028      0.0000     -3.7338
          2      -0.0000   1192.3368      0.0000          -0.0000   1202.0169      0.0000
          3      -2.3545      0.0000   1186.6761          -2.3545      0.0000   1196.3565
          (    1186.4303     13.2756     -0.3305 ) (    1196.0921     13.3234     -0.3318 )
   18     1    1171.2629      0.0000     13.6706        1180.8876      0.0000     13.6706
          2       0.0000   1176.4707      0.0000           0.0000   1186.1509      0.0000
          3      20.8901     -0.0000   1183.3612          20.8901     -0.0000   1193.0416
          (    1177.0316     36.6171      0.0460 ) (    1186.6934     36.6355      0.0444 )
   19     1    1180.2781      0.0000      3.7338        1189.9028      0.0000      3.7338
          2       0.0000   1192.3368      0.0000           0.0000   1202.0169      0.0000
          3       2.3545      0.0000   1186.6761           2.3545      0.0000   1196.3565
          (    1186.4303     13.2756     -0.3305 ) (    1196.0921     13.3234     -0.3318 )
   20     1    1171.2629      0.0000     13.6706        1180.8876      0.0000     13.6706
          2       0.0000   1176.4707      0.0000           0.0000   1186.1509      0.0000
          3      20.8901     -0.0000   1183.3612          20.8901     -0.0000   1193.0416
          (    1177.0316     36.6171      0.0460 ) (    1186.6934     36.6355      0.0444 )
   21     1     471.9069      0.0000     -8.6617         481.5317      0.0000     -8.6617
          2       0.0000    581.5725      0.0000           0.0000    591.2526      0.0000
          3      -8.1803      0.0000    538.9962          -8.1803      0.0000    548.6765
          (     530.8252    110.7064     -0.2496 ) (     540.4869    110.7610     -0.2500 )
   22     1     471.9069      0.0000      8.6617         481.5317      0.0000      8.6617
          2       0.0000    581.5725      0.0000           0.0000    591.2526      0.0000
          3       8.1803     -0.0000    538.9962           8.1803     -0.0000    548.6765
          (     530.8252    110.7064     -0.2496 ) (     540.4869    110.7610     -0.2500 )
   23     1     471.9069      0.0000     -8.6617         481.5317      0.0000     -8.6617
          2      -0.0000    581.5725      0.0000          -0.0000    591.2526      0.0000
          3      -8.1803      0.0000    538.9962          -8.1803      0.0000    548.6765
          (     530.8252    110.7064     -0.2496 ) (     540.4869    110.7610     -0.2500 )
   24     1     471.9069     -0.0000      8.6617         481.5317     -0.0000      8.6617
          2       0.0000    581.5725      0.0000           0.0000    591.2526      0.0000
          3       8.1803     -0.0000    538.9962           8.1803     -0.0000    548.6765
          (     530.8252    110.7064     -0.2496 ) (     540.4869    110.7610     -0.2500 )
```

The susceptibility's mean is -362.4. For a cell of 598.0 Å³ that is -1.006×10⁻⁶ by volume, so the sample's own field adds −(8π/3) × (-1.006) = 8.43 ppm. Atom 1's tensor without that term has the diagonal 1018.39, 946.61, 1009.77, whose mean is 991.59. With the term, and averaged over like atoms, Cl1 has 1000.02 ppm. Like atoms differ by at most 0.00 ppm before they are averaged.

| Site | σ₁₁ | σ₂₂ | σ₃₃ | Isotropic |
| --- | --- | --- | --- | --- |
| Cl1 | 955.0 | 1017.2 | 1027.9 | 1000.0 |
| Cl2 | 919.8 | 983.3 | 988.7 | 963.9 |
| Cl3 | 908.8 | 973.0 | 975.4 | 952.4 |
| K1 | 1187.5 | 1196.3 | 1200.7 | 1194.9 |
| K2 | 1167.4 | 1184.9 | 1204.1 | 1185.5 |
| Cu1 | 479.3 | 548.5 | 590.0 | 539.3 |

| Site | Atoms | Isotropic shielding (ppm) | Span (ppm) | Skew |
| --- | --- | --- | --- | --- |
| Cl1 | 4 | 997.9 ± 2.1 | 70.5 ± 2.3 | -0.69 |
| Cl2 | 4 | 962.0 ± 2.0 | 71.3 ± 2.4 | -0.77 |
| Cl3 | 4 | 950.8 ± 1.7 | 68.2 ± 1.5 | -0.86 |
| K1 | 4 | 1194.2 ± 0.7 | 14.2 ± 1.0 | -0.30 |
| K2 | 4 | 1185.2 ± 0.2 | 36.8 ± 0.1 | +0.04 |
| Cu1 | 4 | 531.6 ± 7.7 | 128.4 ± 17.7 | -0.31 |

### CuCl, a competing phase

It has no shieldings, since its least direct gap is under 1 eV, where the response converges too slowly with the k-mesh to be trusted.

### AgCl, a competing phase

Within 0.02 Å its space group is Fm-3m, and its cell of 2 atoms has these vectors in Å, which fix x, y and z: a₁ = (0.0000, 2.7515, 2.7515); a₂ = (2.7515, 0.0000, 2.7515); a₃ = (2.7515, 2.7515, 0.0000). Each atom's number in VASP's tables for this cell (a supercell has its own), its site and its fractional coordinates are:

```
  1 Cl1   0.00000 0.00000 0.00000
  2 Ag1   0.50000 0.50000 0.50000
```

| Site | Atoms in the cell | Neighbours (within 1.2 times either atom's nearest, as they are or scaled by covalent radii, with no atom but hydrogen between; a cation among anions lists only those) |
| --- | --- | --- |
| Cl1 | 1 | 6 Ag at 2.75 Å |
| Ag1 | 1 | 6 Cl at 2.75 Å |

The main mesh makes the crystal repeat after at least 33 Å, with 864 k-points. On it r²SCAN-L's least direct gap is 3.44 eV. VASP's susceptibility, in 10⁻⁶ cm³ per mole of cells, and its tensors, in ppm, are:

```
Approximate magnetic susceptibility, vGv (10^-6 cm^3/mole)
     1        -27.387821         -0.000000          0.000000
     2          0.000000        -27.387821         -0.000000
     3          0.000000          0.000000        -27.387821

CSA tensor (J. Mason, Solid State Nucl. Magn. Reson. 2, 285 (1993))
  for chemical shielding  (including the isotropic core contribution)
  BDIR labels direction of applied magnetic field (i.e. B0)
  For BDIR==1, B0 along x-axis, etc.
  Induced field listed along cartesian directions for each BDIR
 ------------------------------------------------------------------------------------------
                 EXCLUDING G=0 CONTRIBUTION              INCLUDING G=0 CONTRIBUTION
 ------------------------------------------------------------------------------------------
  ion  BDIR            X           Y           Z                X           Y           Z
          (   iso_shield        span        skew ) (   iso_shield        span        skew )
 ------------------------------------------------------------------------------------------
    1     1     919.9201      0.0000      0.0000         932.4583      0.0000      0.0000
          2       0.0000    919.9201     -0.0000           0.0000    932.4583     -0.0000
          3       0.0000      0.0000    919.9201           0.0000      0.0000    932.4583
          (     919.9201      0.0000      0.0000 ) (     932.4583      0.0000      0.0000 )
    2     1    3452.9261     -0.0000      0.0000        3465.4643     -0.0000      0.0000
          2      -0.0000   3452.9261      0.0000          -0.0000   3465.4643      0.0000
          3      -0.0000     -0.0000   3452.9261          -0.0000     -0.0000   3465.4643
          (    3452.9261      0.0000      0.0000 ) (    3465.4643      0.0000      0.0000 )
```

The susceptibility's mean is -27.4. For a cell of 41.7 Å³ that is -1.092×10⁻⁶ by volume, so the sample's own field adds −(8π/3) × (-1.092) = 9.14 ppm. Atom 1's tensor without that term has the diagonal 919.92, 919.92, 919.92, whose mean is 919.92. With the term, and averaged over like atoms, Cl1 has 929.06 ppm. Like atoms differ by at most 0.00 ppm before they are averaged.

| Site | σ₁₁ | σ₂₂ | σ₃₃ | Isotropic |
| --- | --- | --- | --- | --- |
| Cl1 | 929.1 | 929.1 | 929.1 | 929.1 |
| Ag1 | 3462.1 | 3462.1 | 3462.1 | 3462.1 |

The coarser mesh makes the crystal repeat after at least 22 Å, with 256 k-points. On it r²SCAN-L's least direct gap is 3.53 eV. VASP's susceptibility, in 10⁻⁶ cm³ per mole of cells, and its tensors, in ppm, are:

```
Approximate magnetic susceptibility, vGv (10^-6 cm^3/mole)
     1        -27.735935         -0.000000          0.000000
     2         -0.000000        -27.735935         -0.000000
     3         -0.000000         -0.000000        -27.735935

CSA tensor (J. Mason, Solid State Nucl. Magn. Reson. 2, 285 (1993))
  for chemical shielding  (including the isotropic core contribution)
  BDIR labels direction of applied magnetic field (i.e. B0)
  For BDIR==1, B0 along x-axis, etc.
  Induced field listed along cartesian directions for each BDIR
 ------------------------------------------------------------------------------------------
                 EXCLUDING G=0 CONTRIBUTION              INCLUDING G=0 CONTRIBUTION
 ------------------------------------------------------------------------------------------
  ion  BDIR            X           Y           Z                X           Y           Z
          (   iso_shield        span        skew ) (   iso_shield        span        skew )
 ------------------------------------------------------------------------------------------
    1     1     917.1641     -0.0000      0.0000         929.8356     -0.0000      0.0000
          2      -0.0000    917.1641      0.0000          -0.0000    929.8356      0.0000
          3      -0.0000     -0.0000    917.1641          -0.0000     -0.0000    929.8356
          (     917.1641      0.0000      0.0000 ) (     929.8356      0.0000      0.0000 )
    2     1    3453.6900      0.0000      0.0000        3466.3615      0.0000      0.0000
          2      -0.0000   3453.6900      0.0000          -0.0000   3466.3615      0.0000
          3      -0.0000     -0.0000   3453.6900          -0.0000     -0.0000   3466.3615
          (    3453.6900      0.0000      0.0000 ) (    3466.3615      0.0000      0.0000 )
```

The susceptibility's mean is -27.7. For a cell of 41.7 Å³ that is -1.105×10⁻⁶ by volume, so the sample's own field adds −(8π/3) × (-1.105) = 9.26 ppm. Atom 1's tensor without that term has the diagonal 917.16, 917.16, 917.16, whose mean is 917.16. With the term, and averaged over like atoms, Cl1 has 926.42 ppm. Like atoms differ by at most 0.00 ppm before they are averaged.

| Site | σ₁₁ | σ₂₂ | σ₃₃ | Isotropic |
| --- | --- | --- | --- | --- |
| Cl1 | 926.4 | 926.4 | 926.4 | 926.4 |
| Ag1 | 3463.0 | 3463.0 | 3463.0 | 3463.0 |

| Site | Atoms | Isotropic shielding (ppm) | Span (ppm) | Skew |
| --- | --- | --- | --- | --- |
| Cl1 | 1 | 929.1 ± 2.6 | 0.0 ± <0.1 | none |
| Ag1 | 1 | 3462.1 ± 0.9 | 0.0 ± <0.1 | none |

### Shifts

Li's mean shielding in LiCl is 90.4 ppm, so Li1 has a shift of 90.4 − (89.1) = +1.3 ppm. The others follow in the same way.

| Element | Reference | Its mean shielding (ppm) |
| --- | --- | --- |
| Li | LiCl | 90.4 |
| Na | NaCl | 556.0 |
| Cl | LiCl | 951.8 |
| K | K2CuCl3 | 1189.7 |
| Cu | K2CuCl3 | 531.6 |
| Ag | AgCl | 3462.1 |

| Phase | Site | Reference | Shift (ppm) |
| --- | --- | --- | --- |
| F2-210 | Li1 | LiCl | +1.3 ± 0.1 |
| F2-210 | Li2 | LiCl | +1.1 ± 0.1 |
| F2-210 | Li3 | LiCl | +1.2 ± <0.1 |
| F2-210 | Li4 | LiCl | +1.4 ± 0.3 |
| F2-210 | Li5 | LiCl | +1.0 ± <0.1 |
| F2-210 | Li6 | LiCl | +1.2 ± <0.1 |
| F2-210 | Li7 | LiCl | +1.3 ± 0.1 |
| F2-210 | Li8 | LiCl | +1.0 ± 0.2 |
| F2-210 | Li9 | LiCl | +1.1 ± <0.1 |
| F2-210 | Li10 | LiCl | +0.9 ± <0.1 |
| F2-210 | Li11 | LiCl | +1.2 ± 0.1 |
| F2-210 | Li12 | LiCl | +0.9 ± 0.1 |
| F2-210 | Li13 | LiCl | +1.1 ± 0.1 |
| F2-210 | Li14 | LiCl | +1.1 ± 0.1 |
| F2-210 | Li15 | LiCl | +1.2 ± 0.1 |
| F2-210 | Li16 | LiCl | +1.6 ± 0.1 |
| F2-210 | Li17 | LiCl | +1.2 ± 0.1 |
| F2-210 | Li18 | LiCl | +1.0 ± 0.1 |
| F2-210 | Li19 | LiCl | +1.2 ± 0.1 |
| F2-1 | Li1 | LiCl | +1.2 ± 0.2 |
| F2-1 | Li2 | LiCl | +1.0 ± 0.1 |
| F2-1 | Li3 | LiCl | +1.2 ± 0.1 |
| F2-1 | Li4 | LiCl | +1.1 ± 0.2 |
| F2-1 | Li5 | LiCl | +1.1 ± 0.1 |
| F2-1 | Li6 | LiCl | +1.0 ± 0.1 |
| F2-1 | Li7 | LiCl | +0.9 ± 0.2 |
| F2-1 | Li8 | LiCl | +1.5 ± <0.1 |
| F2-1 | Li9 | LiCl | +1.0 ± 0.1 |
| F2-1 | Li10 | LiCl | +0.9 ± 0.1 |
| F2-1 | Li11 | LiCl | +1.0 ± 0.2 |
| F2-1 | Li12 | LiCl | +1.1 ± 0.1 |
| F2-1 | Li13 | LiCl | +1.0 ± 0.1 |
| F2-1 | Li14 | LiCl | +1.1 ± 0.1 |
| F2-1 | Li15 | LiCl | +1.2 ± 0.1 |
| F2-1 | Li16 | LiCl | +1.3 ± 0.1 |
| F2-1 | Li17 | LiCl | +1.1 ± 0.2 |
| F2-1 | Li18 | LiCl | +1.1 ± 0.2 |
| F2-1 | Li19 | LiCl | +1.1 ± <0.1 |
| F2-210 | Na1 | NaCl | +5.1 ± 0.1 |
| F2-210 | Na2 | NaCl | +0.4 ± 0.4 |
| F2-210 | Na3 | NaCl | -0.9 ± 0.8 |
| F2-210 | Na4 | NaCl | +5.3 ± 0.8 |
| F2-210 | Na5 | NaCl | +12.3 ± 0.6 |
| F2-1 | Na1 | NaCl | +7.2 ± 1.3 |
| F2-1 | Na2 | NaCl | +5.9 ± 0.8 |
| F2-1 | Na3 | NaCl | -2.3 ± 1.3 |
| F2-1 | Na4 | NaCl | +3.3 ± 0.8 |
| F2-1 | Na5 | NaCl | +1.5 ± 1.3 |
| F2-210 | Cl1 | LiCl | -19.5 ± 29.2 |
| F2-210 | Cl2 | LiCl | -15.6 ± 19.2 |
| F2-210 | Cl3 | LiCl | +0.4 ± 43.1 |
| F2-210 | Cl4 | LiCl | -11.1 ± 17.4 |
| F2-210 | Cl5 | LiCl | +29.6 ± 27.8 |
| F2-210 | Cl6 | LiCl | +11.6 ± 25.5 |
| F2-210 | Cl7 | LiCl | -13.2 ± 29.7 |
| F2-210 | Cl8 | LiCl | -7.7 ± 19.2 |
| F2-210 | Cl9 | LiCl | -6.5 ± 21.2 |
| F2-210 | Cl10 | LiCl | +42.7 ± 18.1 |
| F2-210 | Cl11 | LiCl | +13.2 ± 24.9 |
| F2-210 | Cl12 | LiCl | -9.8 ± 15.3 |
| F2-210 | Cl13 | LiCl | +3.9 ± 20.8 |
| F2-210 | Cl14 | LiCl | -11.7 ± 19.4 |
| F2-210 | Cl15 | LiCl | +66.3 ± 33.7 |
| F2-210 | Cl16 | LiCl | +18.6 ± 26.1 |
| F2-210 | Cl17 | LiCl | +18.6 ± 40.4 |
| F2-210 | Cl18 | LiCl | -20.1 ± 30.3 |
| F2-210 | Cl19 | LiCl | -11.4 ± 29.0 |
| F2-210 | Cl20 | LiCl | -0.2 ± 65.4 |
| F2-210 | Cl21 | LiCl | -33.0 ± 43.9 |
| F2-210 | Cl22 | LiCl | +33.0 ± 16.9 |
| F2-210 | Cl23 | LiCl | -0.1 ± 39.3 |
| F2-210 | Cl24 | LiCl | +18.2 ± 32.4 |
| F2-210 | Cl25 | LiCl | -9.5 ± 22.4 |
| F2-210 | Cl26 | LiCl | +13.1 ± 15.9 |
| F2-210 | Cl27 | LiCl | -4.5 ± 18.9 |
| F2-210 | Cl28 | LiCl | +32.9 ± 23.5 |
| F2-210 | Cl29 | LiCl | -13.4 ± 16.3 |
| F2-210 | Cl30 | LiCl | -3.7 ± 18.7 |
| F2-210 | Cl31 | LiCl | -14.4 ± 13.5 |
| F2-210 | Cl32 | LiCl | +26.2 ± 23.6 |
| F2-1 | Cl1 | LiCl | -33.9 ± 71.4 |
| F2-1 | Cl2 | LiCl | -19.6 ± 27.8 |
| F2-1 | Cl3 | LiCl | +0.6 ± 26.0 |
| F2-1 | Cl4 | LiCl | +8.0 ± 33.8 |
| F2-1 | Cl5 | LiCl | +58.2 ± 23.2 |
| F2-1 | Cl6 | LiCl | +8.4 ± 24.0 |
| F2-1 | Cl7 | LiCl | +24.7 ± 17.2 |
| F2-1 | Cl8 | LiCl | +21.8 ± 22.6 |
| F2-1 | Cl9 | LiCl | +56.8 ± 23.8 |
| F2-1 | Cl10 | LiCl | +8.9 ± 18.6 |
| F2-1 | Cl11 | LiCl | +10.8 ± 8.2 |
| F2-1 | Cl12 | LiCl | +9.2 ± 12.6 |
| F2-1 | Cl13 | LiCl | -2.1 ± 24.3 |
| F2-1 | Cl14 | LiCl | -51.7 ± 64.9 |
| F2-1 | Cl15 | LiCl | -7.8 ± 22.6 |
| F2-1 | Cl16 | LiCl | +60.3 ± 18.1 |
| F2-1 | Cl17 | LiCl | -9.6 ± 15.0 |
| F2-1 | Cl18 | LiCl | -9.0 ± 21.1 |
| F2-1 | Cl19 | LiCl | -10.4 ± 3.7 |
| F2-1 | Cl20 | LiCl | -19.5 ± 38.8 |
| F2-1 | Cl21 | LiCl | -14.7 ± 20.0 |
| F2-1 | Cl22 | LiCl | -13.4 ± 15.2 |
| F2-1 | Cl23 | LiCl | -2.6 ± 25.0 |
| F2-1 | Cl24 | LiCl | +16.1 ± 39.0 |
| F2-1 | Cl25 | LiCl | +43.0 ± 20.3 |
| F2-1 | Cl26 | LiCl | -8.8 ± 36.0 |
| F2-1 | Cl27 | LiCl | +10.9 ± 46.4 |
| F2-1 | Cl28 | LiCl | +0.7 ± 13.2 |
| F2-1 | Cl29 | LiCl | -32.2 ± 12.9 |
| F2-1 | Cl30 | LiCl | +8.4 ± 41.6 |
| F2-1 | Cl31 | LiCl | -10.1 ± 19.2 |
| F2-1 | Cl32 | LiCl | -4.3 ± 18.5 |
| NaCl | Cl1 | LiCl | -39.9 ± 0.3 |
| K2CuCl3 | Cl1 | LiCl | -46.1 ± 2.1 |
| K2CuCl3 | Cl2 | LiCl | -10.2 ± 2.0 |
| K2CuCl3 | Cl3 | LiCl | +1.0 ± 1.7 |
| AgCl | Cl1 | LiCl | +22.7 ± 2.6 |
| F2-210 | K1 | K2CuCl3 | +36.8 ± 9.1 |
| F2-210 | K2 | K2CuCl3 | +38.3 ± 7.2 |
| F2-1 | K1 | K2CuCl3 | +35.5 ± 10.3 |
| F2-1 | K2 | K2CuCl3 | +26.2 ± 10.2 |
| K2CuCl3 | K1 | K2CuCl3 | -4.5 ± 0.2 |
| K2CuCl3 | K2 | K2CuCl3 | +4.5 ± 0.2 |
| F2-210 | Cu1 | K2CuCl3 | -212.7 ± 13.6 |
| F2-210 | Cu2 | K2CuCl3 | -243.2 ± 54.1 |
| F2-210 | Cu3 | K2CuCl3 | -249.2 ± 29.9 |
| F2-210 | Cu4 | K2CuCl3 | -135.7 ± 35.6 |
| F2-1 | Cu1 | K2CuCl3 | -275.7 ± 18.7 |
| F2-1 | Cu2 | K2CuCl3 | -90.0 ± 44.3 |
| F2-1 | Cu3 | K2CuCl3 | -237.5 ± 12.8 |
| F2-1 | Cu4 | K2CuCl3 | -248.5 ± 63.6 |
| F2-210 | Ag1 | AgCl | -12.5 ± 18.4 |
| F2-210 | Ag2 | AgCl | +99.8 ± 8.0 |
| F2-1 | Ag1 | AgCl | +101.3 ± 23.7 |
| F2-1 | Ag2 | AgCl | +111.9 ± 6.4 |

### Pictures

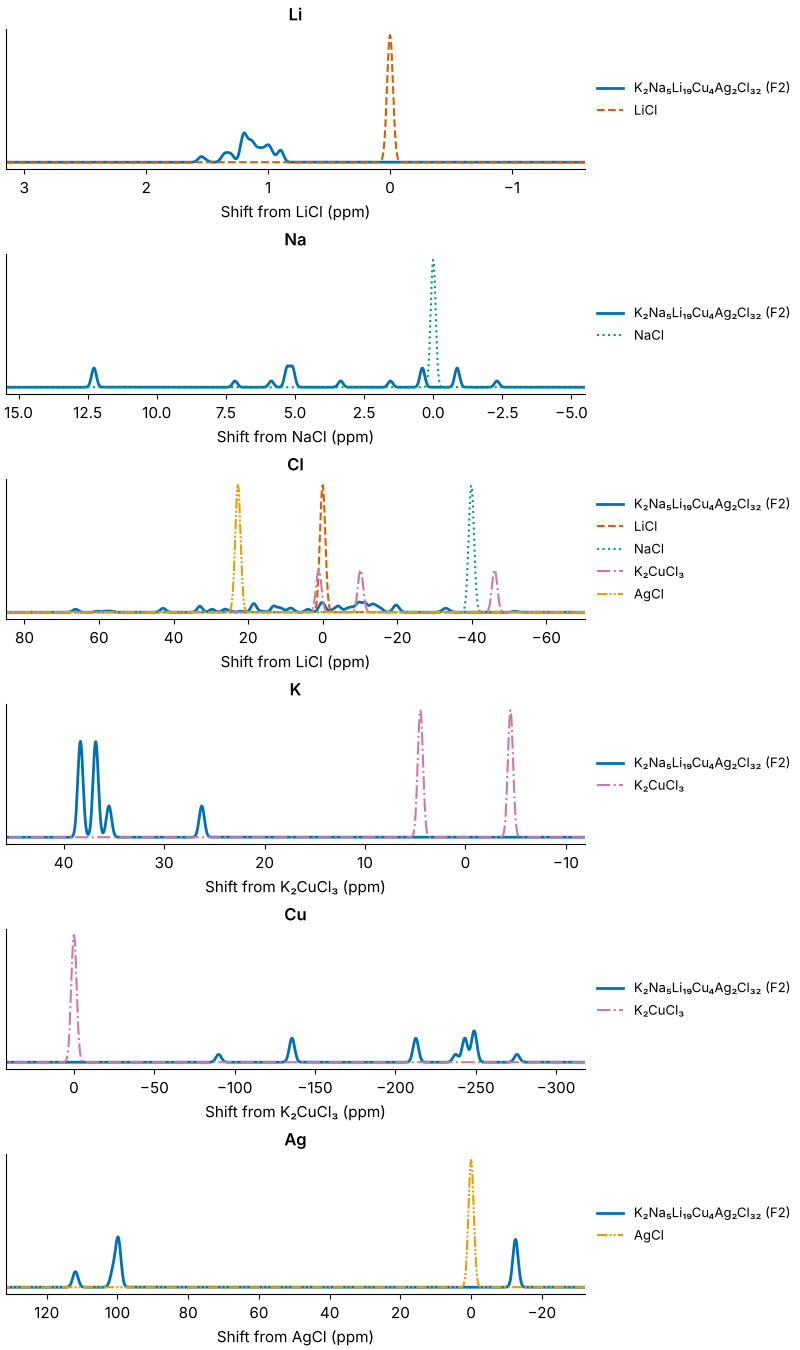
The isotropic NMR lines of K2Na5Li19Cu4Ag2Cl32 (F2) and of its competing phases, as fast spinning would leave them, in r²SCAN-L. Areas follow the numbers of atoms. The widths are only for drawing, and quadrupolar shifts and broadening are left out.

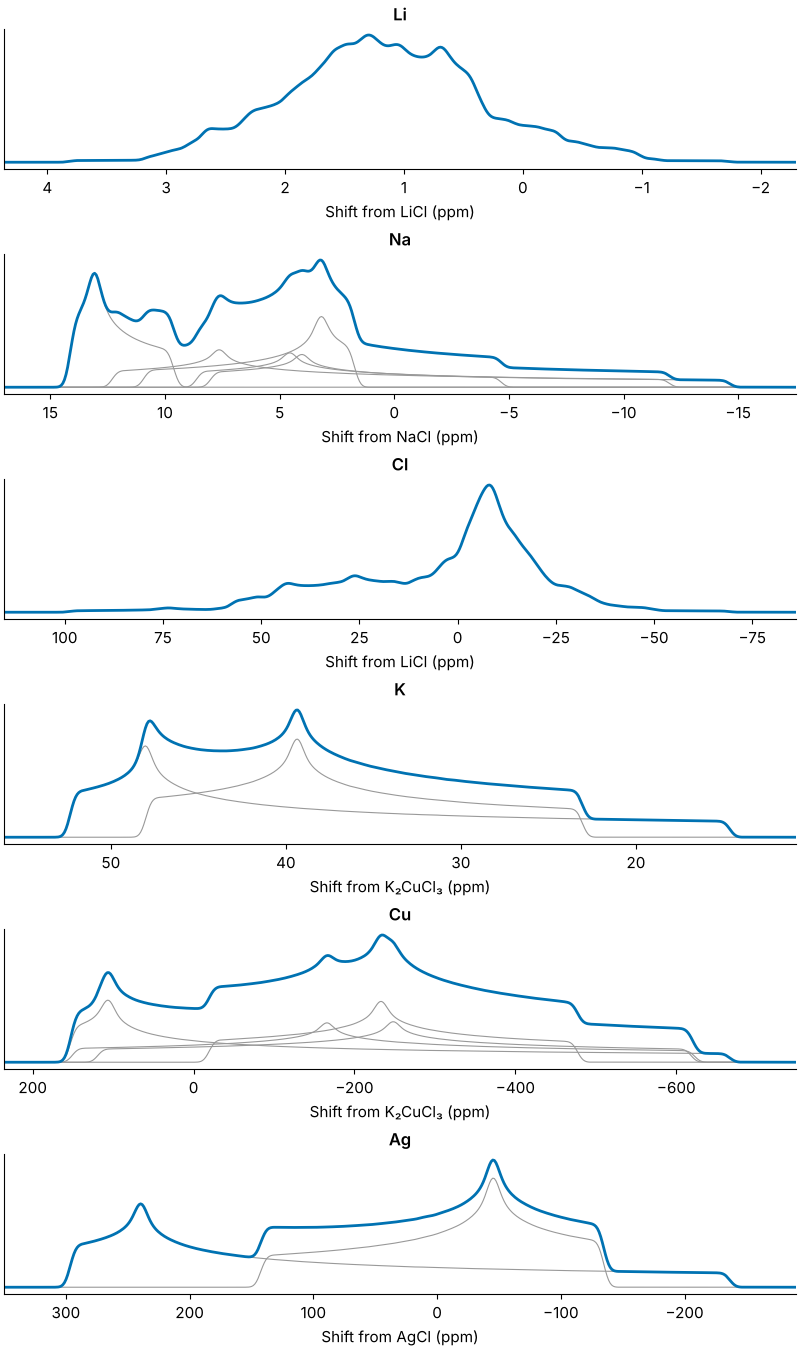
The lines of a powder of K2Na5Li19Cu4Ag2Cl32 (F2-210) at rest, from the shieldings' anisotropy alone. Thick lines are the sums, and thin ones single sites. Quadrupolar and dipolar broadening are left out.

### Wall times

Each is the whole time from the start to the converged result. Like runs can differ several times over from one machine to another.

```
VASP, r²SCAN-L, NMR shieldings, K2Na5Li19Cu4Ag2Cl32 (F2-210), 64 atoms, 600 eV, 4 k-points: 201.2 min on 60 virtual CPU cores (Intel(R) Xeon(R) Processor)
VASP, r²SCAN-L, NMR shieldings, K2Na5Li19Cu4Ag2Cl32 (F2-210), 64 atoms, 600 eV, 1 k-points: 210.9 min on 16 virtual CPU cores (AMD EPYC)
VASP, r²SCAN-L, NMR shieldings, K2Na5Li19Cu4Ag2Cl32 (F2-1), 64 atoms, 600 eV, 4 k-points: 340.6 min on 16 virtual CPU cores (AMD EPYC)
VASP, r²SCAN-L, NMR shieldings, K2Na5Li19Cu4Ag2Cl32 (F2-1), 64 atoms, 600 eV, 1 k-points: 166.1 min on 16 virtual CPU cores (AMD EPYC)
VASP, r²SCAN-L, NMR shieldings, LiCl, 2 atoms, 600 eV, 500 k-points: 0.53 min on 16 virtual CPU cores (AMD EPYC)
VASP, r²SCAN-L, NMR shieldings, LiCl, 2 atoms, 600 eV, 256 k-points: 0.67 min on 16 virtual CPU cores (AMD EPYC)
VASP, r²SCAN-L, NMR shieldings, NaCl, 2 atoms, 600 eV, 500 k-points: 1.4 min on 16 virtual CPU cores (AMD EPYC)
VASP, r²SCAN-L, NMR shieldings, NaCl, 2 atoms, 600 eV, 256 k-points: 0.58 min on 16 virtual CPU cores (AMD EPYC)
VASP, r²SCAN-L, NMR shieldings, K2CuCl3, 24 atoms, 600 eV, 28 k-points: 149.0 min on 16 virtual CPU cores (Intel(R) Xeon(R) Processor)
VASP, r²SCAN-L, NMR shieldings, K2CuCl3, 24 atoms, 600 eV, 20 k-points: 112.5 min on 16 virtual CPU cores (AMD EPYC)
VASP, r²SCAN-L, NMR shieldings, AgCl, 2 atoms, 600 eV, 864 k-points: 1.1 min on 16 virtual CPU cores (AMD EPYC)
VASP, r²SCAN-L, NMR shieldings, AgCl, 2 atoms, 600 eV, 256 k-points: 0.82 min on 16 virtual CPU cores (AMD EPYC)
```

## Field gradients at the nuclei of K2Na5Li19Cu4Ag2Cl32, polymorph F2

A nucleus with a spin above 1/2 isn't spherical, so its energy depends on its direction in the gradient of the electric field at its site. That gradient is a traceless tensor, zero at a cubic site, and comes mostly from the atom's own p and d electrons close to the nucleus. It is therefore a sensitive mark of how a site is bonded. Its principal values are ordered so that |Vxx| ≤ |Vyy| ≤ |Vzz|, and it is described by Vzz and the asymmetry η = |Vxx − Vyy|/|Vzz|. The sign of Vzz means little where η is near 1.

VASP finds the tensor from the all-electron density that the PAW method rebuilds inside each atom. The structures are held as they were relaxed in r²SCAN+rVV10, and the dispersion term, which hardly touches the density, is left out here. Each run is made in r²SCAN and again in LAK, a meta-GGA of another design, and the difference is the error bar. Each functional has its own zero of total energy, so the two energies can't be compared. The bar shows how far a value hangs on the functional, and leaves out the error of the structure, vibrations and spin–orbit coupling. Like atoms' values are averaged. A gradient under 0.005×10²¹ V/m² is within the numerical noise, and gets no η or coupling.

The coupling C_Q = eQVzz/h sets the levels of H = h C_Q [3Iz² − I(I + 1) + η(Ix² − Iy²)]/(4I(2I − 1)), whose transitions in no magnetic field are the lines of quadrupole resonance. Nuclear constants, which are inputs: ⁷Li, spin 3/2, Q = -40 mb; ²³Na, spin 3/2, Q = 104 mb; ³⁵Cl, spin 3/2, Q = -81.7 mb; ³⁹K, spin 3/2, Q = 60.3 mb; ⁶³Cu, spin 3/2, Q = -220 mb. The usual NMR nuclei of Ag have no quadrupole moment, so their gradients split no NMR line.

Orderings of polymorph F2: F2-210, P1, 64 atoms, standing for orderings with 75% of the polymorph's weight at 300 K; F2-1, P1, 64 atoms, standing for orderings with 25% of the polymorph's weight at 300 K.

For reference, LiCl, NaCl, K2CuCl3, CuCl and AgCl are relaxed in the same way and put through the same calculation. They made up the lowest mixture of competing phases at 0 K in the learned potential of the structure search. DFT may favour another mixture, so a sample that split could hold other phases, with other spectra.

### K2Na5Li19Cu4Ag2Cl32, polymorph F2, ordering F2-210

Within 0.02 Å its space group is P1, and its cell of 64 atoms has these vectors in Å, which fix x, y and z: a₁ = (9.7710, 0.0066, 0.0211); a₂ = (2.7346, 10.0054, 0.0007); a₃ = (2.6438, 4.4418, 12.1762). Each atom's number in VASP's tables for this cell (a supercell has its own), its site and its fractional coordinates are:

```
  1 Li1   0.06747 0.08326 0.19495
  2 Li2   0.69213 0.19987 0.14805
  3 Li3   0.31957 0.31603 0.08809
  4 Li4   0.43361 0.45278 0.26315
  5 Li5   0.93743 0.43524 0.03177
  6 Li6   0.06774 0.56022 0.20370
  7 Li7   0.68690 0.68952 0.14833
  8 Li8   0.31562 0.81680 0.08857
  9 Li9   0.94368 0.93872 0.02778
 10 Li10  0.55817 0.06365 0.96887
 11 Li11  0.43574 0.41967 0.79681
 12 Li12  0.55925 0.56216 0.96952
 13 Li13  0.18540 0.18697 0.90312
 14 Li14  0.80228 0.80688 0.85904
 15 Li15  0.80744 0.30233 0.85684
 16 Li16  0.66736 0.65924 0.68911
 17 Li17  0.68574 0.17406 0.68623
 18 Li18  0.43083 0.93184 0.79765
 19 Li19  0.05591 0.05716 0.73128
 20 Na1   0.19554 0.69982 0.39384
 21 Na2   0.31270 0.80659 0.59444
 22 Na3   0.16487 0.19249 0.40021
 23 Na4   0.05735 0.55809 0.72400
 24 Na5   0.18522 0.68192 0.91438
 25 Cl1   0.43901 0.67986 0.79160
 26 Cl2   0.18741 0.94331 0.90958
 27 Cl3   0.05439 0.81200 0.73600
 28 Cl4   0.31661 0.56878 0.09309
 29 Cl5   0.67599 0.91804 0.68943
 30 Cl6   0.43838 0.17498 0.79382
 31 Cl7   0.29618 0.05630 0.61183
 32 Cl8   0.55703 0.81194 0.97454
 33 Cl9   0.92569 0.14802 0.55633
 34 Cl10  0.67210 0.40845 0.70036
 35 Cl11  0.58469 0.34168 0.46667
 36 Cl12  0.80746 0.05012 0.86054
 37 Cl13  0.19680 0.44660 0.38577
 38 Cl14  0.94349 0.73951 0.52486
 39 Cl15  0.82998 0.55276 0.30440
 40 Cl16  0.04925 0.29428 0.73781
 41 Cl17  0.45342 0.67875 0.26837
 42 Cl18  0.25052 0.94184 0.37913
 43 Cl19  0.06586 0.82561 0.20141
 44 Cl20  0.31361 0.55112 0.59790
 45 Cl21  0.66881 0.94390 0.16141
 46 Cl22  0.44697 0.21566 0.25950
 47 Cl23  0.31177 0.06498 0.08288
 48 Cl24  0.59895 0.73915 0.49382
 49 Cl25  0.93412 0.18862 0.02725
 50 Cl26  0.68768 0.44794 0.13748
 51 Cl27  0.55817 0.30720 0.97627
 52 Cl28  0.83809 0.10673 0.31207
 53 Cl29  0.19341 0.42326 0.90844
 54 Cl30  0.92689 0.69348 0.03050
 55 Cl31  0.80387 0.55912 0.85315
 56 Cl32  0.08351 0.32252 0.19046
 57 K1    0.57897 0.04894 0.46655
 58 K2    0.90697 0.45445 0.52573
 59 Cu1   0.43600 0.98729 0.24388
 60 Cu2   0.76967 0.33666 0.31949
 61 Cu3   0.53040 0.58110 0.44444
 62 Cu4   0.91467 0.92380 0.58245
 63 Ag1   0.81710 0.81710 0.33589
 64 Ag2   0.31240 0.30771 0.58937
```

(This table is printed above, under “NMR shieldings of K2Na5Li19Cu4Ag2Cl32, polymorph F2”.)

The main run is in r²SCAN, on a 3×3×2 mesh of k-points. Its settings, its last cycles and its gradients are:

```
ENCUT = 600
LASPH = True
EDIFF = 1.28e-05
ISMEAR = 0
SIGMA = 0.03
METAGGA = R2SCAN
LEFG = True

       N       E                     dE             d eps       ncg     rms          rms(c)
DAV:  10    -0.501969597664E+03    0.54974E-04   -0.12357E-04  7016   0.404E-02    0.409E-02
DAV:  11    -0.501969591190E+03    0.64735E-05   -0.20911E-04  8536   0.533E-02    0.216E-02
DAV:  12    -0.501969581216E+03    0.99741E-05   -0.29008E-05  4528   0.222E-02
   1 F= -.50196958E+03 E0= -.50196958E+03  d E =-.377192E-17

Electric field gradients (V/A^2)
---------------------------------------------------------------------
 ion       V_xx      V_yy      V_zz      V_xy      V_xz      V_yz
---------------------------------------------------------------------
   1      -0.142    -0.127     0.269     0.049     0.454    -0.197
   2      -0.222     0.200     0.022     0.099    -0.072    -0.031
   3      -0.518     0.555    -0.037     0.205     0.302    -0.230
   4       0.284    -0.671     0.387    -0.404     0.170    -0.114
   5      -0.099     0.095     0.005     0.116    -0.213     0.022
   6      -0.355     0.109     0.245     0.058     0.330    -0.049
   7      -0.194     0.333    -0.139     0.213    -0.009     0.033
   8      -0.017    -0.233     0.250    -0.017     0.215     0.021
   9       0.182    -0.121    -0.060    -0.163    -0.445     0.137
  10      -0.037    -0.049     0.086    -0.031     0.075    -0.037
  11      -0.390     0.228     0.162     0.125     0.558    -0.156
  12       0.013     0.135    -0.147     0.054    -0.068     0.028
  13       0.117    -0.296     0.179    -0.166    -0.187     0.032
  14       0.025     0.050    -0.075    -0.052    -0.285     0.058
  15      -0.136     0.387    -0.251     0.165    -0.380     0.097
  16       0.195     0.026    -0.222    -0.132    -0.306    -0.108
  17       0.112    -0.332     0.220    -0.015     0.299    -0.081
  18      -0.105    -0.089     0.194     0.047     0.209    -0.059
  19       0.170    -0.286     0.116    -0.176    -0.029    -0.052
  20       2.361    -5.308     2.947    -2.663     2.462    -0.903
  21       6.595    -6.904     0.310    -1.539    -0.550    -0.506
  22       7.123    -8.592     1.469    -2.635     1.223     0.554
  23       1.350    -2.680     1.330    -0.065     3.300     0.798
  24      -0.341     1.099    -0.758     0.894    -1.357     0.514
  25      -7.861     4.241     3.619     1.627     1.135    -1.143
  26       5.848    -8.506     2.659    -5.446    -4.381    -2.333
  27       3.158   -13.811    10.652    -5.440    16.536    -3.784
  28       1.138     2.171    -3.308    -1.014    -6.372     3.697
  29      17.972    -7.614   -10.359    -3.349   -24.248     5.116
  30      -3.285    -5.136     8.420    -1.891     4.492    -1.641
  31     -21.045    34.951   -13.905    18.964    -2.842   -14.799
  32       3.020    -0.336    -2.684     0.491     1.703     0.871
  33     -25.075    48.659   -23.584    28.116   -18.360    -1.717
  34      -0.645    22.360   -21.715     7.848    -1.740     4.051
  35     -25.010    25.124    -0.114    -6.221   -45.710     6.949
  36       1.015    -7.070     6.055    -0.728     0.339     0.895
  37      -5.757   -14.327    20.084    -2.602    11.996   -10.790
  38     -46.587    43.602     2.986    15.214    20.408    24.186
  39     -11.457    56.119   -44.662    37.559    -2.198    -9.762
  40       0.329    -1.934     1.605     0.677   -14.163    -1.190
  41     -15.666   -30.955    46.622    -0.896    23.682    -8.783
  42      13.599   -36.033    22.434    -5.424   -41.257     1.280
  43      10.277   -13.397     3.120    -4.493   -21.936     4.443
  44     -23.127    21.471     1.657    16.574   -17.276     2.611
  45      23.693   -31.447     7.754   -26.422    -9.852     9.223
  46     -13.090    32.798   -19.708    17.996     3.480    11.276
  47       6.683   -18.214    11.532     1.796    23.477    -0.094
  48      -4.026    10.032    -6.006    41.044   -13.127    29.470
  49       3.696     3.577    -7.273     1.534     1.503    -3.422
  50     -12.679   -17.932    30.611    -5.664    12.311    -6.575
  51       4.666     7.387   -12.054    -1.217     2.478    -2.561
  52     -28.668    74.581   -45.913     5.100    -0.057     9.016
  53       6.824    -2.475    -4.349    -1.601    -5.962     3.908
  54       1.470    10.368   -11.837    -0.390     7.755     1.419
  55      -2.625    -3.078     5.703     1.053     4.602    -0.612
  56      -7.824     9.393    -1.570     3.241     8.556    -5.162
  57       3.481     7.812   -11.293     0.669     2.959     5.246
  58       4.043    11.290   -15.334     0.538     4.663     1.801
  59     -17.525    19.387    -1.861     3.986    34.154   -13.582
  60      38.694   -33.903    -4.791   -10.307    14.818    -4.021
  61      39.277   -34.514    -4.763   -28.908   -20.389    -0.176
  62      25.513   -45.606    20.093   -19.071    -5.430    -3.915
  63     -20.338    52.889   -32.551    -7.281     5.205    -0.244
  64      37.819   -60.340    22.521   -39.027     1.939     9.788
```

For an error bar it is repeated in LAK, on a 3×3×2 mesh of k-points. Its settings, its last cycles and its gradients are:

```
ENCUT = 600
LASPH = True
EDIFF = 1.28e-05
ISMEAR = 0
SIGMA = 0.03
METAGGA = LAK
LEFG = True

       N       E                     dE             d eps       ncg     rms          rms(c)
DAV:  11    -0.755376698736E+02   -0.99040E-04   -0.84940E-06  4216   0.280E-02    0.534E-02
DAV:  12    -0.755376844854E+02   -0.14612E-04   -0.15576E-04  7880   0.580E-02    0.347E-02
DAV:  13    -0.755376896396E+02   -0.51543E-05   -0.62986E-05  6728   0.269E-02
   1 F= -.75537690E+02 E0= -.75537690E+02  d E =-.747425E-13

Electric field gradients (V/A^2)
---------------------------------------------------------------------
 ion       V_xx      V_yy      V_zz      V_xy      V_xz      V_yz
---------------------------------------------------------------------
   1      -0.145    -0.115     0.260     0.094     0.496    -0.202
   2      -0.208     0.188     0.020     0.123    -0.067    -0.030
   3      -0.623     0.686    -0.063     0.260     0.405    -0.276
   4       0.379    -0.836     0.457    -0.472     0.132    -0.081
   5      -0.105     0.149    -0.045     0.130    -0.214     0.040
   6      -0.413     0.128     0.285     0.033     0.416    -0.050
   7      -0.233     0.410    -0.177     0.253    -0.013     0.059
   8      -0.023    -0.227     0.250    -0.010     0.246     0.017
   9       0.161    -0.080    -0.082    -0.139    -0.450     0.141
  10      -0.061    -0.014     0.075    -0.008     0.054    -0.021
  11      -0.483     0.288     0.195     0.205     0.641    -0.168
  12      -0.009     0.199    -0.191     0.082    -0.102     0.039
  13       0.171    -0.389     0.217    -0.206    -0.218     0.043
  14       0.013     0.083    -0.096    -0.028    -0.330     0.068
  15      -0.149     0.503    -0.354     0.202    -0.470     0.114
  16       0.113     0.133    -0.245    -0.080    -0.237    -0.118
  17       0.128    -0.345     0.217    -0.038     0.295    -0.096
  18      -0.132    -0.064     0.196     0.047     0.236    -0.076
  19       0.222    -0.382     0.160    -0.194    -0.011    -0.037
  20       2.509    -5.280     2.771    -2.702     2.497    -0.936
  21       6.476    -6.952     0.476    -1.644    -0.549    -0.416
  22       6.865    -8.438     1.573    -2.576     1.148     0.610
  23       1.239    -2.481     1.243    -0.149     3.256     0.712
  24      -0.317     1.146    -0.829     0.876    -1.379     0.526
  25      -7.671     3.458     4.213     1.533     1.392    -1.276
  26       5.369    -7.529     2.160    -5.132    -4.498    -2.382
  27       2.683   -11.408     8.725    -4.871    12.966    -2.974
  28       1.095     1.690    -2.785    -1.258    -5.784     3.689
  29      15.107    -5.481    -9.626    -2.632   -20.278     4.143
  30      -2.837    -3.782     6.619    -1.706     2.627    -0.939
  31     -18.782    28.934   -10.152    15.530    -2.151   -13.039
  32       3.062    -0.284    -2.778     0.639     1.801     1.141
  33     -22.580    43.960   -21.380    25.894   -18.861    -0.504
  34      -0.019    21.221   -21.202     7.635    -1.692     4.385
  35     -24.488    24.015     0.473    -4.485   -38.733     5.590
  36       0.914    -7.286     6.371    -0.758     0.159     1.182
  37      -5.207   -10.535    15.742    -1.632     8.909    -9.623
  38     -43.691    41.578     2.113    13.554    15.436    21.142
  39      -9.557    49.848   -40.291    33.450    -0.941   -10.365
  40      -1.483     0.136     1.348     1.476   -10.995    -1.999
  41     -12.804   -29.810    42.614    -1.330    20.487    -7.934
  42      12.354   -32.540    20.186    -4.698   -36.555     0.995
  43       8.108   -11.220     3.112    -3.263   -16.794     3.499
  44     -20.812    17.459     3.353    13.895   -13.695     1.675
  45      21.011   -27.115     6.104   -23.129   -11.269     9.171
  46     -11.240    27.731   -16.491    15.464     2.946    10.771
  47       6.368   -15.918     9.550     1.758    19.859    -0.281
  48      -4.954    11.216    -6.262    36.458    -9.857    27.790
  49       3.808     3.641    -7.449     1.749     1.251    -3.700
  50     -11.023   -15.692    26.715    -5.381     9.825    -5.712
  51       4.775     7.488   -12.263    -1.378     2.330    -2.742
  52     -24.032    66.065   -42.034     3.669     0.527     9.071
  53       6.477    -2.157    -4.320    -1.420    -5.340     3.721
  54       1.899    10.268   -12.168    -0.674     7.104     2.029
  55      -2.299    -3.530     5.829     0.812     3.729    -0.557
  56      -8.623     8.696    -0.073     3.193     9.856    -5.797
  57       3.371     7.796   -11.167     0.576     3.010     5.321
  58       4.213    11.270   -15.483     0.357     4.720     1.715
  59     -19.579    21.758    -2.179     4.924    37.891   -14.875
  60      41.900   -37.406    -4.494   -11.142    16.985    -4.655
  61      42.419   -38.281    -4.137   -31.795   -22.033    -0.642
  62      28.680   -51.388    22.708   -21.310    -6.060    -4.649
  63     -22.002    58.388   -36.386    -7.950     5.862    -0.209
  64      42.297   -69.688    27.391   -44.216     2.581    10.794
```

At Cu3, atom 61 of the table, the tensor's principal values are -9.69, -45.74 and 55.44 V/Å². As 1 V/Å² is 10²⁰ V/m², Vzz = 5.544×10²¹ V/m², and η = |-0.969 − (-4.574)|/5.544 = 0.65. Its coupling is C_Q = eQVzz/h = 0.02418 × (-220) × (5.544) = -29.489 MHz.

| Site | Atoms | Vzz (10²¹ V/m²) | η |
| --- | --- | --- | --- |
| Li1 | 1 | +0.059 ± 0.002 | 0.69 ± 0.15 |
| Li2 | 1 | -0.026 ± <0.001 | 0.80 ± 0.04 |
| Li3 | 1 | -0.073 ± 0.019 | 0.77 ± 0.05 |
| Li4 | 1 | -0.082 ± 0.018 | 0.49 ± 0.17 |
| Li5 | 1 | -0.029 ± 0.003 | 0.39 ± 0.04 |
| Li6 | 1 | -0.051 ± 0.010 | 0.54 ± 0.04 |
| Li7 | 1 | +0.041 ± 0.009 | 0.33 ± 0.02 |
| Li8 | 1 | +0.037 ± 0.003 | 0.29 ± 0.12 |
| Li9 | 1 | +0.059 ± 0.002 | 0.37 ± 0.15 |
| Li10 | 1 | +0.013 ± 0.004 | 0.20 ± 0.43 |
| Li11 | 1 | -0.077 ± 0.015 | 0.36 ± 0.09 |
| Li12 | 1 | -0.018 ± 0.007 | 0.74 ± 0.11 |
| Li13 | 1 | +0.036 ± 0.009 | 0.95 ± 0.01 |
| Li14 | 1 | -0.031 ± 0.006 | 0.84 ± 0.19 |
| Li15 | 1 | -0.061 ± 0.016 | 0.42 ± 0.03 |
| Li16 | 1 | -0.044 ± 0.004 | 0.70 ± 0.52 |
| Li17 | 1 | +0.048 ± 0.001 | 0.45 ± 0.04 |
| Li18 | 1 | +0.030 ± 0.002 | 0.60 ± 0.14 |
| Li19 | 1 | -0.035 ± 0.009 | 0.31 ± 0.04 |
| Na1 | 1 | -0.614 ± 0.002 | 0.85 ± 0.02 |
| Na2 | 1 | -0.712 ± 0.006 | 0.91 ± 0.04 |
| Na3 | 1 | -0.907 ± 0.016 | 0.71 ± 0.03 |
| Na4 | 1 | +0.468 ± 0.016 | 0.31 ± 0.02 |
| Na5 | 1 | -0.221 ± 0.004 | 0.39 ± <0.01 |
| Cl1 | 1 | -0.821 ± 0.014 | 0.25 ± 0.03 |
| Cl2 | 1 | -1.131 ± 0.083 | 0.69 ± 0.05 |
| Cl3 | 1 | +2.491 ± 0.497 | 0.24 ± 0.06 |
| Cl4 | 1 | -0.842 ± 0.087 | 0.77 ± 0.14 |
| Cl5 | 1 | +3.263 ± 0.556 | 0.52 ± 0.06 |
| Cl6 | 1 | +1.025 ± 0.279 | 0.25 ± 0.13 |
| Cl7 | 1 | +4.461 ± 0.743 | 0.22 ± 0.06 |
| Cl8 | 1 | +0.362 ± 0.017 | 0.84 ± 0.04 |
| Cl9 | 1 | +5.887 ± 0.540 | 0.60 ± 0.09 |
| Cl10 | 1 | +2.502 ± 0.105 | 0.79 ± 0.04 |
| Cl11 | 1 | -5.994 ± 0.724 | 0.35 ± 0.06 |
| Cl12 | 1 | -0.720 ± 0.026 | 0.70 ± 0.03 |
| Cl13 | 1 | +2.768 ± 0.581 | 0.27 ± 0.01 |
| Cl14 | 1 | +5.970 ± 0.536 | 0.82 ± 0.02 |
| Cl15 | 1 | +7.367 ± 0.787 | 0.24 ± 0.03 |
| Cl16 | 1 | +1.525 ± 0.369 | 0.73 ± 0.20 |
| Cl17 | 1 | +5.546 ± 0.531 | 0.16 ± 0.06 |
| Cl18 | 1 | +5.973 ± 0.652 | 0.24 ± 0.01 |
| Cl19 | 1 | +2.984 ± 0.660 | 0.05 ± <0.01 |
| Cl20 | 1 | -3.643 ± 0.570 | 0.50 ± 0.04 |
| Cl21 | 1 | -4.256 ± 0.567 | 0.85 ± 0.14 |
| Cl22 | 1 | +4.129 ± 0.579 | 0.07 ± 0.01 |
| Cl23 | 1 | +3.273 ± 0.483 | 0.14 ± 0.04 |
| Cl24 | 1 | -5.614 ± 0.648 | 0.75 ± 0.10 |
| Cl25 | 1 | -0.855 ± 0.025 | 0.25 ± 0.05 |
| Cl26 | 1 | +3.502 ± 0.488 | 0.23 ± 0.04 |
| Cl27 | 1 | -1.269 ± 0.020 | 0.32 ± 0.02 |
| Cl28 | 1 | +7.550 ± 0.853 | 0.23 ± 0.04 |
| Cl29 | 1 | +1.016 ± 0.081 | 0.67 ± 0.05 |
| Cl30 | 1 | -1.548 ± 0.017 | 0.35 ± 0.01 |
| Cl31 | 1 | +0.775 ± 0.046 | 0.37 ± 0.11 |
| Cl32 | 1 | -1.511 ± 0.137 | 0.51 ± 0.09 |
| K1 | 1 | -1.308 ± 0.005 | 0.45 ± 0.01 |
| K2 | 1 | -1.649 ± 0.015 | 0.40 ± 0.02 |
| Cu1 | 1 | -4.679 ± 0.533 | 0.35 ± 0.02 |
| Cu2 | 1 | +4.481 ± 0.432 | 0.58 ± 0.01 |
| Cu3 | 1 | +5.544 ± 0.467 | 0.65 ± 0.04 |
| Cu4 | 1 | -5.077 ± 0.639 | 0.26 ± 0.01 |
| Ag1 | 1 | +5.361 ± 0.556 | 0.29 ± 0.01 |
| Ag2 | 1 | -7.497 ± 1.115 | 0.37 ± 0.03 |

| Site | Nucleus | C_Q (MHz) | Lines with no applied or hyperfine field (MHz) |
| --- | --- | --- | --- |
| Li1 | ⁷Li | -0.057 ± 0.002 | 0.031 |
| Li2 | ⁷Li | +0.025 ± <0.001 | 0.014 |
| Li3 | ⁷Li | +0.070 ± 0.018 | 0.038 |
| Li4 | ⁷Li | +0.079 ± 0.017 | 0.041 |
| Li5 | ⁷Li | +0.029 ± 0.003 | 0.015 |
| Li6 | ⁷Li | +0.049 ± 0.010 | 0.026 |
| Li7 | ⁷Li | -0.040 ± 0.009 | 0.020 |
| Li8 | ⁷Li | -0.036 ± 0.002 | 0.018 |
| Li9 | ⁷Li | -0.057 ± 0.002 | 0.029 |
| Li10 | ⁷Li | -0.013 ± 0.003 | 0.006 |
| Li11 | ⁷Li | +0.075 ± 0.015 | 0.038 |
| Li12 | ⁷Li | +0.017 ± 0.007 | 0.009 |
| Li13 | ⁷Li | -0.035 ± 0.009 | 0.020 |
| Li14 | ⁷Li | +0.030 ± 0.006 | 0.017 |
| Li15 | ⁷Li | +0.059 ± 0.015 | 0.030 |
| Li16 | ⁷Li | +0.042 ± 0.004 | 0.023 |
| Li17 | ⁷Li | -0.046 ± 0.001 | 0.024 |
| Li18 | ⁷Li | -0.029 ± 0.002 | 0.016 |
| Li19 | ⁷Li | +0.034 ± 0.009 | 0.017 |
| Na1 | ²³Na | -1.55 ± <0.01 | 0.86 |
| Na2 | ²³Na | -1.79 ± 0.02 | 1.01 |
| Na3 | ²³Na | -2.28 ± 0.04 | 1.23 |
| Na4 | ²³Na | +1.18 ± 0.04 | 0.60 |
| Na5 | ²³Na | -0.556 ± 0.010 | 0.285 |
| Cl1 | ³⁵Cl | +1.62 ± 0.03 | 0.82 |
| Cl2 | ³⁵Cl | +2.23 ± 0.16 | 1.20 |
| Cl3 | ³⁵Cl | -4.92 ± 0.98 | 2.48 |
| Cl4 | ³⁵Cl | +1.66 ± 0.17 | 0.91 |
| Cl5 | ³⁵Cl | -6.45 ± 1.10 | 3.36 |
| Cl6 | ³⁵Cl | -2.03 ± 0.55 | 1.02 |
| Cl7 | ³⁵Cl | -8.81 ± 1.47 | 4.44 |
| Cl8 | ³⁵Cl | -0.715 ± 0.034 | 0.397 |
| Cl9 | ³⁵Cl | -11.63 ± 1.07 | 6.15 |
| Cl10 | ³⁵Cl | -4.94 ± 0.21 | 2.72 |
| Cl11 | ³⁵Cl | +11.84 ± 1.43 | 6.04 |
| Cl12 | ³⁵Cl | +1.42 ± 0.05 | 0.77 |
| Cl13 | ³⁵Cl | -5.47 ± 1.15 | 2.77 |
| Cl14 | ³⁵Cl | -11.79 ± 1.06 | 6.53 |
| Cl15 | ³⁵Cl | -14.55 ± 1.56 | 7.35 |
| Cl16 | ³⁵Cl | -3.01 ± 0.73 | 1.64 |
| Cl17 | ³⁵Cl | -10.96 ± 1.05 | 5.50 |
| Cl18 | ³⁵Cl | -11.80 ± 1.29 | 5.96 |
| Cl19 | ³⁵Cl | -5.90 ± 1.30 | 2.95 |
| Cl20 | ³⁵Cl | +7.20 ± 1.13 | 3.75 |
| Cl21 | ³⁵Cl | +8.41 ± 1.12 | 4.68 |
| Cl22 | ³⁵Cl | -8.16 ± 1.14 | 4.08 |
| Cl23 | ³⁵Cl | -6.47 ± 0.95 | 3.24 |
| Cl24 | ³⁵Cl | +11.09 ± 1.28 | 6.04 |
| Cl25 | ³⁵Cl | +1.69 ± 0.05 | 0.85 |
| Cl26 | ³⁵Cl | -6.92 ± 0.96 | 3.49 |
| Cl27 | ³⁵Cl | +2.51 ± 0.04 | 1.28 |
| Cl28 | ³⁵Cl | -14.91 ± 1.68 | 7.53 |
| Cl29 | ³⁵Cl | -2.01 ± 0.16 | 1.08 |
| Cl30 | ³⁵Cl | +3.06 ± 0.03 | 1.56 |
| Cl31 | ³⁵Cl | -1.53 ± 0.09 | 0.78 |
| Cl32 | ³⁵Cl | +2.98 ± 0.27 | 1.56 |
| K1 | ³⁹K | -1.91 ± 0.01 | 0.99 |
| K2 | ³⁹K | -2.40 ± 0.02 | 1.23 |
| Cu1 | ⁶³Cu | +24.89 ± 2.83 | 12.70 |
| Cu2 | ⁶³Cu | -23.84 ± 2.30 | 12.58 |
| Cu3 | ⁶³Cu | -29.49 ± 2.49 | 15.75 |
| Cu4 | ⁶³Cu | +27.01 ± 3.40 | 13.65 |

### K2Na5Li19Cu4Ag2Cl32, polymorph F2, ordering F2-1

Within 0.02 Å its space group is P1, and its cell of 64 atoms has these vectors in Å, which fix x, y and z: a₁ = (9.7288, 0.0019, -0.0208); a₂ = (2.6911, 9.9886, -0.0018); a₃ = (2.6014, 4.4686, 12.2816). Each atom's number in VASP's tables for this cell (a supercell has its own), its site and its fractional coordinates are:

```
  1 Li1   0.20357 0.68720 0.39814
  2 Li2   0.43133 0.93943 0.27940
  3 Li3   0.05846 0.05665 0.23092
  4 Li4   0.67562 0.18235 0.16712
  5 Li5   0.81171 0.31173 0.34292
  6 Li6   0.31270 0.30294 0.11117
  7 Li7   0.43409 0.43425 0.28566
  8 Li8   0.91528 0.41306 0.06599
  9 Li9   0.05820 0.55368 0.23369
 10 Li10  0.67510 0.68067 0.17189
 11 Li11  0.31283 0.80005 0.11151
 12 Li12  0.56269 0.57083 0.45764
 13 Li13  0.80893 0.81475 0.34431
 14 Li14  0.56860 0.07115 0.45760
 15 Li15  0.94069 0.43606 0.51756
 16 Li16  0.31610 0.83061 0.56558
 17 Li17  0.31911 0.32321 0.57000
 18 Li18  0.94283 0.95708 0.51657
 19 Li19  0.19096 0.19349 0.39740
 20 Na1   0.93006 0.92506 0.05337
 21 Na2   0.55544 0.06014 0.97453
 22 Na3   0.45209 0.44383 0.77803
 23 Na4   0.56010 0.55626 0.97521
 24 Na5   0.06950 0.56800 0.71196
 25 Cl1   0.51227 0.69759 0.75224
 26 Cl2   0.18769 0.88252 0.92570
 27 Cl3   0.08801 0.83227 0.68394
 28 Cl4   0.30563 0.54960 0.11971
 29 Cl5   0.70056 0.98518 0.62620
 30 Cl6   0.44337 0.18460 0.77084
 31 Cl7   0.32906 0.07563 0.56427
 32 Cl8   0.54852 0.79944 0.99748
 33 Cl9   0.95398 0.20256 0.49890
 34 Cl10  0.70402 0.40745 0.64426
 35 Cl11  0.55826 0.32718 0.45434
 36 Cl12  0.82621 0.09386 0.85914
 37 Cl13  0.18928 0.44566 0.40148
 38 Cl14  0.91363 0.69452 0.53471
 39 Cl15  0.80944 0.56341 0.34862
 40 Cl16  0.08109 0.32612 0.67758
 41 Cl17  0.43646 0.68600 0.28575
 42 Cl18  0.18846 0.93585 0.39984
 43 Cl19  0.06220 0.79871 0.23730
 44 Cl20  0.32640 0.57064 0.57810
 45 Cl21  0.67538 0.92701 0.17551
 46 Cl22  0.43543 0.18583 0.28353
 47 Cl23  0.30022 0.05132 0.11263
 48 Cl24  0.55930 0.81842 0.45824
 49 Cl25  0.91772 0.17180 0.07947
 50 Cl26  0.68057 0.43019 0.17465
 51 Cl27  0.54131 0.30379 0.99239
 52 Cl28  0.80860 0.05863 0.34961
 53 Cl29  0.19722 0.47391 0.90580
 54 Cl30  0.92490 0.65962 0.06079
 55 Cl31  0.84066 0.49331 0.87008
 56 Cl32  0.06638 0.31133 0.22190
 57 K1    0.15184 0.19393 0.90493
 58 K2    0.81422 0.80883 0.83706
 59 Cu1   0.80164 0.33418 0.80987
 60 Cu2   0.16512 0.65654 0.96499
 61 Cu3   0.69173 0.72851 0.61865
 62 Cu4   0.65618 0.20938 0.63228
 63 Ag1   0.39810 0.94674 0.76925
 64 Ag2   0.04725 0.07432 0.70400
```

(This table is printed above, under “NMR shieldings of K2Na5Li19Cu4Ag2Cl32, polymorph F2”.)

The main run is in r²SCAN, on a 3×3×2 mesh of k-points. Its settings, its last cycles and its gradients are:

```
ENCUT = 600
LASPH = True
EDIFF = 1.28e-05
ISMEAR = 0
SIGMA = 0.03
METAGGA = R2SCAN
LEFG = True

       N       E                     dE             d eps       ncg     rms          rms(c)
DAV:  11    -0.502189602864E+03    0.16870E-04   -0.29290E-04  8672   0.537E-02    0.283E-02
DAV:  12    -0.502189579455E+03    0.23409E-04   -0.26610E-05  4560   0.254E-02    0.190E-02
DAV:  13    -0.502189580822E+03   -0.13675E-05   -0.20467E-05  4352   0.210E-02
   1 F= -.50218958E+03 E0= -.50218958E+03  d E =-.771669E-58

Electric field gradients (V/A^2)
---------------------------------------------------------------------
 ion       V_xx      V_yy      V_zz      V_xy      V_xz      V_yz
---------------------------------------------------------------------
   1       0.201    -0.275     0.073    -0.148    -0.394     0.104
   2      -0.125     0.137    -0.012     0.074     0.022    -0.004
   3      -0.145     0.359    -0.214     0.184    -0.385     0.210
   4      -0.392     0.254     0.138     0.171     0.339    -0.051
   5       0.005     0.146    -0.152     0.057    -0.491     0.141
   6      -0.164     0.098     0.066     0.101     0.557    -0.125
   7      -0.065     0.183    -0.118     0.077    -0.165     0.012
   8       0.352    -0.461     0.109    -0.309    -0.312    -0.012
   9      -0.021    -0.085     0.106    -0.037    -0.136    -0.084
  10       0.041    -0.088     0.047     0.035    -0.036    -0.007
  11       0.027    -0.074     0.047    -0.068     0.233    -0.104
  12      -0.052    -0.129     0.181    -0.006     0.345    -0.084
  13       0.045    -0.147     0.101    -0.045    -0.058     0.013
  14      -0.376     0.426    -0.050     0.168     0.223    -0.149
  15       0.030     0.064    -0.094     0.032    -0.260     0.024
  16      -0.196    -0.026     0.222     0.066     0.514    -0.114
  17      -0.168     0.033     0.134     0.041     0.399    -0.085
  18      -0.144     0.139     0.005     0.133    -0.081     0.042
  19      -0.355     0.411    -0.056     0.247     0.216    -0.057
  20       3.581    -2.639    -0.942     0.953    -0.057     0.450
  21       5.438    -9.297     3.860    -5.254     1.460     0.722
  22       1.817    -1.325    -0.492    -0.871     3.346    -0.844
  23       7.451   -10.924     3.473    -4.173     1.482    -0.564
  24       2.054    -2.124     0.070    -4.295     0.214    -0.090
  25     -11.151     9.295     1.857   -17.509   -54.259    14.219
  26     -26.954    27.424    -0.470    30.299   -36.522   -13.756
  27     -16.834    46.032   -29.198     6.114    -4.400    11.031
  28       0.898   -12.752    11.855    -3.305    27.882    -5.890
  29     -32.375    74.303   -41.928    16.045     3.235    14.332
  30     -12.890    14.509    -1.619    26.479   -21.611    -2.861
  31     -20.063    -9.325    29.388     1.506     7.400    -7.841
  32      -2.642    -6.562     9.205    -2.182    -1.170    -3.618
  33     -10.032    -1.184    11.216    -1.600    13.706    -5.841
  34     -21.773     8.488    13.284    37.568    29.590     6.178
  35      -7.096   -15.516    22.612    -2.596    12.285    -1.303
  36     -25.573    46.101   -20.528     5.915   -37.255   -16.053
  37       3.816     4.720    -8.536    -2.536     3.680     5.002
  38      27.341   -21.273    -6.068   -25.341   -44.888    18.691
  39       2.711    -1.595    -1.116    -3.370    -0.623     1.588
  40      -6.816    29.510   -22.694    18.026    -9.572   -10.256
  41       0.579    -2.736     2.157    -3.002    -0.511    -0.272
  42       3.106     1.579    -4.684    -0.871     0.036    -6.375
  43       1.049    -3.379     2.330    -0.535    -6.333     3.632
  44      -5.611     1.712     3.899     2.065     1.839    -2.102
  45      -5.385     6.940    -1.555    -2.042     0.404    -0.172
  46       2.681     0.878    -3.559    -0.059     0.122     1.097
  47      -9.731    11.093    -1.361     7.184    -1.248    -0.818
  48       2.670   -11.456     8.786     0.182    23.085    -2.849
  49       5.965    14.080   -20.044     0.739    -4.398    -1.132
  50       1.385    -0.671    -0.714    -0.776    -4.070     0.171
  51      -9.721   -12.425    22.146     0.281    -1.662    -3.125
  52       8.683     8.475   -17.158    -1.747     1.016    -3.000
  53     -46.911    55.028    -8.117    18.538     1.368    29.221
  54      23.482   -14.461    -9.021    -7.111   -25.674     7.781
  55     -21.934    37.143   -15.208    40.968     8.683    43.546
  56       3.488    -2.968    -0.520    -3.899    -0.557    -0.021
  57       4.391    10.430   -14.821     2.663     5.767    -1.073
  58       5.075     7.361   -12.437     2.342     3.436     5.845
  59      52.648   -45.595    -7.053   -36.463   -37.479     4.294
  60      20.712   -42.394    21.682   -17.412    -1.050    -6.513
  61     -27.854    46.257   -18.403    24.059    32.992   -10.703
  62      29.759   -44.693    14.933   -24.014     9.059    -6.244
  63      50.286   -43.863    -6.423   -15.954    19.148     0.154
  64      56.972   -71.572    14.600   -20.007    26.377    -6.626
```

For an error bar it is repeated in LAK, on a 3×3×2 mesh of k-points. Its settings, its last cycles and its gradients are:

```
ENCUT = 600
LASPH = True
EDIFF = 1.28e-05
ISMEAR = 0
SIGMA = 0.03
METAGGA = LAK
LEFG = True

       N       E                     dE             d eps       ncg     rms          rms(c)
DAV:  11    -0.757410599570E+02   -0.52715E-04   -0.73878E-06  4296   0.203E-02    0.518E-02
DAV:  12    -0.757411583057E+02   -0.98349E-04   -0.15399E-04  7496   0.592E-02    0.464E-02
DAV:  13    -0.757411488801E+02    0.94256E-05   -0.74507E-05  6808   0.254E-02
   1 F= -.75741149E+02 E0= -.75741149E+02  d E =-.181048E-47

Electric field gradients (V/A^2)
---------------------------------------------------------------------
 ion       V_xx      V_yy      V_zz      V_xy      V_xz      V_yz
---------------------------------------------------------------------
   1       0.192    -0.241     0.049    -0.131    -0.344     0.089
   2      -0.146     0.196    -0.050     0.101     0.027    -0.006
   3      -0.152     0.474    -0.322     0.224    -0.492     0.241
   4      -0.467     0.335     0.132     0.221     0.437    -0.076
   5      -0.000     0.217    -0.217     0.084    -0.566     0.166
   6      -0.242     0.196     0.046     0.133     0.579    -0.149
   7      -0.079     0.271    -0.192     0.111    -0.221     0.032
   8       0.369    -0.515     0.146    -0.326    -0.267     0.008
   9      -0.033    -0.078     0.111    -0.027    -0.161    -0.072
  10       0.020    -0.060     0.040     0.049    -0.011    -0.009
  11      -0.016    -0.033     0.049    -0.023     0.248    -0.090
  12      -0.071    -0.091     0.163     0.009     0.338    -0.090
  13       0.035    -0.135     0.100    -0.035    -0.078     0.024
  14      -0.457     0.526    -0.069     0.213     0.288    -0.171
  15       0.051     0.034    -0.085     0.022    -0.303     0.036
  16      -0.241     0.068     0.172     0.115     0.541    -0.101
  17      -0.214     0.112     0.103     0.073     0.431    -0.107
  18      -0.111     0.087     0.024     0.156    -0.072     0.052
  19      -0.430     0.509    -0.079     0.307     0.283    -0.076
  20       3.404    -2.470    -0.935     0.861    -0.088     0.486
  21       5.288    -9.177     3.889    -5.107     1.405     0.675
  22       1.816    -1.412    -0.404    -0.953     3.282    -0.750
  23       7.273   -10.749     3.477    -4.154     1.395    -0.511
  24       2.117    -2.261     0.145    -4.217     0.150    -0.129
  25      -8.716     5.180     3.535   -14.676   -49.207    12.468
  26     -25.510    27.057    -1.546    27.857   -32.232   -11.068
  27     -12.683    38.806   -26.123     5.028    -4.330     9.204
  28       0.978   -10.989    10.011    -2.821    23.489    -4.772
  29     -29.107    66.257   -37.150    13.820     4.219    13.473
  30     -12.858    12.376     0.482    22.757   -17.325    -3.287
  31     -18.408    -5.844    24.253     2.210     7.054    -7.250
  32      -3.097    -4.497     7.594    -1.386    -2.217    -3.325
  33      -9.276     1.004     8.272    -1.168    12.570    -5.276
  34     -19.037     6.383    12.654    33.485    25.827     5.941
  35      -5.920   -13.207    19.127    -2.196     9.473    -0.400
  36     -23.145    42.979   -19.833     6.932   -33.296   -16.125
  37       3.624     5.099    -8.723    -2.652     3.750     5.274
  38      24.913   -20.096    -4.817   -23.213   -41.149    17.109
  39       2.547    -1.603    -0.944    -3.154    -0.740     1.838
  40      -5.895    25.984   -20.089    15.678    -6.863    -9.107
  41       0.604    -2.770     2.165    -3.064    -0.428    -0.275
  42       3.225     1.475    -4.700    -0.541    -0.189    -6.569
  43       0.754    -4.080     3.327    -0.541    -5.942     3.610
  44      -4.968     0.597     4.370     1.739     2.313    -1.971
  45      -5.108     5.852    -0.744    -2.504     0.517    -0.182
  46       3.096     0.761    -3.857    -0.123     0.001     1.107
  47      -9.596    10.154    -0.558     6.812    -1.316    -0.831
  48       2.299    -9.278     6.979     0.318    19.500    -2.592
  49       6.090    14.001   -20.090     0.870    -4.367    -0.965
  50       0.994    -1.180     0.186    -0.686    -2.798    -0.171
  51      -9.967   -10.248    20.215     1.023     0.145    -3.566
  52       8.692     8.696   -17.387    -1.841     0.972    -3.134
  53     -44.073    49.977    -5.904    17.428     0.333    26.221
  54      19.433   -11.494    -7.939    -5.964   -21.685     7.066
  55     -20.258    34.155   -13.898    37.504     6.415    40.585
  56       3.104    -2.930    -0.173    -3.996    -0.976     0.043
  57       4.370    10.448   -14.819     2.584     6.064    -0.883
  58       5.077     7.239   -12.316     2.349     3.336     5.679
  59      56.937   -50.491    -6.447   -40.325   -40.467     3.999
  60      23.357   -47.739    24.382   -19.594    -0.995    -7.289
  61     -30.731    49.896   -19.165    26.338    38.637   -12.190
  62      32.949   -50.648    17.700   -26.844     9.643    -6.811
  63      56.142   -49.780    -6.362   -18.024    22.001     0.276
  64      63.943   -81.845    17.902   -23.273    29.192    -7.124
```

At Cu1, atom 59 of the table, the tensor's principal values are -21.29, -59.09 and 80.38 V/Å². As 1 V/Å² is 10²⁰ V/m², Vzz = 8.038×10²¹ V/m², and η = |-2.129 − (-5.909)|/8.038 = 0.47. Its coupling is C_Q = eQVzz/h = 0.02418 × (-220) × (8.038) = -42.759 MHz.

| Site | Atoms | Vzz (10²¹ V/m²) | η |
| --- | --- | --- | --- |
| Li1 | 1 | +0.057 ± 0.007 | 0.11 ± <0.01 |
| Li2 | 1 | +0.016 ± 0.007 | 0.89 ± 0.29 |
| Li3 | 1 | -0.064 ± 0.018 | 0.36 ± <0.01 |
| Li4 | 1 | -0.059 ± 0.015 | 0.10 ± <0.01 |
| Li5 | 1 | -0.060 ± 0.012 | 0.45 ± 0.13 |
| Li6 | 1 | -0.065 ± 0.009 | 0.61 ± 0.24 |
| Li7 | 1 | -0.027 ± 0.011 | 0.57 ± 0.05 |
| Li8 | 1 | +0.062 ± 0.001 | 0.87 ± 0.08 |
| Li9 | 1 | +0.020 ± 0.002 | 0.75 ± 0.15 |
| Li10 | 1 | -0.010 ± 0.001 | 0.76 ± 0.42 |
| Li11 | 1 | +0.031 ± 0.002 | 0.30 ± 0.38 |
| Li12 | 1 | +0.044 ± 0.002 | 0.42 ± 0.17 |
| Li13 | 1 | -0.016 ± <0.001 | 0.81 ± <0.01 |
| Li14 | 1 | -0.054 ± 0.013 | 0.79 ± 0.03 |
| Li15 | 1 | -0.030 ± 0.003 | 0.56 ± 0.21 |
| Li16 | 1 | +0.057 ± 0.007 | 0.98 ± 0.29 |
| Li17 | 1 | -0.046 ± 0.008 | 0.82 ± 0.29 |
| Li18 | 1 | -0.023 ± <0.001 | 0.66 ± 0.13 |
| Li19 | 1 | -0.053 ± 0.013 | 0.82 ± 0.02 |
| Na1 | 1 | +0.372 ± 0.020 | 0.55 ± <0.01 |
| Na2 | 1 | -1.106 ± 0.019 | 0.36 ± 0.01 |
| Na3 | 1 | +0.445 ± 0.003 | 0.30 ± 0.05 |
| Na4 | 1 | -1.183 ± 0.017 | 0.49 ± 0.01 |
| Na5 | 1 | -0.481 ± 0.001 | 0.98 ± 0.03 |
| Cl1 | 1 | +5.983 ± 0.544 | 0.99 ± 0.07 |
| Cl2 | 1 | -5.644 ± 0.462 | 1.00 ± 0.04 |
| Cl3 | 1 | +4.807 ± 0.762 | 0.35 ± 0.08 |
| Cl4 | 1 | +3.570 ± 0.556 | 0.24 ± 0.01 |
| Cl5 | 1 | +7.845 ± 0.842 | 0.12 ± 0.01 |
| Cl6 | 1 | -3.766 ± 0.558 | 0.92 ± 0.01 |
| Cl7 | 1 | +3.186 ± 0.504 | 0.37 ± 0.15 |
| Cl8 | 1 | +1.003 ± 0.130 | 0.66 ± 0.18 |
| Cl9 | 1 | +1.964 ± 0.305 | 0.71 ± 0.21 |
| Cl10 | 1 | -5.427 ± 0.638 | 0.80 ± 0.01 |
| Cl11 | 1 | +2.714 ± 0.480 | 0.21 ± 0.04 |
| Cl12 | 1 | -6.082 ± 0.560 | 0.74 ± 0.08 |
| Cl13 | 1 | -1.143 ± 0.034 | 0.24 ± 0.03 |
| Cl14 | 1 | +6.945 ± 0.574 | 0.08 ± 0.02 |
| Cl15 | 1 | +0.485 ± 0.018 | 0.61 ± 0.06 |
| Cl16 | 1 | +3.972 ± 0.509 | 0.37 ± 0.04 |
| Cl17 | 1 | -0.454 ± 0.007 | 0.14 ± 0.03 |
| Cl18 | 1 | -0.867 ± 0.022 | 0.33 ± 0.05 |
| Cl19 | 1 | +0.884 ± 0.006 | 0.45 ± 0.04 |
| Cl20 | 1 | -0.667 ± 0.047 | 0.56 ± 0.19 |
| Cl21 | 1 | +0.728 ± 0.087 | 0.58 ± 0.20 |
| Cl22 | 1 | -0.382 ± 0.029 | 0.41 ± 0.10 |
| Cl23 | 1 | +1.342 ± 0.104 | 0.80 ± 0.11 |
| Cl24 | 1 | +2.912 ± 0.475 | 0.25 ± 0.03 |
| Cl25 | 1 | -2.080 ± 0.002 | 0.37 ± 0.01 |
| Cl26 | 1 | +0.464 ± 0.118 | 0.68 ± 0.24 |
| Cl27 | 1 | +2.251 ± 0.189 | 0.13 ± 0.02 |
| Cl28 | 1 | -1.753 ± 0.025 | 0.21 ± 0.01 |
| Cl29 | 1 | +6.920 ± 0.634 | 0.46 ± 0.06 |
| Cl30 | 1 | +3.947 ± 0.640 | 0.24 ± 0.04 |
| Cl31 | 1 | +7.796 ± 0.649 | 0.30 ± 0.04 |
| Cl32 | 1 | +0.536 ± 0.012 | 0.80 ± 0.09 |
| K1 | 1 | -1.653 ± 0.013 | 0.39 ± 0.01 |
| K2 | 1 | -1.442 ± 0.021 | 0.50 ± <0.01 |
| Cu1 | 1 | +8.038 ± 0.688 | 0.47 ± 0.03 |
| Cu2 | 1 | -4.750 ± 0.596 | 0.07 ± <0.01 |
| Cu3 | 1 | -6.234 ± 0.818 | 0.71 ± 0.08 |
| Cu4 | 1 | -5.195 ± 0.677 | 0.58 ± 0.04 |
| Ag1 | 1 | +5.842 ± 0.724 | 0.60 ± 0.02 |
| Ag2 | 1 | -7.469 ± 1.084 | 0.95 ± 0.04 |

| Site | Nucleus | C_Q (MHz) | Lines with no applied or hyperfine field (MHz) |
| --- | --- | --- | --- |
| Li1 | ⁷Li | -0.056 ± 0.007 | 0.028 |
| Li2 | ⁷Li | -0.015 ± 0.006 | 0.009 |
| Li3 | ⁷Li | +0.062 ± 0.017 | 0.032 |
| Li4 | ⁷Li | +0.057 ± 0.015 | 0.029 |
| Li5 | ⁷Li | +0.058 ± 0.012 | 0.030 |
| Li6 | ⁷Li | +0.063 ± 0.008 | 0.033 |
| Li7 | ⁷Li | +0.026 ± 0.011 | 0.014 |
| Li8 | ⁷Li | -0.060 ± 0.001 | 0.034 |
| Li9 | ⁷Li | -0.020 ± 0.002 | 0.011 |
| Li10 | ⁷Li | +0.009 ± 0.001 | 0.005 |
| Li11 | ⁷Li | -0.030 ± 0.002 | 0.015 |
| Li12 | ⁷Li | -0.042 ± 0.002 | 0.022 |
| Li13 | ⁷Li | +0.015 ± <0.001 | 0.008 |
| Li14 | ⁷Li | +0.052 ± 0.013 | 0.029 |
| Li15 | ⁷Li | +0.029 ± 0.003 | 0.015 |
| Li16 | ⁷Li | -0.055 ± 0.007 | 0.032 |
| Li17 | ⁷Li | +0.044 ± 0.008 | 0.024 |
| Li18 | ⁷Li | +0.022 ± <0.001 | 0.012 |
| Li19 | ⁷Li | +0.051 ± 0.013 | 0.028 |
| Na1 | ²³Na | +0.936 ± 0.049 | 0.491 |
| Na2 | ²³Na | -2.78 ± 0.05 | 1.42 |
| Na3 | ²³Na | +1.12 ± 0.01 | 0.57 |
| Na4 | ²³Na | -2.98 ± 0.04 | 1.55 |
| Na5 | ²³Na | -1.21 ± <0.01 | 0.69 |
| Cl1 | ³⁵Cl | -11.82 ± 1.07 | 6.81 |
| Cl2 | ³⁵Cl | +11.15 ± 0.91 | 6.43 |
| Cl3 | ³⁵Cl | -9.50 ± 1.51 | 4.85 |
| Cl4 | ³⁵Cl | -7.05 ± 1.10 | 3.56 |
| Cl5 | ³⁵Cl | -15.50 ± 1.66 | 7.77 |
| Cl6 | ³⁵Cl | +7.44 ± 1.10 | 4.22 |
| Cl7 | ³⁵Cl | -6.29 ± 1.00 | 3.22 |
| Cl8 | ³⁵Cl | -1.98 ± 0.26 | 1.06 |
| Cl9 | ³⁵Cl | -3.88 ± 0.60 | 2.10 |
| Cl10 | ³⁵Cl | +10.72 ± 1.26 | 5.91 |
| Cl11 | ³⁵Cl | -5.36 ± 0.95 | 2.70 |
| Cl12 | ³⁵Cl | +12.01 ± 1.11 | 6.53 |
| Cl13 | ³⁵Cl | +2.26 ± 0.07 | 1.14 |
| Cl14 | ³⁵Cl | -13.72 ± 1.13 | 6.87 |
| Cl15 | ³⁵Cl | -0.958 ± 0.035 | 0.508 |
| Cl16 | ³⁵Cl | -7.85 ± 1.00 | 4.01 |
| Cl17 | ³⁵Cl | +0.898 ± 0.013 | 0.450 |
| Cl18 | ³⁵Cl | +1.71 ± 0.04 | 0.87 |
| Cl19 | ³⁵Cl | -1.75 ± 0.01 | 0.90 |
| Cl20 | ³⁵Cl | +1.32 ± 0.09 | 0.69 |
| Cl21 | ³⁵Cl | -1.44 ± 0.17 | 0.76 |
| Cl22 | ³⁵Cl | +0.754 ± 0.057 | 0.387 |
| Cl23 | ³⁵Cl | -2.65 ± 0.20 | 1.46 |
| Cl24 | ³⁵Cl | -5.75 ± 0.94 | 2.91 |
| Cl25 | ³⁵Cl | +4.11 ± <0.01 | 2.10 |
| Cl26 | ³⁵Cl | -0.916 ± 0.234 | 0.492 |
| Cl27 | ³⁵Cl | -4.45 ± 0.37 | 2.23 |
| Cl28 | ³⁵Cl | +3.46 ± 0.05 | 1.74 |
| Cl29 | ³⁵Cl | -13.67 ± 1.25 | 7.07 |
| Cl30 | ³⁵Cl | -7.80 ± 1.26 | 3.94 |
| Cl31 | ³⁵Cl | -15.40 ± 1.28 | 7.82 |
| Cl32 | ³⁵Cl | -1.06 ± 0.02 | 0.58 |
| K1 | ³⁹K | -2.41 ± 0.02 | 1.24 |
| K2 | ³⁹K | -2.10 ± 0.03 | 1.09 |
| Cu1 | ⁶³Cu | -42.8 ± 3.7 | 22.2 |
| Cu2 | ⁶³Cu | +25.27 ± 3.17 | 12.64 |
| Cu3 | ⁶³Cu | +33.2 ± 4.4 | 17.9 |
| Cu4 | ⁶³Cu | +27.63 ± 3.60 | 14.57 |

### LiCl, a competing phase

Within 0.02 Å its space group is Fm-3m, and its cell of 2 atoms has these vectors in Å, which fix x, y and z: a₁ = (0.0000, 2.5422, 2.5422); a₂ = (2.5422, 0.0000, 2.5422); a₃ = (2.5422, 2.5422, 0.0000). Each atom's number in VASP's tables for this cell (a supercell has its own), its site and its fractional coordinates are:

```
  1 Li1   0.50000 0.50000 0.50000
  2 Cl1   0.00000 0.00000 0.00000
```

| Site | Atoms in the cell | Neighbours (within 1.2 times either atom's nearest, as they are or scaled by covalent radii, with no atom but hydrogen between; a cation among anions lists only those) |
| --- | --- | --- |
| Li1 | 1 | 6 Cl at 2.54 Å |
| Cl1 | 1 | 6 Li at 2.54 Å |

The main run is in r²SCAN, on a 8×8×8 mesh of k-points. Its settings, its last cycles and its gradients are:

```
ENCUT = 600
LASPH = True
EDIFF = 4e-07
ISMEAR = 0
SIGMA = 0.03
METAGGA = R2SCAN
LEFG = True

       N       E                     dE             d eps       ncg     rms          rms(c)
DAV:   5    -0.143257494554E+02   -0.46792E-07   -0.15063E-05  1408   0.426E-02    0.141E-02
DAV:   6    -0.143257467180E+02    0.27374E-05   -0.60518E-07  1152   0.704E-03    0.231E-03
DAV:   7    -0.143257465996E+02    0.11840E-06   -0.13629E-08   816   0.679E-04
   1 F= -.14325747E+02 E0= -.14325747E+02  d E =-.208074E-53

Electric field gradients (V/A^2)
---------------------------------------------------------------------
 ion       V_xx      V_yy      V_zz      V_xy      V_xz      V_yz
---------------------------------------------------------------------
   1       0.000     0.000    -0.000    -0.001    -0.001    -0.001
   2       0.000     0.000    -0.000     0.000     0.000     0.000
```

For an error bar it is repeated in LAK, on a 8×8×8 mesh of k-points. Its settings, its last cycles and its gradients are:

```
ENCUT = 600
LASPH = True
EDIFF = 4e-07
ISMEAR = 0
SIGMA = 0.03
METAGGA = LAK
LEFG = True

       N       E                     dE             d eps       ncg     rms          rms(c)
DAV:   7    -0.769925628218E+01    0.82927E-05   -0.20505E-07  1008   0.353E-03    0.228E-03
DAV:   8    -0.769925710926E+01   -0.82708E-06   -0.31235E-09   624   0.467E-04    0.848E-04
DAV:   9    -0.769925741198E+01   -0.30271E-06   -0.21181E-09   496   0.235E-04
   1 F= -.76992574E+01 E0= -.76992574E+01  d E =-.355668E-23

Electric field gradients (V/A^2)
---------------------------------------------------------------------
 ion       V_xx      V_yy      V_zz      V_xy      V_xz      V_yz
---------------------------------------------------------------------
   1       0.000     0.000    -0.000    -0.001    -0.001    -0.001
   2       0.000     0.000    -0.000     0.000     0.000     0.000
```

Every gradient is under 0.005×10²¹ V/m², which is the numerical noise.

| Site | Atoms | Vzz (10²¹ V/m²) | η |
| --- | --- | --- | --- |
| Li1 | 1 | +0.000 ± <0.001 | none |
| Cl1 | 1 | +0.000 ± <0.001 | none |

### NaCl, a competing phase

Within 0.02 Å its space group is Fm-3m, and its cell of 2 atoms has these vectors in Å, which fix x, y and z: a₁ = (0.0000, 2.7758, 2.7758); a₂ = (2.7758, 0.0000, 2.7758); a₃ = (2.7758, 2.7758, 0.0000). Each atom's number in VASP's tables for this cell (a supercell has its own), its site and its fractional coordinates are:

```
  1 Na1   0.50000 0.50000 0.50000
  2 Cl1   0.00000 0.00000 0.00000
```

| Site | Atoms in the cell | Neighbours (within 1.2 times either atom's nearest, as they are or scaled by covalent radii, with no atom but hydrogen between; a cation among anions lists only those) |
| --- | --- | --- |
| Na1 | 1 | 6 Cl at 2.78 Å |
| Cl1 | 1 | 6 Na at 2.78 Å |

The main run is in r²SCAN, on a 7×7×7 mesh of k-points. Its settings, its last cycles and its gradients are:

```
ENCUT = 600
LASPH = True
EDIFF = 4e-07
ISMEAR = 0
SIGMA = 0.03
METAGGA = R2SCAN
LEFG = True

       N       E                     dE             d eps       ncg     rms          rms(c)
DAV:   7    -0.137950137637E+02   -0.15599E-05   -0.26229E-08   688   0.132E-03    0.201E-03
DAV:   8    -0.137950163117E+02   -0.25480E-05   -0.39344E-08   448   0.155E-03    0.515E-04
DAV:   9    -0.137950162436E+02    0.68052E-07   -0.12973E-09   352   0.283E-04
   1 F= -.13795016E+02 E0= -.13795016E+02  d E =-.592396E-26

Electric field gradients (V/A^2)
---------------------------------------------------------------------
 ion       V_xx      V_yy      V_zz      V_xy      V_xz      V_yz
---------------------------------------------------------------------
   1       0.000     0.000    -0.000    -0.001    -0.001    -0.001
   2      -0.000    -0.000     0.000     0.001     0.001     0.001
```

For an error bar it is repeated in LAK, on a 7×7×7 mesh of k-points. Its settings, its last cycles and its gradients are:

```
ENCUT = 600
LASPH = True
EDIFF = 4e-07
ISMEAR = 0
SIGMA = 0.03
METAGGA = LAK
LEFG = True

       N       E                     dE             d eps       ncg     rms          rms(c)
DAV:   8    -0.444564236026E+01    0.13367E-05   -0.39073E-08   512   0.149E-03    0.106E-03
DAV:   9    -0.444564114394E+01    0.12163E-05   -0.41915E-09   384   0.489E-04    0.264E-04
DAV:  10    -0.444564108300E+01    0.60935E-07   -0.40311E-10   384   0.148E-04
   1 F= -.44456411E+01 E0= -.44456411E+01  d E =-.352215E-34

Electric field gradients (V/A^2)
---------------------------------------------------------------------
 ion       V_xx      V_yy      V_zz      V_xy      V_xz      V_yz
---------------------------------------------------------------------
   1       0.000     0.000    -0.000    -0.000    -0.000    -0.000
   2      -0.000    -0.000     0.000     0.001     0.001     0.001
```

Every gradient is under 0.005×10²¹ V/m², which is the numerical noise.

| Site | Atoms | Vzz (10²¹ V/m²) | η |
| --- | --- | --- | --- |
| Na1 | 1 | +0.000 ± <0.001 | none |
| Cl1 | 1 | +0.000 ± <0.001 | none |

### K2CuCl3, a competing phase

Within 0.02 Å its space group is Pnma, and its cell of 24 atoms has these vectors in Å, which fix x, y and z: a₁ = (0.0000, -4.0644, 0.0000); a₂ = (-11.8577, 0.0000, 0.0000); a₃ = (0.0000, 0.0000, -12.4078). Each atom's number in VASP's tables for this cell (a supercell has its own), its site and its fractional coordinates are:

(This output is printed above, under “NMR shieldings of K2Na5Li19Cu4Ag2Cl32, polymorph F2”.)

(This table is printed above, under “NMR shieldings of K2Na5Li19Cu4Ag2Cl32, polymorph F2”.)

The main run is in r²SCAN, on a 6×2×2 mesh of k-points. Its settings, its last cycles and its gradients are:

```
ENCUT = 600
LASPH = True
EDIFF = 4.8e-06
ISMEAR = 0
SIGMA = 0.03
METAGGA = R2SCAN
LEFG = True

       N       E                     dE             d eps       ncg     rms          rms(c)
DAV:  10    -0.224046684812E+03    0.14824E-04   -0.48323E-05  4280   0.244E-02    0.142E-02
DAV:  11    -0.224046689781E+03   -0.49685E-05   -0.13958E-05  3504   0.228E-02    0.669E-03
DAV:  12    -0.224046689990E+03   -0.20894E-06   -0.36555E-06  2568   0.117E-02
   1 F= -.22404669E+03 E0= -.22404669E+03  d E =-.408237E-11

Electric field gradients (V/A^2)
---------------------------------------------------------------------
 ion       V_xx      V_yy      V_zz      V_xy      V_xz      V_yz
---------------------------------------------------------------------
   1     -61.882    89.198   -27.315    -0.000    18.100    -0.000
   2     -61.882    89.198   -27.315    -0.000   -18.100    -0.000
   3     -61.882    89.198   -27.315    -0.000   -18.100     0.000
   4     -61.882    89.198   -27.315    -0.000    18.100     0.000
   5      54.272   -42.694   -11.577     0.000    29.501     0.000
   6      54.272   -42.694   -11.577    -0.000    29.501     0.000
   7       8.559   -37.283    28.724     0.000   -44.717     0.000
   8       8.559   -37.283    28.724    -0.000    44.717     0.000
   9       8.559   -37.283    28.724    -0.000   -44.717     0.000
  10      54.272   -42.694   -11.577    -0.000   -29.501     0.000
  11       8.559   -37.283    28.724     0.000    44.717     0.000
  12      54.272   -42.694   -11.577     0.000   -29.501    -0.000
  13      -1.763     0.839     0.923     0.000    -0.435    -0.000
  14      -3.698    11.685    -7.987    -0.000     5.881    -0.000
  15      -1.763     0.839     0.923     0.000     0.435    -0.000
  16      -3.698    11.685    -7.987    -0.000     5.881    -0.000
  17      -1.763     0.839     0.923    -0.000     0.435     0.000
  18      -3.698    11.685    -7.987     0.000    -5.881    -0.000
  19      -1.763     0.839     0.923    -0.000    -0.435    -0.000
  20      -3.698    11.685    -7.987     0.000    -5.881     0.000
  21     -16.136     2.110    14.026    -0.000    -8.430     0.000
  22     -16.136     2.110    14.026     0.000     8.430     0.000
  23     -16.136     2.110    14.026     0.000    -8.430     0.000
  24     -16.136     2.110    14.026     0.000     8.430    -0.000
```

For an error bar it is repeated in LAK, on a 6×2×2 mesh of k-points. Its settings, its last cycles and its gradients are:

```
ENCUT = 600
LASPH = True
EDIFF = 4.8e-06
ISMEAR = 0
SIGMA = 0.03
METAGGA = LAK
LEFG = True

       N       E                     dE             d eps       ncg     rms          rms(c)
DAV:   8     0.951550277568E+01   -0.26986E-03   -0.12978E-04  5840   0.662E-02    0.347E-02
DAV:   9     0.951547915119E+01   -0.23624E-04   -0.35251E-05  4176   0.422E-02    0.154E-02
DAV:  10     0.951548240378E+01    0.32526E-05   -0.88253E-06  3056   0.168E-02
   1 F= 0.95154824E+01 E0= 0.95154824E+01  d E =-.523546E-27

Electric field gradients (V/A^2)
---------------------------------------------------------------------
 ion       V_xx      V_yy      V_zz      V_xy      V_xz      V_yz
---------------------------------------------------------------------
   1     -54.939    80.181   -25.242    -0.000    16.694    -0.000
   2     -54.939    80.181   -25.242    -0.000   -16.694    -0.000
   3     -54.939    80.181   -25.242     0.000   -16.694     0.000
   4     -54.939    80.181   -25.242    -0.000    16.694     0.000
   5      47.283   -38.373    -8.911    -0.000    26.253     0.000
   6      47.283   -38.373    -8.911    -0.000    26.253     0.000
   7       7.785   -32.842    25.057     0.000   -39.518     0.000
   8       7.785   -32.842    25.057    -0.000    39.518     0.000
   9       7.785   -32.842    25.057    -0.000   -39.518     0.000
  10      47.283   -38.373    -8.911    -0.000   -26.253     0.000
  11       7.785   -32.842    25.057     0.000    39.518     0.000
  12      47.283   -38.373    -8.911     0.000   -26.253     0.000
  13      -2.055     0.784     1.271     0.000    -0.253     0.000
  14      -3.285    11.315    -8.030    -0.000     5.410    -0.000
  15      -2.055     0.784     1.271     0.000     0.253    -0.000
  16      -3.285    11.315    -8.030    -0.000     5.410    -0.000
  17      -2.055     0.784     1.271    -0.000     0.253     0.000
  18      -3.285    11.315    -8.030     0.000    -5.410     0.000
  19      -2.055     0.784     1.271    -0.000    -0.253    -0.000
  20      -3.285    11.315    -8.030     0.000    -5.410     0.000
  21     -16.409     1.531    14.879    -0.000    -8.289     0.000
  22     -16.409     1.531    14.879     0.000     8.289     0.000
  23     -16.409     1.531    14.879     0.000    -8.289     0.000
  24     -16.409     1.531    14.879     0.000     8.289    -0.000
```

At Cu1, atom 21 of the table, the tensor's principal values are 2.11, 16.22 and -18.33 V/Å². As 1 V/Å² is 10²⁰ V/m², Vzz = -1.833×10²¹ V/m², and η = |0.211 − (1.622)|/1.833 = 0.77. Its coupling is C_Q = eQVzz/h = 0.02418 × (-220) × (-1.833) = 9.752 MHz.

| Site | Atoms | Vzz (10²¹ V/m²) | η |
| --- | --- | --- | --- |
| Cl1 | 4 | +8.920 ± 0.902 | 0.56 ± <0.01 |
| Cl2 | 4 | +6.556 ± 0.792 | 0.30 ± 0.03 |
| Cl3 | 4 | +6.448 ± 0.761 | 0.16 ± <0.01 |
| K1 | 4 | -0.183 ± 0.024 | 0.08 ± 0.16 |
| K2 | 4 | -1.210 ± 0.054 | 0.93 ± 0.03 |
| Cu1 | 4 | -1.833 ± 0.014 | 0.77 ± 0.06 |

| Site | Nucleus | C_Q (MHz) | Lines with no applied or hyperfine field (MHz) |
| --- | --- | --- | --- |
| Cl1 | ³⁵Cl | -17.62 ± 1.78 | 9.26 |
| Cl2 | ³⁵Cl | -12.95 ± 1.56 | 6.57 |
| Cl3 | ³⁵Cl | -12.74 ± 1.50 | 6.40 |
| K1 | ³⁹K | -0.267 ± 0.035 | 0.134 |
| K2 | ³⁹K | -1.76 ± 0.08 | 1.00 |
| Cu1 | ⁶³Cu | +9.75 ± 0.07 | 5.34 |

### CuCl, a competing phase

Within 0.02 Å its space group is F-43m, and its cell of 2 atoms has these vectors in Å, which fix x, y and z: a₁ = (0.0000, 2.6607, 2.6607); a₂ = (2.6607, 0.0000, 2.6607); a₃ = (2.6607, 2.6607, 0.0000). Each atom's number in VASP's tables for this cell (a supercell has its own), its site and its fractional coordinates are:

```
  1 Cl1   0.50000 0.50000 0.50000
  2 Cu1   0.75000 0.75000 0.75000
```

| Site | Atoms in the cell | Neighbours (within 1.2 times either atom's nearest, as they are or scaled by covalent radii, with no atom but hydrogen between; a cation among anions lists only those) |
| --- | --- | --- |
| Cl1 | 1 | 4 Cu at 2.30 Å |
| Cu1 | 1 | 4 Cl at 2.30 Å |

The main run is in r²SCAN, on a 8×8×8 mesh of k-points. Its settings, its last cycles and its gradients are:

```
ENCUT = 600
LASPH = True
EDIFF = 4e-07
ISMEAR = 0
SIGMA = 0.03
METAGGA = R2SCAN
LEFG = True

       N       E                     dE             d eps       ncg     rms          rms(c)
DAV:   6    -0.179713998637E+02   -0.30700E-05   -0.11496E-05  2336   0.192E-02    0.593E-03
DAV:   7    -0.179714008516E+02   -0.98796E-06   -0.11655E-06  2400   0.669E-03    0.399E-03
DAV:   8    -0.179714012305E+02   -0.37892E-06   -0.17180E-07  2256   0.259E-03
   1 F= -.17971401E+02 E0= -.17971401E+02  d E =-.141052E-61

Electric field gradients (V/A^2)
---------------------------------------------------------------------
 ion       V_xx      V_yy      V_zz      V_xy      V_xz      V_yz
---------------------------------------------------------------------
   1       0.000     0.000    -0.000     0.001     0.001     0.001
   2      -0.000    -0.000     0.000    -0.021    -0.021    -0.021
```

For an error bar it is repeated in LAK, on a 8×8×8 mesh of k-points. Its settings, its last cycles and its gradients are:

```
ENCUT = 600
LASPH = True
EDIFF = 4e-07
ISMEAR = 0
SIGMA = 0.03
METAGGA = LAK
LEFG = True

       N       E                     dE             d eps       ncg     rms          rms(c)
DAV:   8     0.106991142013E+02   -0.22772E-04   -0.34137E-06  2096   0.155E-02    0.163E-03
DAV:   9     0.106991115667E+02   -0.26346E-05   -0.16519E-07  1936   0.263E-03    0.111E-03
DAV:  10     0.106991114340E+02   -0.13269E-06   -0.20742E-08  1136   0.122E-03
   1 F= 0.10699111E+02 E0= 0.10699111E+02  d E =-.777358E-28

Electric field gradients (V/A^2)
---------------------------------------------------------------------
 ion       V_xx      V_yy      V_zz      V_xy      V_xz      V_yz
---------------------------------------------------------------------
   1       0.000     0.000    -0.000     0.001     0.001     0.001
   2       0.000     0.000    -0.000    -0.022    -0.022    -0.022
```

Every gradient is under 0.005×10²¹ V/m², which is the numerical noise.

| Site | Atoms | Vzz (10²¹ V/m²) | η |
| --- | --- | --- | --- |
| Cl1 | 1 | +0.000 ± <0.001 | none |
| Cu1 | 1 | -0.004 ± <0.001 | none |

### AgCl, a competing phase

Within 0.02 Å its space group is Fm-3m, and its cell of 2 atoms has these vectors in Å, which fix x, y and z: a₁ = (0.0000, 2.7515, 2.7515); a₂ = (2.7515, 0.0000, 2.7515); a₃ = (2.7515, 2.7515, 0.0000). Each atom's number in VASP's tables for this cell (a supercell has its own), its site and its fractional coordinates are:

```
  1 Cl1   0.00000 0.00000 0.00000
  2 Ag1   0.50000 0.50000 0.50000
```

| Site | Atoms in the cell | Neighbours (within 1.2 times either atom's nearest, as they are or scaled by covalent radii, with no atom but hydrogen between; a cation among anions lists only those) |
| --- | --- | --- |
| Cl1 | 1 | 6 Ag at 2.75 Å |
| Ag1 | 1 | 6 Cl at 2.75 Å |

The main run is in r²SCAN, on a 7×7×7 mesh of k-points. Its settings, its last cycles and its gradients are:

```
ENCUT = 600
LASPH = True
EDIFF = 4e-07
ISMEAR = 0
SIGMA = 0.03
METAGGA = R2SCAN
LEFG = True

       N       E                     dE             d eps       ncg     rms          rms(c)
DAV:   6    -0.265770903294E+02   -0.37844E-05   -0.62251E-06  2080   0.193E-02    0.817E-03
DAV:   7    -0.265770920667E+02   -0.17372E-05   -0.99772E-07  1760   0.676E-03    0.119E-03
DAV:   8    -0.265770921416E+02   -0.74905E-07   -0.10991E-07  1248   0.304E-03
   1 F= -.26577092E+02 E0= -.26577092E+02  d E =-.134324E-19

Electric field gradients (V/A^2)
---------------------------------------------------------------------
 ion       V_xx      V_yy      V_zz      V_xy      V_xz      V_yz
---------------------------------------------------------------------
   1      -0.000    -0.000     0.000     0.001     0.001     0.001
   2      -0.000    -0.000     0.000     0.004     0.004     0.004
```

For an error bar it is repeated in LAK, on a 7×7×7 mesh of k-points. Its settings, its last cycles and its gradients are:

```
ENCUT = 600
LASPH = True
EDIFF = 4e-07
ISMEAR = 0
SIGMA = 0.03
METAGGA = LAK
LEFG = True

       N       E                     dE             d eps       ncg     rms          rms(c)
DAV:   6     0.282025089493E+02   -0.34443E-05   -0.52231E-05  1760   0.936E-02    0.733E-03
DAV:   7     0.282025070350E+02   -0.19143E-05   -0.61651E-06  1904   0.137E-02    0.283E-03
DAV:   8     0.282025068972E+02   -0.13780E-06   -0.61375E-07  1712   0.102E-02
   1 F= 0.28202507E+02 E0= 0.28202507E+02  d E =-.373074E-38

Electric field gradients (V/A^2)
---------------------------------------------------------------------
 ion       V_xx      V_yy      V_zz      V_xy      V_xz      V_yz
---------------------------------------------------------------------
   1      -0.000    -0.000     0.000     0.001     0.001     0.001
   2      -0.000    -0.000     0.000     0.005     0.005     0.005
```

Every gradient is under 0.005×10²¹ V/m², which is the numerical noise.

| Site | Atoms | Vzz (10²¹ V/m²) | η |
| --- | --- | --- | --- |
| Cl1 | 1 | +0.000 ± <0.001 | none |
| Ag1 | 1 | +0.001 ± <0.001 | none |

### Pictures

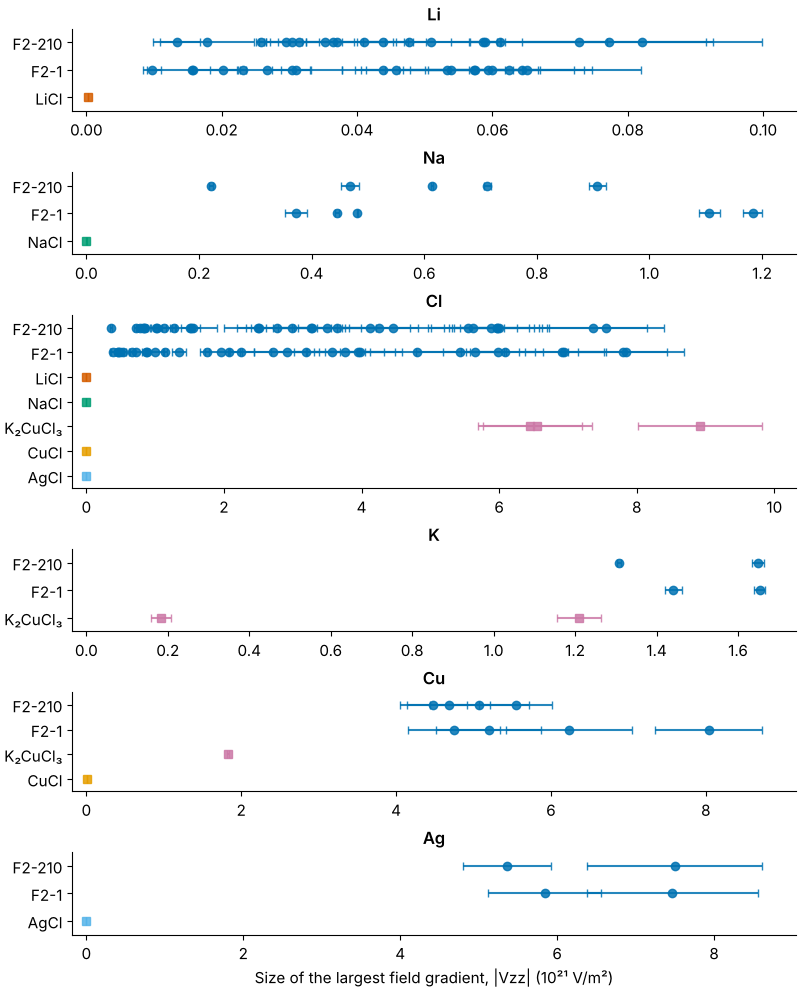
The size of the largest principal field gradient, |Vzz|, at each site of K2Na5Li19Cu4Ag2Cl32 (F2), as circles, and of its competing phases, as squares, in VASP's r²SCAN. A bar is the change to LAK. Each element has its own scale.

### Wall times

Each is the whole time from the start to the converged result. Like runs can differ several times over from one machine to another.

```
VASP, r²SCAN, field gradients, K2Na5Li19Cu4Ag2Cl32 (F2-210), 64 atoms, 600 eV, 3×3×2 k-points: 50.7 min on 16 virtual CPU cores (AMD EPYC)
VASP, LAK, field gradients, K2Na5Li19Cu4Ag2Cl32 (F2-210), 64 atoms, 600 eV, 3×3×2 k-points: 57.7 min on 16 virtual CPU cores (Intel(R) Xeon(R) Processor)
VASP, r²SCAN, field gradients, K2Na5Li19Cu4Ag2Cl32 (F2-1), 64 atoms, 600 eV, 3×3×2 k-points: 30.5 min on 16 virtual CPU cores (AMD EPYC)
VASP, LAK, field gradients, K2Na5Li19Cu4Ag2Cl32 (F2-1), 64 atoms, 600 eV, 3×3×2 k-points: 41.2 min on 16 virtual CPU cores (AMD EPYC)
VASP, r²SCAN, field gradients, LiCl, 2 atoms, 600 eV, 8×8×8 k-points: 0.27 min on 16 virtual CPU cores (AMD EPYC)
VASP, LAK, field gradients, LiCl, 2 atoms, 600 eV, 8×8×8 k-points: 0.38 min on 16 virtual CPU cores (AMD EPYC)
VASP, r²SCAN, field gradients, NaCl, 2 atoms, 600 eV, 7×7×7 k-points: 0.23 min on 16 virtual CPU cores (Intel(R) Xeon(R) Processor)
VASP, LAK, field gradients, NaCl, 2 atoms, 600 eV, 7×7×7 k-points: 0.22 min on 16 virtual CPU cores (Intel(R) Xeon(R) Processor @ 2.80GHz)
VASP, r²SCAN, field gradients, K2CuCl3, 24 atoms, 600 eV, 6×2×2 k-points: 5.2 min on 16 virtual CPU cores (AMD EPYC)
VASP, LAK, field gradients, K2CuCl3, 24 atoms, 600 eV, 6×2×2 k-points: 5.6 min on 16 virtual CPU cores (AMD EPYC)
VASP, r²SCAN, field gradients, CuCl, 2 atoms, 600 eV, 8×8×8 k-points: 0.30 min on 16 virtual CPU cores (AMD EPYC)
VASP, LAK, field gradients, CuCl, 2 atoms, 600 eV, 8×8×8 k-points: 0.65 min on 16 virtual CPU cores (Intel(R) Xeon(R) Processor @ 2.80GHz)
VASP, r²SCAN, field gradients, AgCl, 2 atoms, 600 eV, 7×7×7 k-points: 0.33 min on 16 virtual CPU cores (Intel(R) Xeon(R) Processor @ 2.80GHz)
VASP, LAK, field gradients, AgCl, 2 atoms, 600 eV, 7×7×7 k-points: 0.33 min on 16 virtual CPU cores (AMD EPYC)
```

## Valence photoemission of K2Na5Li19Cu4Ag2Cl32, polymorph F2

An X-ray ejects a valence electron from close to a nucleus, where its orbital is much as in the free atom. So the spectrum is the density of filled states, with each element's s, p, d and f parts weighted by that atomic shell's cross-section: I(E) = Σ (σ/s) × D(E), with s the share that is explained below. The weights fall at different rates as the photons harden, so two photon energies tell the orbitals apart.

The states are from r²SCAN, at a cutoff of 500 eV, on the structure that r²SCAN+rVV10 relaxed, and are repeated in LAK, a meta-GGA of another design, for an error bar. Their energies are Kohn–Sham levels, which put localised bands at too small a binding energy. Spin–orbit splitting, satellites, lifetimes and the angle of emission are left out. Spectra are broadened to 0.6 eV at half height.

A cross-section is for a whole electron, while D(E) counts only the part of each state that lies inside the atoms' spheres. So each cross-section is divided by the share of the free atom's orbital that lies inside the same sphere. That is rough where the share is small, as for a cation's empty outer shells.

Nothing bound by more than 34 eV is shown.

Orderings of polymorph F2: F2-210, P1, 64 atoms, standing for orderings with 75% of the polymorph's weight at 300 K; F2-1, P1, 64 atoms, standing for orderings with 25% of the polymorph's weight at 300 K.

For reference, LiCl, NaCl, K2CuCl3, CuCl and AgCl are relaxed in the same way and put through the same calculation. They made up the lowest mixture of competing phases at 0 K in the learned potential of the structure search. DFT may favour another mixture, so a sample that split could hold other phases, with other spectra.

The cross-sections are calculated for free atoms in their ground configurations, in the Hartree–Fock–Slater model, without relativity. For each electron of a shell l they are σ = (4π²αω/3)[l R(l − 1)² + (l + 1) R(l + 1)²]/(2l + 1), with R the radial dipole integral to the continuum. Each orbital is given the cross-section of the element's outermost shell of that kind. Where the filled s or p shell beneath is in the valence too, states within 6 eV of that deep band's peak are given the deep shell's cross-section instead. A d or f part with no such shell in the valence is mostly the neighbours' tails, and gets no weight.

| Shell | Level in the free atom (eV) | Barns per electron at 1.5 keV | Barns per electron at 6 keV | Radius set for the sphere (Å) | Share inside it |
| --- | --- | --- | --- | --- | --- |
| Li 2s | -5.5 | 10.7 | 0.123 | 1.28 | 0.203 |
| Li 2p | -3.5 | 0.0302 | 0.0000921 | 1.28 | 0.132 |
| Na 3s | -5.1 | 85.5 | 2.13 | 1.45 | 0.228 |
| Na 3p | -3.0 | 5.25 | 0.0344 | 1.45 | 0.0663 |
| Na 2p | -36.3 | 423 | 2.74 | 1.45 | 0.999 |
| Cl 3s | -24.7 | 1230 | 44.4 | 1.1 | 0.851 |
| Cl 3p | -12.3 | 378 | 3.89 | 1.1 | 0.719 |
| K 4s | -4.2 | 92.7 | 3.65 | 1.45 | 0.0918 |
| K 3s | -40.2 | 1890 | 75.2 | 1.45 | 0.992 |
| K 4p | -2.7 | 19.1 | 0.226 | 1.45 | 0.0236 |
| K 3p | -23.6 | 799 | 9.34 | 1.45 | 0.975 |
| Cu 4s | -6.9 | 288 | 15.4 | 1.32 | 0.382 |
| Cu 4p | -3.4 | 62.2 | 1.28 | 1.32 | 0.0978 |
| Cu 3d | -10.2 | 784 | 3.57 | 1.32 | 0.975 |
| Ag 5s | -6.4 | 271 | 18.3 | 1.45 | 0.375 |
| Ag 4d | -12.7 | 2100 | 24.3 | 1.45 | 0.969 |
| K 3d | -1.8 | 2.96 | 0.00784 | 1.45 | 0.185 |
| Ag 5p | -3.3 | 85 | 3.48 | 1.45 | 0.101 |

### K2Na5Li19Cu4Ag2Cl32, polymorph F2, ordering F2-210

In r²SCAN, on a 3×3×3 mesh, the highest filled level is at 3.1394 eV. The settings and the last cycles are below, and then, as a sample of VASP's projections, those of the highest filled band at the first k-point. The atoms are 19 Li, 5 Na, 32 Cl, 2 K, 4 Cu, 2 Ag, in that order.

```
ENCUT = 500
ISMEAR = 0
SIGMA = 0.03
METAGGA = R2SCAN
LORBIT = 1
RWIGS = 1.28 1.45 1.1 1.45 1.32 1.45

       N       E                     dE             d eps       ncg     rms          rms(c)
DAV:   9    -0.501850095833E+03    0.72803E-04   -0.28536E-04  6768   0.986E-02    0.511E-02
DAV:  10    -0.501850066220E+03    0.29613E-04   -0.10309E-04  6136   0.558E-02
   1 F= -.50185007E+03 E0= -.50185007E+03  d E =-.748896E-17

band   208 # energy    3.13941243 # occ.  2.00000000
ion      s     py     pz     px    dxy    dyz    dz2    dxz  x2-y2  fy3x2   fxyz   fyz2    fz3   fxz2   fzx2    fx3    tot
    1  0.000  0.000  0.000  0.000  0.000  0.000  0.000  0.000  0.000  0.000  0.000  0.000  0.000  0.000  0.000  0.000  0.001
    2  0.000  0.000  0.000  0.000  0.000  0.000  0.000  0.000  0.000  0.000  0.000  0.000  0.000  0.000  0.000  0.000  0.000
    3  0.000  0.000  0.000  0.000  0.000  0.000  0.000  0.000  0.000  0.000  0.000  0.000  0.000  0.000  0.000  0.000  0.001
    4  0.001  0.000  0.000  0.000  0.000  0.000  0.000  0.000  0.000  0.000  0.000  0.000  0.000  0.000  0.000  0.000  0.001
    5  0.000  0.000  0.000  0.000  0.000  0.000  0.000  0.000  0.000  0.000  0.000  0.000  0.000  0.000  0.000  0.000  0.000
    6  0.000  0.000  0.000  0.000  0.000  0.000  0.000  0.000  0.000  0.000  0.000  0.000  0.000  0.000  0.000  0.000  0.001
    7  0.000  0.000  0.000  0.000  0.000  0.000  0.000  0.000  0.000  0.000  0.000  0.000  0.000  0.000  0.000  0.000  0.000
    8  0.000  0.000  0.000  0.000  0.000  0.000  0.000  0.000  0.000  0.000  0.000  0.000  0.000  0.000  0.000  0.000  0.000
    9  0.000  0.000  0.000  0.000  0.000  0.000  0.000  0.000  0.000  0.000  0.000  0.000  0.000  0.000  0.000  0.000  0.000
   10  0.000  0.000  0.000  0.000  0.000  0.000  0.000  0.000  0.000  0.000  0.000  0.000  0.000  0.000  0.000  0.000  0.000
   11  0.000  0.000  0.000  0.000  0.000  0.000  0.000  0.000  0.000  0.000  0.000  0.000  0.000  0.000  0.000  0.000  0.000
   12  0.000  0.000  0.001  0.000  0.000  0.000  0.000  0.000  0.000  0.000  0.000  0.000  0.000  0.000  0.000  0.000  0.001
   13  0.000  0.000  0.000  0.000  0.000  0.000  0.000  0.000  0.000  0.000  0.000  0.000  0.000  0.000  0.000  0.000  0.000
   14  0.000  0.000  0.000  0.000  0.000  0.000  0.000  0.000  0.000  0.000  0.000  0.000  0.000  0.000  0.000  0.000  0.000
   15  0.000  0.000  0.000  0.000  0.000  0.000  0.000  0.000  0.000  0.000  0.000  0.000  0.000  0.000  0.000  0.000  0.000
   16  0.000  0.000  0.000  0.000  0.000  0.000  0.000  0.000  0.000  0.000  0.000  0.000  0.000  0.000  0.000  0.000  0.000
   17  0.000  0.000  0.000  0.000  0.000  0.000  0.000  0.000  0.000  0.000  0.000  0.000  0.000  0.000  0.000  0.000  0.000
   18  0.000  0.000  0.000  0.000  0.000  0.000  0.000  0.000  0.000  0.000  0.000  0.000  0.000  0.000  0.000  0.000  0.000
   19  0.000  0.000  0.000  0.000  0.000  0.000  0.000  0.000  0.000  0.000  0.000  0.000  0.000  0.000  0.000  0.000  0.000
   20  0.000  0.000  0.000  0.000  0.000  0.000  0.000  0.000  0.000  0.000  0.000  0.000  0.000  0.000  0.000  0.000  0.000
   21  0.000  0.000  0.000  0.000  0.000  0.000  0.000  0.000  0.000  0.000  0.000  0.000  0.000  0.000  0.000  0.000  0.000
   22  0.000  0.000  0.000  0.000  0.000  0.000  0.000  0.000  0.000  0.000  0.000  0.000  0.000  0.000  0.000  0.000  0.000
   23  0.000  0.000  0.000  0.000  0.000  0.000  0.000  0.000  0.000  0.000  0.000  0.000  0.000  0.000  0.000  0.000  0.000
   24  0.000  0.000  0.000  0.000  0.000  0.000  0.000  0.000  0.000  0.000  0.000  0.000  0.000  0.000  0.000  0.000  0.000
   25  0.000  0.000  0.000  0.000  0.000  0.000  0.000  0.000  0.000  0.000  0.000  0.000  0.000  0.000  0.000  0.000  0.000
   26  0.000  0.000  0.000  0.000  0.000  0.000  0.000  0.000  0.000  0.000  0.000  0.000  0.000  0.000  0.000  0.000  0.000
   27  0.000  0.000  0.000  0.000  0.000  0.000  0.000  0.000  0.000  0.000  0.000  0.000  0.000  0.000  0.000  0.000  0.000
   28  0.000  0.000  0.000  0.000  0.000  0.000  0.000  0.000  0.000  0.000  0.000  0.000  0.000  0.000  0.000  0.000  0.000
   29  0.000  0.000  0.000  0.000  0.000  0.000  0.000  0.000  0.000  0.000  0.000  0.000  0.000  0.000  0.000  0.000  0.000
   30  0.000  0.000  0.000  0.000  0.000  0.000  0.000  0.000  0.000  0.000  0.000  0.000  0.000  0.000  0.000  0.000  0.000
   31  0.000  0.000  0.000  0.000  0.000  0.000  0.000  0.000  0.000  0.000  0.000  0.000  0.000  0.000  0.000  0.000  0.000
   32  0.000  0.000  0.000  0.000  0.000  0.000  0.000  0.000  0.000  0.000  0.000  0.000  0.000  0.000  0.000  0.000  0.000
   33  0.000  0.000  0.001  0.000  0.000  0.000  0.000  0.000  0.000  0.000  0.000  0.000  0.000  0.000  0.000  0.000  0.001
   34  0.000  0.000  0.000  0.000  0.000  0.000  0.000  0.000  0.000  0.000  0.000  0.000  0.000  0.000  0.000  0.000  0.000
   35  0.000  0.006  0.004  0.013  0.000  0.000  0.000  0.000  0.000  0.000  0.000  0.000  0.000  0.000  0.000  0.000  0.024
   36  0.000  0.000  0.000  0.000  0.000  0.000  0.000  0.000  0.000  0.000  0.000  0.000  0.000  0.000  0.000  0.000  0.000
   37  0.000  0.000  0.000  0.000  0.000  0.000  0.000  0.000  0.000  0.000  0.000  0.000  0.000  0.000  0.000  0.000  0.001
   38  0.000  0.000  0.001  0.001  0.000  0.000  0.000  0.000  0.000  0.000  0.000  0.000  0.000  0.000  0.000  0.000  0.002
   39  0.001  0.011  0.000  0.009  0.001  0.000  0.000  0.000  0.000  0.000  0.000  0.000  0.000  0.000  0.000  0.000  0.022
   40  0.000  0.000  0.000  0.000  0.000  0.000  0.000  0.000  0.000  0.000  0.000  0.000  0.000  0.000  0.000  0.000  0.000
   41  0.000  0.002  0.001  0.000  0.000  0.000  0.000  0.000  0.000  0.000  0.000  0.000  0.000  0.000  0.000  0.000  0.003
   42  0.000  0.000  0.002  0.002  0.000  0.000  0.000  0.000  0.000  0.000  0.000  0.000  0.000  0.000  0.000  0.000  0.005
   43  0.000  0.000  0.001  0.001  0.000  0.000  0.000  0.000  0.000  0.000  0.000  0.000  0.000  0.000  0.000  0.000  0.002
   44  0.000  0.001  0.000  0.000  0.000  0.000  0.000  0.000  0.000  0.000  0.000  0.000  0.000  0.000  0.000  0.000  0.002
   45  0.000  0.001  0.000  0.004  0.000  0.000  0.000  0.000  0.000  0.000  0.000  0.000  0.000  0.000  0.000  0.000  0.006
   46  0.000  0.003  0.000  0.000  0.000  0.000  0.000  0.000  0.000  0.000  0.000  0.000  0.000  0.000  0.000  0.000  0.004
   47  0.000  0.000  0.002  0.000  0.000  0.000  0.000  0.000  0.000  0.000  0.000  0.000  0.000  0.000  0.000  0.000  0.003
   48  0.000  0.000  0.003  0.000  0.000  0.000  0.000  0.000  0.000  0.000  0.000  0.000  0.000  0.000  0.000  0.000  0.003
   49  0.000  0.000  0.000  0.000  0.000  0.000  0.000  0.000  0.000  0.000  0.000  0.000  0.000  0.000  0.000  0.000  0.000
   50  0.001  0.001  0.006  0.007  0.000  0.000  0.000  0.001  0.000  0.000  0.000  0.000  0.000  0.000  0.000  0.000  0.015
   51  0.000  0.000  0.000  0.000  0.000  0.000  0.000  0.000  0.000  0.000  0.000  0.000  0.000  0.000  0.000  0.000  0.000
   52  0.001  0.021  0.000  0.001  0.000  0.000  0.000  0.000  0.001  0.000  0.000  0.000  0.000  0.000  0.000  0.000  0.024
   53  0.000  0.000  0.000  0.000  0.000  0.000  0.000  0.000  0.000  0.000  0.000  0.000  0.000  0.000  0.000  0.000  0.000
   54  0.000  0.000  0.000  0.000  0.000  0.000  0.000  0.000  0.000  0.000  0.000  0.000  0.000  0.000  0.000  0.000  0.000
   55  0.000  0.000  0.000  0.000  0.000  0.000  0.000  0.000  0.000  0.000  0.000  0.000  0.000  0.000  0.000  0.000  0.000
   56  0.000  0.000  0.001  0.003  0.000  0.000  0.000  0.000  0.000  0.000  0.000  0.000  0.000  0.000  0.000  0.000  0.005
   57  0.000  0.000  0.000  0.000  0.000  0.000  0.000  0.000  0.000  0.000  0.000  0.000  0.000  0.000  0.000  0.000  0.000
   58  0.000  0.000  0.000  0.000  0.000  0.000  0.000  0.000  0.000  0.000  0.000  0.000  0.000  0.000  0.000  0.000  0.000
   59  0.002  0.000  0.000  0.000  0.013  0.000  0.005  0.070  0.023  0.000  0.000  0.000  0.000  0.000  0.000  0.000  0.114
   60  0.003  0.001  0.000  0.004  0.066  0.003  0.287  0.010  0.220  0.000  0.000  0.000  0.000  0.000  0.000  0.000  0.592
   61  0.000  0.000  0.000  0.000  0.014  0.017  0.014  0.002  0.006  0.000  0.000  0.000  0.000  0.000  0.000  0.000  0.053
   62  0.000  0.000  0.000  0.000  0.000  0.001  0.000  0.000  0.003  0.000  0.000  0.000  0.000  0.000  0.000  0.000  0.004
   63  0.001  0.000  0.000  0.000  0.001  0.000  0.004  0.000  0.005  0.000  0.000  0.000  0.000  0.000  0.000  0.000  0.011
   64  0.001  0.000  0.000  0.000  0.000  0.000  0.000  0.002  0.002  0.000  0.000  0.000  0.000  0.000  0.000  0.000  0.005
tot    0.012  0.049  0.026  0.047  0.096  0.022  0.311  0.086  0.259  0.000  0.000  0.000  0.000  0.000  0.000  0.000  0.909
```

In LAK, on a 3×3×3 mesh, the highest filled level is at 3.3320 eV. The settings and the last cycles are below, and then, as a sample of VASP's projections, those of the highest filled band at the first k-point. The atoms are 19 Li, 5 Na, 32 Cl, 2 K, 4 Cu, 2 Ag, in that order.

```
ENCUT = 500
ISMEAR = 0
SIGMA = 0.03
METAGGA = LAK
LORBIT = 1
RWIGS = 1.28 1.45 1.1 1.45 1.32 1.45

       N       E                     dE             d eps       ncg     rms          rms(c)
DAV:   9    -0.753746012799E+02    0.27514E-03   -0.46375E-04  9272   0.119E-01    0.634E-02
DAV:  10    -0.753746392574E+02   -0.37977E-04   -0.15217E-04  6536   0.582E-02
   1 F= -.75374639E+02 E0= -.75374639E+02  d E =-.102608E-24

band   208 # energy    3.33164147 # occ.  2.00000000
ion      s     py     pz     px    dxy    dyz    dz2    dxz  x2-y2  fy3x2   fxyz   fyz2    fz3   fxz2   fzx2    fx3    tot
    1  0.000  0.000  0.000  0.000  0.000  0.000  0.000  0.000  0.000  0.000  0.000  0.000  0.000  0.000  0.000  0.000  0.001
    2  0.000  0.000  0.000  0.000  0.000  0.000  0.000  0.000  0.000  0.000  0.000  0.000  0.000  0.000  0.000  0.000  0.000
    3  0.000  0.000  0.000  0.000  0.000  0.000  0.000  0.000  0.000  0.000  0.000  0.000  0.000  0.000  0.000  0.000  0.001
    4  0.000  0.000  0.000  0.000  0.000  0.000  0.000  0.000  0.000  0.000  0.000  0.000  0.000  0.000  0.000  0.000  0.000
    5  0.000  0.000  0.000  0.000  0.000  0.000  0.000  0.000  0.000  0.000  0.000  0.000  0.000  0.000  0.000  0.000  0.000
    6  0.000  0.000  0.000  0.000  0.000  0.000  0.000  0.000  0.000  0.000  0.000  0.000  0.000  0.000  0.000  0.000  0.001
    7  0.000  0.000  0.000  0.000  0.000  0.000  0.000  0.000  0.000  0.000  0.000  0.000  0.000  0.000  0.000  0.000  0.000
    8  0.000  0.000  0.000  0.000  0.000  0.000  0.000  0.000  0.000  0.000  0.000  0.000  0.000  0.000  0.000  0.000  0.000
    9  0.000  0.000  0.000  0.000  0.000  0.000  0.000  0.000  0.000  0.000  0.000  0.000  0.000  0.000  0.000  0.000  0.000
   10  0.000  0.000  0.000  0.000  0.000  0.000  0.000  0.000  0.000  0.000  0.000  0.000  0.000  0.000  0.000  0.000  0.000
   11  0.000  0.000  0.000  0.000  0.000  0.000  0.000  0.000  0.000  0.000  0.000  0.000  0.000  0.000  0.000  0.000  0.000
   12  0.000  0.000  0.001  0.000  0.000  0.000  0.000  0.000  0.000  0.000  0.000  0.000  0.000  0.000  0.000  0.000  0.001
   13  0.000  0.000  0.000  0.000  0.000  0.000  0.000  0.000  0.000  0.000  0.000  0.000  0.000  0.000  0.000  0.000  0.000
   14  0.000  0.000  0.000  0.000  0.000  0.000  0.000  0.000  0.000  0.000  0.000  0.000  0.000  0.000  0.000  0.000  0.000
   15  0.000  0.000  0.000  0.000  0.000  0.000  0.000  0.000  0.000  0.000  0.000  0.000  0.000  0.000  0.000  0.000  0.000
   16  0.000  0.000  0.000  0.000  0.000  0.000  0.000  0.000  0.000  0.000  0.000  0.000  0.000  0.000  0.000  0.000  0.000
   17  0.000  0.000  0.000  0.000  0.000  0.000  0.000  0.000  0.000  0.000  0.000  0.000  0.000  0.000  0.000  0.000  0.000
   18  0.000  0.000  0.000  0.000  0.000  0.000  0.000  0.000  0.000  0.000  0.000  0.000  0.000  0.000  0.000  0.000  0.000
   19  0.000  0.000  0.000  0.000  0.000  0.000  0.000  0.000  0.000  0.000  0.000  0.000  0.000  0.000  0.000  0.000  0.000
   20  0.000  0.000  0.000  0.000  0.000  0.000  0.000  0.000  0.000  0.000  0.000  0.000  0.000  0.000  0.000  0.000  0.000
   21  0.000  0.000  0.000  0.000  0.000  0.000  0.000  0.000  0.000  0.000  0.000  0.000  0.000  0.000  0.000  0.000  0.000
   22  0.000  0.000  0.000  0.000  0.000  0.000  0.000  0.000  0.000  0.000  0.000  0.000  0.000  0.000  0.000  0.000  0.000
   23  0.000  0.000  0.000  0.000  0.000  0.000  0.000  0.000  0.000  0.000  0.000  0.000  0.000  0.000  0.000  0.000  0.000
   24  0.000  0.000  0.000  0.000  0.000  0.000  0.000  0.000  0.000  0.000  0.000  0.000  0.000  0.000  0.000  0.000  0.000
   25  0.000  0.000  0.000  0.000  0.000  0.000  0.000  0.000  0.000  0.000  0.000  0.000  0.000  0.000  0.000  0.000  0.000
   26  0.000  0.000  0.000  0.000  0.000  0.000  0.000  0.000  0.000  0.000  0.000  0.000  0.000  0.000  0.000  0.000  0.000
   27  0.000  0.000  0.000  0.000  0.000  0.000  0.000  0.000  0.000  0.000  0.000  0.000  0.000  0.000  0.000  0.000  0.000
   28  0.000  0.000  0.000  0.000  0.000  0.000  0.000  0.000  0.000  0.000  0.000  0.000  0.000  0.000  0.000  0.000  0.000
   29  0.000  0.000  0.000  0.000  0.000  0.000  0.000  0.000  0.000  0.000  0.000  0.000  0.000  0.000  0.000  0.000  0.000
   30  0.000  0.000  0.000  0.000  0.000  0.000  0.000  0.000  0.000  0.000  0.000  0.000  0.000  0.000  0.000  0.000  0.000
   31  0.000  0.000  0.000  0.000  0.000  0.000  0.000  0.000  0.000  0.000  0.000  0.000  0.000  0.000  0.000  0.000  0.000
   32  0.000  0.000  0.000  0.000  0.000  0.000  0.000  0.000  0.000  0.000  0.000  0.000  0.000  0.000  0.000  0.000  0.000
   33  0.000  0.000  0.001  0.000  0.000  0.000  0.000  0.000  0.000  0.000  0.000  0.000  0.000  0.000  0.000  0.000  0.001
   34  0.000  0.000  0.000  0.000  0.000  0.000  0.000  0.000  0.000  0.000  0.000  0.000  0.000  0.000  0.000  0.000  0.000
   35  0.001  0.006  0.005  0.013  0.000  0.000  0.000  0.000  0.000  0.000  0.000  0.000  0.000  0.000  0.000  0.000  0.025
   36  0.000  0.000  0.000  0.000  0.000  0.000  0.000  0.000  0.000  0.000  0.000  0.000  0.000  0.000  0.000  0.000  0.000
   37  0.000  0.000  0.000  0.000  0.000  0.000  0.000  0.000  0.000  0.000  0.000  0.000  0.000  0.000  0.000  0.000  0.001
   38  0.000  0.000  0.001  0.000  0.000  0.000  0.000  0.000  0.000  0.000  0.000  0.000  0.000  0.000  0.000  0.000  0.001
   39  0.001  0.011  0.000  0.009  0.001  0.000  0.000  0.000  0.000  0.000  0.000  0.000  0.000  0.000  0.000  0.000  0.022
   40  0.000  0.000  0.000  0.000  0.000  0.000  0.000  0.000  0.000  0.000  0.000  0.000  0.000  0.000  0.000  0.000  0.000
   41  0.000  0.001  0.001  0.000  0.000  0.000  0.000  0.000  0.000  0.000  0.000  0.000  0.000  0.000  0.000  0.000  0.002
   42  0.000  0.000  0.000  0.001  0.000  0.000  0.000  0.000  0.000  0.000  0.000  0.000  0.000  0.000  0.000  0.000  0.001
   43  0.000  0.000  0.001  0.001  0.000  0.000  0.000  0.000  0.000  0.000  0.000  0.000  0.000  0.000  0.000  0.000  0.002
   44  0.000  0.001  0.000  0.000  0.000  0.000  0.000  0.000  0.000  0.000  0.000  0.000  0.000  0.000  0.000  0.000  0.002
   45  0.000  0.000  0.000  0.002  0.000  0.000  0.000  0.000  0.000  0.000  0.000  0.000  0.000  0.000  0.000  0.000  0.003
   46  0.000  0.001  0.000  0.000  0.000  0.000  0.000  0.000  0.000  0.000  0.000  0.000  0.000  0.000  0.000  0.000  0.001
   47  0.000  0.000  0.001  0.000  0.000  0.000  0.000  0.000  0.000  0.000  0.000  0.000  0.000  0.000  0.000  0.000  0.001
   48  0.000  0.000  0.002  0.000  0.000  0.000  0.000  0.000  0.000  0.000  0.000  0.000  0.000  0.000  0.000  0.000  0.003
   49  0.000  0.000  0.000  0.000  0.000  0.000  0.000  0.000  0.000  0.000  0.000  0.000  0.000  0.000  0.000  0.000  0.000
   50  0.001  0.001  0.007  0.006  0.000  0.000  0.000  0.001  0.000  0.000  0.000  0.000  0.000  0.000  0.000  0.000  0.015
   51  0.000  0.000  0.000  0.000  0.000  0.000  0.000  0.000  0.000  0.000  0.000  0.000  0.000  0.000  0.000  0.000  0.000
   52  0.001  0.021  0.000  0.001  0.000  0.000  0.000  0.000  0.001  0.000  0.000  0.000  0.000  0.000  0.000  0.000  0.024
   53  0.000  0.000  0.000  0.000  0.000  0.000  0.000  0.000  0.000  0.000  0.000  0.000  0.000  0.000  0.000  0.000  0.000
   54  0.000  0.000  0.000  0.000  0.000  0.000  0.000  0.000  0.000  0.000  0.000  0.000  0.000  0.000  0.000  0.000  0.000
   55  0.000  0.000  0.000  0.000  0.000  0.000  0.000  0.000  0.000  0.000  0.000  0.000  0.000  0.000  0.000  0.000  0.000
   56  0.000  0.000  0.001  0.003  0.000  0.000  0.000  0.000  0.000  0.000  0.000  0.000  0.000  0.000  0.000  0.000  0.005
   57  0.000  0.000  0.000  0.000  0.000  0.000  0.000  0.000  0.000  0.000  0.000  0.000  0.000  0.000  0.000  0.000  0.000
   58  0.000  0.000  0.000  0.000  0.000  0.000  0.000  0.000  0.000  0.000  0.000  0.000  0.000  0.000  0.000  0.000  0.000
   59  0.001  0.000  0.000  0.000  0.004  0.000  0.002  0.026  0.005  0.000  0.000  0.000  0.000  0.000  0.000  0.000  0.038
   60  0.003  0.001  0.000  0.004  0.076  0.004  0.339  0.011  0.253  0.000  0.000  0.000  0.000  0.000  0.000  0.000  0.692
   61  0.000  0.000  0.000  0.000  0.016  0.016  0.012  0.002  0.004  0.000  0.000  0.000  0.000  0.000  0.000  0.000  0.051
   62  0.000  0.000  0.000  0.000  0.000  0.001  0.000  0.000  0.001  0.000  0.000  0.000  0.000  0.000  0.000  0.000  0.003
   63  0.001  0.000  0.000  0.000  0.001  0.000  0.003  0.000  0.004  0.000  0.000  0.000  0.000  0.000  0.000  0.000  0.010
   64  0.001  0.000  0.000  0.000  0.000  0.000  0.000  0.002  0.002  0.000  0.000  0.000  0.000  0.000  0.000  0.000  0.005
tot    0.011  0.043  0.023  0.044  0.098  0.022  0.358  0.043  0.271  0.000  0.000  0.000  0.000  0.000  0.000  0.000  0.914
```

The filled states of r²SCAN, per eV and atom, summed from VASP's projections with a Gaussian of standard deviation 0.15 eV, and the two spectra in barns per eV and atom, are below. Rows with next to no filled states are left out.

| Binding energy (eV) | Li s | Li p | Li d | Na s | Na p | Cl s | Cl p | K s | K p | Cu s | Cu p | Cu d | Ag s | Ag d | At 1.5 keV | At 6 keV |
| --- | --- | --- | --- | --- | --- | --- | --- | --- | --- | --- | --- | --- | --- | --- | --- | --- |
| -0.4 | 0.000 | 0.000 | 0.000 | 0.000 | 0.000 | 0.000 | 0.000 | 0.000 | 0.000 | 0.000 | 0.000 | 0.003 | 0.000 | 0.000 | 24.2 | 0.143 |
| -0.2 | 0.000 | 0.000 | 0.000 | 0.000 | 0.000 | 0.000 | 0.007 | 0.000 | 0.000 | 0.000 | 0.000 | 0.050 | 0.000 | 0.000 | 79.7 | 0.466 |
| 0.0 | 0.000 | 0.001 | 0.000 | 0.000 | 0.000 | 0.001 | 0.026 | 0.000 | 0.000 | 0.002 | 0.001 | 0.199 | 0.000 | 0.001 | 172 | 0.982 |
| 0.2 | 0.000 | 0.001 | 0.000 | 0.000 | 0.000 | 0.001 | 0.032 | 0.000 | 0.000 | 0.002 | 0.002 | 0.293 | 0.000 | 0.001 | 289 | 1.57 |
| 0.4 | 0.000 | 0.001 | 0.000 | 0.000 | 0.000 | 0.001 | 0.037 | 0.000 | 0.000 | 0.001 | 0.002 | 0.483 | 0.000 | 0.002 | 425 | 2.2 |
| 0.6 | 0.000 | 0.001 | 0.000 | 0.000 | 0.000 | 0.001 | 0.042 | 0.000 | 0.000 | 0.001 | 0.002 | 0.767 | 0.000 | 0.003 | 509 | 2.55 |
| 0.8 | 0.000 | 0.000 | 0.000 | 0.000 | 0.000 | 0.000 | 0.029 | 0.000 | 0.000 | 0.001 | 0.001 | 0.649 | 0.000 | 0.002 | 433 | 2.13 |
| 1.0 | 0.000 | 0.000 | 0.000 | 0.000 | 0.000 | 0.000 | 0.008 | 0.000 | 0.000 | 0.000 | 0.000 | 0.191 | 0.000 | 0.000 | 239 | 1.18 |
| 1.2 | 0.000 | 0.000 | 0.000 | 0.000 | 0.000 | 0.000 | 0.001 | 0.000 | 0.000 | 0.000 | 0.000 | 0.016 | 0.000 | 0.001 | 93.6 | 0.552 |
| 1.4 | 0.000 | 0.000 | 0.000 | 0.000 | 0.000 | 0.000 | 0.006 | 0.000 | 0.000 | 0.000 | 0.000 | 0.001 | 0.000 | 0.011 | 61.1 | 0.607 |
| 1.6 | 0.000 | 0.000 | 0.000 | 0.000 | 0.000 | 0.001 | 0.023 | 0.000 | 0.000 | 0.000 | 0.000 | 0.001 | 0.001 | 0.043 | 91.6 | 1.06 |
| 1.8 | 0.000 | 0.000 | 0.000 | 0.000 | 0.000 | 0.001 | 0.027 | 0.000 | 0.000 | 0.000 | 0.000 | 0.003 | 0.000 | 0.050 | 131 | 1.51 |
| 2.0 | 0.000 | 0.001 | 0.000 | 0.000 | 0.000 | 0.001 | 0.036 | 0.000 | 0.000 | 0.000 | 0.000 | 0.006 | 0.000 | 0.068 | 162 | 1.86 |
| 2.2 | 0.000 | 0.001 | 0.000 | 0.000 | 0.000 | 0.001 | 0.042 | 0.000 | 0.000 | 0.000 | 0.000 | 0.006 | 0.000 | 0.078 | 177 | 2.03 |
| 2.4 | 0.000 | 0.000 | 0.000 | 0.000 | 0.000 | 0.000 | 0.035 | 0.000 | 0.000 | 0.000 | 0.000 | 0.005 | 0.000 | 0.059 | 198 | 2.25 |
| 2.6 | 0.000 | 0.001 | 0.001 | 0.000 | 0.000 | 0.000 | 0.076 | 0.000 | 0.000 | 0.000 | 0.000 | 0.003 | 0.000 | 0.067 | 295 | 3.31 |
| 2.8 | 0.000 | 0.004 | 0.003 | 0.000 | 0.001 | 0.000 | 0.298 | 0.000 | 0.000 | 0.000 | 0.000 | 0.005 | 0.000 | 0.164 | 480 | 5.33 |
| 3.0 | 0.001 | 0.009 | 0.007 | 0.000 | 0.001 | 0.000 | 0.568 | 0.000 | 0.001 | 0.000 | 0.001 | 0.010 | 0.000 | 0.197 | 635 | 6.99 |
| 3.2 | 0.002 | 0.012 | 0.010 | 0.001 | 0.002 | 0.001 | 0.731 | 0.000 | 0.001 | 0.000 | 0.001 | 0.013 | 0.000 | 0.143 | 675 | 7.36 |
| 3.4 | 0.003 | 0.017 | 0.009 | 0.001 | 0.003 | 0.001 | 0.798 | 0.000 | 0.001 | 0.001 | 0.002 | 0.018 | 0.000 | 0.093 | 632 | 6.84 |
| 3.6 | 0.004 | 0.019 | 0.007 | 0.001 | 0.004 | 0.001 | 0.757 | 0.000 | 0.001 | 0.001 | 0.002 | 0.021 | 0.001 | 0.063 | 562 | 6.05 |
| 3.8 | 0.004 | 0.021 | 0.004 | 0.001 | 0.004 | 0.002 | 0.670 | 0.000 | 0.001 | 0.001 | 0.003 | 0.024 | 0.001 | 0.046 | 495 | 5.33 |
| 4.0 | 0.005 | 0.020 | 0.003 | 0.002 | 0.004 | 0.002 | 0.600 | 0.000 | 0.001 | 0.001 | 0.004 | 0.028 | 0.001 | 0.041 | 446 | 4.82 |
| 4.2 | 0.006 | 0.017 | 0.002 | 0.002 | 0.004 | 0.002 | 0.534 | 0.000 | 0.001 | 0.001 | 0.006 | 0.029 | 0.001 | 0.042 | 412 | 4.5 |
| 4.4 | 0.007 | 0.015 | 0.001 | 0.002 | 0.003 | 0.003 | 0.486 | 0.000 | 0.001 | 0.001 | 0.007 | 0.028 | 0.001 | 0.043 | 391 | 4.32 |
| 4.6 | 0.009 | 0.013 | 0.001 | 0.003 | 0.003 | 0.003 | 0.450 | 0.000 | 0.001 | 0.002 | 0.007 | 0.024 | 0.001 | 0.045 | 380 | 4.27 |
| 4.8 | 0.014 | 0.013 | 0.001 | 0.003 | 0.003 | 0.003 | 0.466 | 0.000 | 0.001 | 0.002 | 0.007 | 0.018 | 0.001 | 0.048 | 381 | 4.34 |
| 5.0 | 0.019 | 0.017 | 0.001 | 0.004 | 0.003 | 0.003 | 0.522 | 0.001 | 0.001 | 0.002 | 0.008 | 0.015 | 0.002 | 0.043 | 376 | 4.33 |
| 5.2 | 0.020 | 0.019 | 0.001 | 0.005 | 0.003 | 0.003 | 0.507 | 0.000 | 0.001 | 0.003 | 0.007 | 0.011 | 0.003 | 0.038 | 336 | 3.95 |
| 5.4 | 0.012 | 0.013 | 0.001 | 0.003 | 0.002 | 0.002 | 0.320 | 0.000 | 0.000 | 0.004 | 0.004 | 0.006 | 0.004 | 0.028 | 256 | 3.22 |
| 5.6 | 0.004 | 0.005 | 0.000 | 0.002 | 0.001 | 0.002 | 0.169 | 0.000 | 0.000 | 0.014 | 0.002 | 0.004 | 0.005 | 0.018 | 177 | 2.55 |
| 5.8 | 0.002 | 0.002 | 0.000 | 0.001 | 0.001 | 0.002 | 0.151 | 0.000 | 0.000 | 0.025 | 0.001 | 0.005 | 0.004 | 0.010 | 117 | 1.95 |
| 6.0 | 0.001 | 0.001 | 0.000 | 0.000 | 0.000 | 0.001 | 0.063 | 0.000 | 0.000 | 0.011 | 0.000 | 0.002 | 0.002 | 0.003 | 64.1 | 1.16 |
| 6.2 | 0.000 | 0.000 | 0.000 | 0.000 | 0.000 | 0.000 | 0.006 | 0.000 | 0.000 | 0.001 | 0.000 | 0.000 | 0.000 | 0.000 | 23.6 | 0.445 |
| 13.2 | 0.000 | 0.000 | 0.000 | 0.000 | 0.000 | 0.000 | 0.000 | 0.000 | 0.001 | 0.000 | 0.000 | 0.000 | 0.000 | 0.000 | 19.6 | 0.252 |
| 13.4 | 0.000 | 0.000 | 0.000 | 0.000 | 0.000 | 0.001 | 0.000 | 0.000 | 0.025 | 0.000 | 0.000 | 0.000 | 0.000 | 0.000 | 80.3 | 1.03 |
| 13.6 | 0.000 | 0.000 | 0.000 | 0.000 | 0.000 | 0.007 | 0.001 | 0.000 | 0.238 | 0.000 | 0.000 | 0.000 | 0.000 | 0.000 | 181 | 2.31 |
| 13.8 | 0.000 | 0.000 | 0.000 | 0.000 | 0.000 | 0.011 | 0.001 | 0.000 | 0.426 | 0.000 | 0.000 | 0.000 | 0.000 | 0.000 | 222 | 2.84 |
| 14.0 | 0.000 | 0.000 | 0.000 | 0.000 | 0.000 | 0.003 | 0.000 | 0.000 | 0.144 | 0.000 | 0.000 | 0.000 | 0.000 | 0.000 | 150 | 1.91 |
| 14.2 | 0.000 | 0.000 | 0.000 | 0.000 | 0.000 | 0.000 | 0.000 | 0.000 | 0.009 | 0.000 | 0.000 | 0.000 | 0.000 | 0.000 | 55.4 | 0.703 |
| 15.4 | 0.000 | 0.000 | 0.000 | 0.000 | 0.000 | 0.003 | 0.000 | 0.000 | 0.000 | 0.000 | 0.000 | 0.000 | 0.000 | 0.000 | 75.4 | 2.71 |
| 15.6 | 0.000 | 0.000 | 0.000 | 0.000 | 0.000 | 0.074 | 0.000 | 0.000 | 0.000 | 0.000 | 0.000 | 0.000 | 0.000 | 0.000 | 298 | 10.7 |
| 15.8 | 0.001 | 0.003 | 0.002 | 0.000 | 0.001 | 0.454 | 0.000 | 0.000 | 0.002 | 0.000 | 0.000 | 0.000 | 0.000 | 0.000 | 735 | 26.4 |
| 16.0 | 0.002 | 0.006 | 0.002 | 0.000 | 0.002 | 1.020 | 0.000 | 0.000 | 0.005 | 0.001 | 0.002 | 0.002 | 0.000 | 0.000 | 1160 | 41.8 |
| 16.2 | 0.003 | 0.006 | 0.001 | 0.001 | 0.002 | 1.034 | 0.000 | 0.000 | 0.006 | 0.001 | 0.003 | 0.002 | 0.000 | 0.001 | 1240 | 44.5 |
| 16.4 | 0.003 | 0.003 | 0.000 | 0.001 | 0.001 | 0.644 | 0.000 | 0.000 | 0.004 | 0.002 | 0.003 | 0.002 | 0.000 | 0.001 | 947 | 34 |
| 16.6 | 0.002 | 0.001 | 0.000 | 0.000 | 0.000 | 0.331 | 0.000 | 0.000 | 0.002 | 0.003 | 0.001 | 0.001 | 0.000 | 0.000 | 551 | 19.8 |
| 16.8 | 0.001 | 0.000 | 0.000 | 0.000 | 0.000 | 0.104 | 0.000 | 0.000 | 0.001 | 0.001 | 0.000 | 0.000 | 0.000 | 0.000 | 245 | 8.78 |
| 17.0 | 0.000 | 0.000 | 0.000 | 0.000 | 0.000 | 0.010 | 0.000 | 0.000 | 0.000 | 0.000 | 0.000 | 0.000 | 0.000 | 0.000 | 77.1 | 2.77 |
| 23.8 | 0.000 | 0.000 | 0.000 | 0.000 | 0.006 | 0.000 | 0.000 | 0.000 | 0.000 | 0.000 | 0.000 | 0.000 | 0.000 | 0.000 | 27 | 0.176 |
| 24.0 | 0.000 | 0.000 | 0.000 | 0.000 | 0.107 | 0.000 | 0.000 | 0.000 | 0.000 | 0.000 | 0.000 | 0.000 | 0.000 | 0.000 | 96.2 | 0.627 |
| 24.2 | 0.000 | 0.000 | 0.000 | 0.000 | 0.513 | 0.000 | 0.000 | 0.000 | 0.000 | 0.000 | 0.000 | 0.000 | 0.000 | 0.000 | 209 | 1.36 |
| 24.4 | 0.000 | 0.000 | 0.000 | 0.000 | 0.955 | 0.000 | 0.000 | 0.000 | 0.000 | 0.000 | 0.000 | 0.000 | 0.000 | 0.000 | 280 | 1.82 |
| 24.6 | 0.000 | 0.000 | 0.000 | 0.000 | 0.630 | 0.000 | 0.000 | 0.000 | 0.000 | 0.000 | 0.000 | 0.000 | 0.000 | 0.000 | 225 | 1.47 |
| 24.8 | 0.000 | 0.000 | 0.000 | 0.000 | 0.101 | 0.000 | 0.000 | 0.000 | 0.000 | 0.000 | 0.000 | 0.000 | 0.000 | 0.000 | 107 | 0.694 |
| 25.0 | 0.000 | 0.000 | 0.000 | 0.000 | 0.003 | 0.000 | 0.000 | 0.000 | 0.000 | 0.000 | 0.000 | 0.000 | 0.000 | 0.000 | 28.9 | 0.188 |
| 30.6 | 0.000 | 0.000 | 0.000 | 0.000 | 0.000 | 0.000 | 0.000 | 0.002 | 0.000 | 0.000 | 0.000 | 0.000 | 0.000 | 0.000 | 36.7 | 1.46 |
| 30.8 | 0.000 | 0.000 | 0.000 | 0.000 | 0.000 | 0.000 | 0.000 | 0.039 | 0.000 | 0.000 | 0.000 | 0.000 | 0.000 | 0.000 | 108 | 4.3 |
| 31.0 | 0.000 | 0.000 | 0.000 | 0.000 | 0.000 | 0.000 | 0.000 | 0.148 | 0.000 | 0.000 | 0.000 | 0.000 | 0.000 | 0.000 | 172 | 6.86 |
| 31.2 | 0.000 | 0.000 | 0.000 | 0.000 | 0.000 | 0.000 | 0.000 | 0.096 | 0.000 | 0.000 | 0.000 | 0.000 | 0.000 | 0.000 | 149 | 5.91 |
| 31.4 | 0.000 | 0.000 | 0.000 | 0.000 | 0.000 | 0.000 | 0.000 | 0.011 | 0.000 | 0.000 | 0.000 | 0.000 | 0.000 | 0.000 | 69.3 | 2.76 |

The peaks at 1.5 keV are below. A peak's place in LAK is the energy that has the same share of the electrons above it.

| Phase | Binding energy (eV) | In LAK (eV) | Height (b/eV per atom) | Made of |
| --- | --- | --- | --- | --- |
| F2-210 | 0.6 ± <0.1 | 0.6 | 509 | Cu d 95% |
| F2-210 | 3.2 ± 0.2 | 3.4 | 675 | Cl p 53%, Ag d 45% |
| F2-210 | 13.8 ± 0.3 | 14.1 | 222 | K p 95% |
| F2-210 | 16.1 ± 0.4 | 16.5 | 1260 | Cl s 99% |
| F2-210 | 24.4 ± 0.3 | 24.7 | 280 | Na p 100% |
| F2-210 | 31.1 ± 0.6 | 31.7 | 173 | K s 100% |

### K2Na5Li19Cu4Ag2Cl32, polymorph F2, ordering F2-1

In r²SCAN, on a 3×3×3 mesh, the highest filled level is at 3.2122 eV. The settings and the last cycles are below, and then, as a sample of VASP's projections, those of the highest filled band at the first k-point. The atoms are 19 Li, 5 Na, 32 Cl, 2 K, 4 Cu, 2 Ag, in that order.

```
ENCUT = 500
ISMEAR = 0
SIGMA = 0.03
METAGGA = R2SCAN
LORBIT = 1
RWIGS = 1.28 1.45 1.1 1.45 1.32 1.45

       N       E                     dE             d eps       ncg     rms          rms(c)
DAV:   9    -0.502073295524E+03    0.89892E-04   -0.37309E-04  7472   0.101E-01    0.634E-02
DAV:  10    -0.502073235832E+03    0.59693E-04   -0.15394E-04  6760   0.707E-02
   1 F= -.50207324E+03 E0= -.50207324E+03  d E =-.303413E-18

band   208 # energy    3.21174010 # occ.  2.00000000
ion      s     py     pz     px    dxy    dyz    dz2    dxz  x2-y2  fy3x2   fxyz   fyz2    fz3   fxz2   fzx2    fx3    tot
    1  0.000  0.000  0.000  0.000  0.000  0.000  0.000  0.000  0.000  0.000  0.000  0.000  0.000  0.000  0.000  0.000  0.000
    2  0.000  0.000  0.000  0.000  0.000  0.000  0.000  0.000  0.000  0.000  0.000  0.000  0.000  0.000  0.000  0.000  0.000
    3  0.000  0.000  0.000  0.000  0.000  0.000  0.000  0.000  0.000  0.000  0.000  0.000  0.000  0.000  0.000  0.000  0.000
    4  0.000  0.000  0.000  0.000  0.000  0.000  0.000  0.000  0.000  0.000  0.000  0.000  0.000  0.000  0.000  0.000  0.000
    5  0.000  0.000  0.000  0.000  0.000  0.000  0.000  0.000  0.000  0.000  0.000  0.000  0.000  0.000  0.000  0.000  0.000
    6  0.000  0.000  0.000  0.000  0.000  0.000  0.000  0.000  0.000  0.000  0.000  0.000  0.000  0.000  0.000  0.000  0.000
    7  0.001  0.000  0.001  0.000  0.000  0.000  0.000  0.000  0.000  0.000  0.000  0.000  0.000  0.000  0.000  0.000  0.002
    8  0.000  0.000  0.000  0.000  0.000  0.000  0.000  0.000  0.000  0.000  0.000  0.000  0.000  0.000  0.000  0.000  0.000
    9  0.000  0.000  0.000  0.000  0.000  0.000  0.000  0.000  0.000  0.000  0.000  0.000  0.000  0.000  0.000  0.000  0.000
   10  0.000  0.000  0.000  0.000  0.000  0.000  0.000  0.000  0.000  0.000  0.000  0.000  0.000  0.000  0.000  0.000  0.000
   11  0.000  0.000  0.000  0.000  0.000  0.000  0.000  0.000  0.000  0.000  0.000  0.000  0.000  0.000  0.000  0.000  0.000
   12  0.000  0.000  0.000  0.000  0.000  0.000  0.000  0.000  0.000  0.000  0.000  0.000  0.000  0.000  0.000  0.000  0.000
   13  0.000  0.000  0.000  0.000  0.000  0.000  0.000  0.000  0.000  0.000  0.000  0.000  0.000  0.000  0.000  0.000  0.000
   14  0.000  0.000  0.000  0.000  0.000  0.000  0.000  0.000  0.000  0.000  0.000  0.000  0.000  0.000  0.000  0.000  0.000
   15  0.000  0.000  0.000  0.000  0.000  0.000  0.000  0.000  0.000  0.000  0.000  0.000  0.000  0.000  0.000  0.000  0.000
   16  0.000  0.000  0.000  0.000  0.000  0.000  0.000  0.000  0.000  0.000  0.000  0.000  0.000  0.000  0.000  0.000  0.000
   17  0.000  0.000  0.000  0.000  0.000  0.000  0.000  0.000  0.000  0.000  0.000  0.000  0.000  0.000  0.000  0.000  0.000
   18  0.000  0.000  0.000  0.000  0.000  0.000  0.000  0.000  0.000  0.000  0.000  0.000  0.000  0.000  0.000  0.000  0.000
   19  0.000  0.000  0.000  0.000  0.000  0.000  0.000  0.000  0.000  0.000  0.000  0.000  0.000  0.000  0.000  0.000  0.001
   20  0.000  0.000  0.000  0.000  0.000  0.000  0.000  0.000  0.000  0.000  0.000  0.000  0.000  0.000  0.000  0.000  0.000
   21  0.000  0.000  0.000  0.000  0.000  0.000  0.000  0.000  0.000  0.000  0.000  0.000  0.000  0.000  0.000  0.000  0.000
   22  0.000  0.000  0.000  0.000  0.000  0.000  0.000  0.000  0.000  0.000  0.000  0.000  0.000  0.000  0.000  0.000  0.000
   23  0.000  0.000  0.000  0.000  0.000  0.000  0.000  0.000  0.000  0.000  0.000  0.000  0.000  0.000  0.000  0.000  0.000
   24  0.000  0.000  0.000  0.000  0.000  0.000  0.000  0.000  0.000  0.000  0.000  0.000  0.000  0.000  0.000  0.000  0.000
   25  0.000  0.000  0.003  0.002  0.000  0.000  0.000  0.000  0.000  0.000  0.000  0.000  0.000  0.000  0.000  0.000  0.005
   26  0.000  0.000  0.000  0.000  0.000  0.000  0.000  0.000  0.000  0.000  0.000  0.000  0.000  0.000  0.000  0.000  0.000
   27  0.000  0.000  0.000  0.000  0.000  0.000  0.000  0.000  0.000  0.000  0.000  0.000  0.000  0.000  0.000  0.000  0.000
   28  0.000  0.000  0.000  0.000  0.000  0.000  0.000  0.000  0.000  0.000  0.000  0.000  0.000  0.000  0.000  0.000  0.000
   29  0.000  0.028  0.000  0.000  0.000  0.000  0.000  0.000  0.001  0.000  0.000  0.000  0.000  0.000  0.000  0.000  0.030
   30  0.002  0.001  0.006  0.014  0.000  0.000  0.000  0.001  0.000  0.000  0.000  0.000  0.000  0.000  0.000  0.000  0.024
   31  0.000  0.000  0.000  0.000  0.000  0.000  0.000  0.000  0.000  0.000  0.000  0.000  0.000  0.000  0.000  0.000  0.000
   32  0.000  0.000  0.000  0.000  0.000  0.000  0.000  0.000  0.000  0.000  0.000  0.000  0.000  0.000  0.000  0.000  0.000
   33  0.001  0.000  0.004  0.005  0.000  0.000  0.000  0.000  0.000  0.000  0.000  0.000  0.000  0.000  0.000  0.000  0.010
   34  0.000  0.016  0.000  0.011  0.001  0.000  0.000  0.000  0.000  0.000  0.000  0.000  0.000  0.000  0.000  0.000  0.027
   35  0.001  0.001  0.009  0.006  0.000  0.000  0.000  0.001  0.000  0.000  0.000  0.000  0.000  0.000  0.000  0.000  0.017
   36  0.000  0.000  0.001  0.000  0.000  0.000  0.000  0.000  0.000  0.000  0.000  0.000  0.000  0.000  0.000  0.000  0.002
   37  0.000  0.000  0.000  0.000  0.000  0.000  0.000  0.000  0.000  0.000  0.000  0.000  0.000  0.000  0.000  0.000  0.001
   38  0.000  0.001  0.001  0.004  0.000  0.000  0.000  0.000  0.000  0.000  0.000  0.000  0.000  0.000  0.000  0.000  0.007
   39  0.000  0.000  0.000  0.000  0.000  0.000  0.000  0.000  0.000  0.000  0.000  0.000  0.000  0.000  0.000  0.000  0.000
   40  0.000  0.000  0.000  0.000  0.000  0.000  0.000  0.000  0.000  0.000  0.000  0.000  0.000  0.000  0.000  0.000  0.001
   41  0.000  0.000  0.000  0.000  0.000  0.000  0.000  0.000  0.000  0.000  0.000  0.000  0.000  0.000  0.000  0.000  0.000
   42  0.000  0.000  0.000  0.000  0.000  0.000  0.000  0.000  0.000  0.000  0.000  0.000  0.000  0.000  0.000  0.000  0.000
   43  0.000  0.000  0.000  0.000  0.000  0.000  0.000  0.000  0.000  0.000  0.000  0.000  0.000  0.000  0.000  0.000  0.000
   44  0.000  0.000  0.000  0.000  0.000  0.000  0.000  0.000  0.000  0.000  0.000  0.000  0.000  0.000  0.000  0.000  0.000
   45  0.000  0.000  0.000  0.000  0.000  0.000  0.000  0.000  0.000  0.000  0.000  0.000  0.000  0.000  0.000  0.000  0.000
   46  0.000  0.000  0.000  0.000  0.000  0.000  0.000  0.000  0.000  0.000  0.000  0.000  0.000  0.000  0.000  0.000  0.000
   47  0.000  0.000  0.000  0.000  0.000  0.000  0.000  0.000  0.000  0.000  0.000  0.000  0.000  0.000  0.000  0.000  0.000
   48  0.000  0.000  0.000  0.000  0.000  0.000  0.000  0.000  0.000  0.000  0.000  0.000  0.000  0.000  0.000  0.000  0.001
   49  0.000  0.000  0.000  0.000  0.000  0.000  0.000  0.000  0.000  0.000  0.000  0.000  0.000  0.000  0.000  0.000  0.000
   50  0.000  0.000  0.000  0.000  0.000  0.000  0.000  0.000  0.000  0.000  0.000  0.000  0.000  0.000  0.000  0.000  0.000
   51  0.000  0.000  0.000  0.000  0.000  0.000  0.000  0.000  0.000  0.000  0.000  0.000  0.000  0.000  0.000  0.000  0.000
   52  0.000  0.000  0.000  0.000  0.000  0.000  0.000  0.000  0.000  0.000  0.000  0.000  0.000  0.000  0.000  0.000  0.000
   53  0.000  0.000  0.000  0.000  0.000  0.000  0.000  0.000  0.000  0.000  0.000  0.000  0.000  0.000  0.000  0.000  0.000
   54  0.000  0.000  0.000  0.000  0.000  0.000  0.000  0.000  0.000  0.000  0.000  0.000  0.000  0.000  0.000  0.000  0.000
   55  0.000  0.001  0.000  0.000  0.000  0.000  0.000  0.000  0.000  0.000  0.000  0.000  0.000  0.000  0.000  0.000  0.001
   56  0.000  0.000  0.000  0.000  0.000  0.000  0.000  0.000  0.000  0.000  0.000  0.000  0.000  0.000  0.000  0.000  0.000
   57  0.000  0.000  0.000  0.000  0.000  0.000  0.000  0.000  0.000  0.000  0.000  0.000  0.000  0.000  0.000  0.000  0.001
   58  0.000  0.000  0.000  0.000  0.000  0.000  0.000  0.000  0.000  0.000  0.000  0.000  0.000  0.000  0.000  0.000  0.000
   59  0.000  0.000  0.000  0.000  0.003  0.011  0.005  0.000  0.000  0.000  0.000  0.000  0.000  0.000  0.000  0.000  0.019
   60  0.000  0.000  0.000  0.000  0.001  0.000  0.001  0.000  0.003  0.000  0.000  0.000  0.000  0.000  0.000  0.000  0.005
   61  0.001  0.001  0.000  0.000  0.025  0.002  0.007  0.035  0.040  0.000  0.000  0.000  0.000  0.000  0.000  0.000  0.112
   62  0.019  0.000  0.000  0.004  0.089  0.002  0.218  0.015  0.280  0.000  0.000  0.000  0.000  0.000  0.000  0.000  0.629
   63  0.000  0.000  0.000  0.000  0.000  0.000  0.000  0.000  0.000  0.000  0.000  0.000  0.000  0.000  0.000  0.000  0.001
   64  0.000  0.000  0.000  0.000  0.000  0.000  0.000  0.000  0.000  0.000  0.000  0.000  0.000  0.000  0.000  0.000  0.000
tot    0.027  0.051  0.027  0.048  0.120  0.016  0.232  0.053  0.326  0.000  0.000  0.000  0.000  0.000  0.000  0.000  0.901
```

In LAK, on a 3×3×3 mesh, the highest filled level is at 3.3965 eV. The settings and the last cycles are below, and then, as a sample of VASP's projections, those of the highest filled band at the first k-point. The atoms are 19 Li, 5 Na, 32 Cl, 2 K, 4 Cu, 2 Ag, in that order.

```
ENCUT = 500
ISMEAR = 0
SIGMA = 0.03
METAGGA = LAK
LORBIT = 1
RWIGS = 1.28 1.45 1.1 1.45 1.32 1.45

       N       E                     dE             d eps       ncg     rms          rms(c)
DAV:   9    -0.755739250800E+02    0.23668E-03   -0.80171E-04 10720   0.125E-01    0.629E-02
DAV:  10    -0.755739397568E+02   -0.14677E-04   -0.11205E-04  5992   0.432E-02
   1 F= -.75573940E+02 E0= -.75573940E+02  d E =-.573734E-11

band   208 # energy    3.39611018 # occ.  2.00000000
ion      s     py     pz     px    dxy    dyz    dz2    dxz  x2-y2  fy3x2   fxyz   fyz2    fz3   fxz2   fzx2    fx3    tot
    1  0.000  0.000  0.000  0.000  0.000  0.000  0.000  0.000  0.000  0.000  0.000  0.000  0.000  0.000  0.000  0.000  0.000
    2  0.000  0.000  0.000  0.000  0.000  0.000  0.000  0.000  0.000  0.000  0.000  0.000  0.000  0.000  0.000  0.000  0.000
    3  0.000  0.000  0.000  0.000  0.000  0.000  0.000  0.000  0.000  0.000  0.000  0.000  0.000  0.000  0.000  0.000  0.000
    4  0.000  0.000  0.000  0.000  0.000  0.000  0.000  0.000  0.000  0.000  0.000  0.000  0.000  0.000  0.000  0.000  0.000
    5  0.000  0.000  0.000  0.000  0.000  0.000  0.000  0.000  0.000  0.000  0.000  0.000  0.000  0.000  0.000  0.000  0.000
    6  0.000  0.000  0.000  0.000  0.000  0.000  0.000  0.000  0.000  0.000  0.000  0.000  0.000  0.000  0.000  0.000  0.000
    7  0.001  0.000  0.001  0.000  0.000  0.000  0.000  0.000  0.000  0.000  0.000  0.000  0.000  0.000  0.000  0.000  0.001
    8  0.000  0.000  0.000  0.000  0.000  0.000  0.000  0.000  0.000  0.000  0.000  0.000  0.000  0.000  0.000  0.000  0.000
    9  0.000  0.000  0.000  0.000  0.000  0.000  0.000  0.000  0.000  0.000  0.000  0.000  0.000  0.000  0.000  0.000  0.000
   10  0.000  0.000  0.000  0.000  0.000  0.000  0.000  0.000  0.000  0.000  0.000  0.000  0.000  0.000  0.000  0.000  0.000
   11  0.000  0.000  0.000  0.000  0.000  0.000  0.000  0.000  0.000  0.000  0.000  0.000  0.000  0.000  0.000  0.000  0.000
   12  0.000  0.000  0.000  0.000  0.000  0.000  0.000  0.000  0.000  0.000  0.000  0.000  0.000  0.000  0.000  0.000  0.000
   13  0.000  0.000  0.000  0.000  0.000  0.000  0.000  0.000  0.000  0.000  0.000  0.000  0.000  0.000  0.000  0.000  0.000
   14  0.000  0.000  0.000  0.000  0.000  0.000  0.000  0.000  0.000  0.000  0.000  0.000  0.000  0.000  0.000  0.000  0.000
   15  0.000  0.000  0.000  0.000  0.000  0.000  0.000  0.000  0.000  0.000  0.000  0.000  0.000  0.000  0.000  0.000  0.000
   16  0.000  0.000  0.000  0.000  0.000  0.000  0.000  0.000  0.000  0.000  0.000  0.000  0.000  0.000  0.000  0.000  0.000
   17  0.000  0.000  0.000  0.000  0.000  0.000  0.000  0.000  0.000  0.000  0.000  0.000  0.000  0.000  0.000  0.000  0.000
   18  0.000  0.000  0.000  0.000  0.000  0.000  0.000  0.000  0.000  0.000  0.000  0.000  0.000  0.000  0.000  0.000  0.000
   19  0.000  0.000  0.000  0.000  0.000  0.000  0.000  0.000  0.000  0.000  0.000  0.000  0.000  0.000  0.000  0.000  0.001
   20  0.000  0.000  0.000  0.000  0.000  0.000  0.000  0.000  0.000  0.000  0.000  0.000  0.000  0.000  0.000  0.000  0.000
   21  0.000  0.000  0.000  0.000  0.000  0.000  0.000  0.000  0.000  0.000  0.000  0.000  0.000  0.000  0.000  0.000  0.000
   22  0.000  0.000  0.000  0.000  0.000  0.000  0.000  0.000  0.000  0.000  0.000  0.000  0.000  0.000  0.000  0.000  0.000
   23  0.000  0.000  0.000  0.000  0.000  0.000  0.000  0.000  0.000  0.000  0.000  0.000  0.000  0.000  0.000  0.000  0.000
   24  0.000  0.000  0.000  0.000  0.000  0.000  0.000  0.000  0.000  0.000  0.000  0.000  0.000  0.000  0.000  0.000  0.000
   25  0.000  0.000  0.002  0.001  0.000  0.000  0.000  0.000  0.000  0.000  0.000  0.000  0.000  0.000  0.000  0.000  0.004
   26  0.000  0.000  0.000  0.000  0.000  0.000  0.000  0.000  0.000  0.000  0.000  0.000  0.000  0.000  0.000  0.000  0.000
   27  0.000  0.000  0.000  0.000  0.000  0.000  0.000  0.000  0.000  0.000  0.000  0.000  0.000  0.000  0.000  0.000  0.000
   28  0.000  0.000  0.000  0.000  0.000  0.000  0.000  0.000  0.000  0.000  0.000  0.000  0.000  0.000  0.000  0.000  0.000
   29  0.000  0.025  0.000  0.000  0.000  0.000  0.000  0.000  0.001  0.000  0.000  0.000  0.000  0.000  0.000  0.000  0.027
   30  0.001  0.001  0.006  0.013  0.000  0.000  0.000  0.001  0.000  0.000  0.000  0.000  0.000  0.000  0.000  0.000  0.022
   31  0.000  0.000  0.000  0.000  0.000  0.000  0.000  0.000  0.000  0.000  0.000  0.000  0.000  0.000  0.000  0.000  0.000
   32  0.000  0.000  0.000  0.000  0.000  0.000  0.000  0.000  0.000  0.000  0.000  0.000  0.000  0.000  0.000  0.000  0.000
   33  0.001  0.000  0.003  0.005  0.000  0.000  0.000  0.000  0.000  0.000  0.000  0.000  0.000  0.000  0.000  0.000  0.009
   34  0.000  0.014  0.000  0.010  0.001  0.000  0.000  0.000  0.000  0.000  0.000  0.000  0.000  0.000  0.000  0.000  0.026
   35  0.001  0.001  0.009  0.005  0.000  0.000  0.000  0.001  0.000  0.000  0.000  0.000  0.000  0.000  0.000  0.000  0.016
   36  0.000  0.000  0.001  0.000  0.000  0.000  0.000  0.000  0.000  0.000  0.000  0.000  0.000  0.000  0.000  0.000  0.002
   37  0.000  0.000  0.000  0.000  0.000  0.000  0.000  0.000  0.000  0.000  0.000  0.000  0.000  0.000  0.000  0.000  0.000
   38  0.000  0.001  0.001  0.003  0.000  0.000  0.000  0.000  0.000  0.000  0.000  0.000  0.000  0.000  0.000  0.000  0.006
   39  0.000  0.000  0.000  0.000  0.000  0.000  0.000  0.000  0.000  0.000  0.000  0.000  0.000  0.000  0.000  0.000  0.000
   40  0.000  0.000  0.000  0.000  0.000  0.000  0.000  0.000  0.000  0.000  0.000  0.000  0.000  0.000  0.000  0.000  0.000
   41  0.000  0.000  0.000  0.000  0.000  0.000  0.000  0.000  0.000  0.000  0.000  0.000  0.000  0.000  0.000  0.000  0.000
   42  0.000  0.000  0.000  0.000  0.000  0.000  0.000  0.000  0.000  0.000  0.000  0.000  0.000  0.000  0.000  0.000  0.000
   43  0.000  0.000  0.000  0.000  0.000  0.000  0.000  0.000  0.000  0.000  0.000  0.000  0.000  0.000  0.000  0.000  0.000
   44  0.000  0.000  0.000  0.000  0.000  0.000  0.000  0.000  0.000  0.000  0.000  0.000  0.000  0.000  0.000  0.000  0.000
   45  0.000  0.000  0.000  0.000  0.000  0.000  0.000  0.000  0.000  0.000  0.000  0.000  0.000  0.000  0.000  0.000  0.000
   46  0.000  0.000  0.000  0.000  0.000  0.000  0.000  0.000  0.000  0.000  0.000  0.000  0.000  0.000  0.000  0.000  0.000
   47  0.000  0.000  0.000  0.000  0.000  0.000  0.000  0.000  0.000  0.000  0.000  0.000  0.000  0.000  0.000  0.000  0.000
   48  0.000  0.000  0.000  0.000  0.000  0.000  0.000  0.000  0.000  0.000  0.000  0.000  0.000  0.000  0.000  0.000  0.001
   49  0.000  0.000  0.000  0.000  0.000  0.000  0.000  0.000  0.000  0.000  0.000  0.000  0.000  0.000  0.000  0.000  0.000
   50  0.000  0.000  0.000  0.000  0.000  0.000  0.000  0.000  0.000  0.000  0.000  0.000  0.000  0.000  0.000  0.000  0.000
   51  0.000  0.000  0.000  0.000  0.000  0.000  0.000  0.000  0.000  0.000  0.000  0.000  0.000  0.000  0.000  0.000  0.000
   52  0.000  0.000  0.000  0.000  0.000  0.000  0.000  0.000  0.000  0.000  0.000  0.000  0.000  0.000  0.000  0.000  0.000
   53  0.000  0.000  0.000  0.000  0.000  0.000  0.000  0.000  0.000  0.000  0.000  0.000  0.000  0.000  0.000  0.000  0.000
   54  0.000  0.000  0.000  0.000  0.000  0.000  0.000  0.000  0.000  0.000  0.000  0.000  0.000  0.000  0.000  0.000  0.000
   55  0.000  0.001  0.000  0.000  0.000  0.000  0.000  0.000  0.000  0.000  0.000  0.000  0.000  0.000  0.000  0.000  0.001
   56  0.000  0.000  0.000  0.000  0.000  0.000  0.000  0.000  0.000  0.000  0.000  0.000  0.000  0.000  0.000  0.000  0.000
   57  0.000  0.000  0.000  0.000  0.000  0.000  0.000  0.000  0.000  0.000  0.000  0.000  0.000  0.000  0.000  0.000  0.001
   58  0.000  0.000  0.000  0.000  0.000  0.000  0.000  0.000  0.000  0.000  0.000  0.000  0.000  0.000  0.000  0.000  0.000
   59  0.000  0.000  0.000  0.000  0.003  0.011  0.005  0.000  0.000  0.000  0.000  0.000  0.000  0.000  0.000  0.000  0.019
   60  0.000  0.000  0.000  0.000  0.001  0.000  0.001  0.000  0.003  0.000  0.000  0.000  0.000  0.000  0.000  0.000  0.004
   61  0.001  0.000  0.000  0.000  0.024  0.002  0.007  0.034  0.038  0.000  0.000  0.000  0.000  0.000  0.000  0.000  0.106
   62  0.020  0.000  0.000  0.004  0.093  0.002  0.228  0.015  0.288  0.000  0.000  0.000  0.000  0.000  0.000  0.000  0.651
   63  0.000  0.000  0.000  0.000  0.000  0.000  0.000  0.000  0.000  0.000  0.000  0.000  0.000  0.000  0.000  0.000  0.001
   64  0.000  0.000  0.000  0.000  0.000  0.000  0.000  0.000  0.000  0.000  0.000  0.000  0.000  0.000  0.000  0.000  0.000
tot    0.027  0.046  0.025  0.044  0.122  0.015  0.242  0.052  0.331  0.000  0.000  0.000  0.000  0.000  0.000  0.000  0.904
```

The filled states of r²SCAN, per eV and atom, summed from VASP's projections with a Gaussian of standard deviation 0.15 eV, and the two spectra in barns per eV and atom, are below. Rows with next to no filled states are left out.

| Binding energy (eV) | Li s | Li p | Li d | Na s | Na p | Cl s | Cl p | K s | K p | Cu s | Cu p | Cu d | Ag s | Ag d | At 1.5 keV | At 6 keV |
| --- | --- | --- | --- | --- | --- | --- | --- | --- | --- | --- | --- | --- | --- | --- | --- | --- |
| -0.4 | 0.000 | 0.000 | 0.000 | 0.000 | 0.000 | 0.000 | 0.000 | 0.000 | 0.000 | 0.000 | 0.000 | 0.001 | 0.000 | 0.000 | 8.13 | 0.0519 |
| -0.2 | 0.000 | 0.000 | 0.000 | 0.000 | 0.000 | 0.000 | 0.003 | 0.000 | 0.000 | 0.000 | 0.000 | 0.017 | 0.000 | 0.000 | 27.1 | 0.17 |
| 0.0 | 0.000 | 0.000 | 0.000 | 0.000 | 0.000 | 0.000 | 0.009 | 0.000 | 0.000 | 0.001 | 0.001 | 0.062 | 0.000 | 0.000 | 65.2 | 0.396 |
| 0.2 | 0.000 | 0.000 | 0.000 | 0.000 | 0.000 | 0.001 | 0.013 | 0.000 | 0.000 | 0.001 | 0.001 | 0.102 | 0.000 | 0.000 | 137 | 0.791 |
| 0.4 | 0.000 | 0.001 | 0.000 | 0.000 | 0.000 | 0.001 | 0.030 | 0.000 | 0.000 | 0.003 | 0.002 | 0.281 | 0.000 | 0.001 | 255 | 1.4 |
| 0.6 | 0.000 | 0.001 | 0.000 | 0.000 | 0.000 | 0.001 | 0.037 | 0.000 | 0.000 | 0.003 | 0.002 | 0.454 | 0.000 | 0.001 | 396 | 2.09 |
| 0.8 | 0.000 | 0.001 | 0.000 | 0.000 | 0.000 | 0.001 | 0.042 | 0.000 | 0.000 | 0.002 | 0.002 | 0.684 | 0.000 | 0.003 | 494 | 2.53 |
| 1.0 | 0.000 | 0.000 | 0.000 | 0.000 | 0.000 | 0.001 | 0.035 | 0.000 | 0.000 | 0.001 | 0.001 | 0.703 | 0.000 | 0.003 | 458 | 2.31 |
| 1.2 | 0.000 | 0.000 | 0.000 | 0.000 | 0.000 | 0.000 | 0.011 | 0.000 | 0.000 | 0.000 | 0.000 | 0.302 | 0.000 | 0.001 | 290 | 1.47 |
| 1.4 | 0.000 | 0.000 | 0.000 | 0.000 | 0.000 | 0.000 | 0.002 | 0.000 | 0.000 | 0.000 | 0.000 | 0.037 | 0.000 | 0.002 | 134 | 0.811 |
| 1.6 | 0.000 | 0.000 | 0.000 | 0.000 | 0.000 | 0.000 | 0.012 | 0.000 | 0.000 | 0.000 | 0.000 | 0.002 | 0.000 | 0.021 | 87.2 | 0.842 |
| 1.8 | 0.000 | 0.000 | 0.000 | 0.000 | 0.000 | 0.001 | 0.028 | 0.000 | 0.000 | 0.000 | 0.000 | 0.003 | 0.001 | 0.048 | 112 | 1.28 |
| 2.0 | 0.000 | 0.000 | 0.000 | 0.000 | 0.000 | 0.001 | 0.032 | 0.000 | 0.000 | 0.000 | 0.000 | 0.004 | 0.000 | 0.058 | 147 | 1.7 |
| 2.2 | 0.000 | 0.001 | 0.000 | 0.000 | 0.000 | 0.001 | 0.043 | 0.000 | 0.000 | 0.000 | 0.000 | 0.004 | 0.000 | 0.074 | 173 | 1.99 |
| 2.4 | 0.000 | 0.001 | 0.000 | 0.000 | 0.000 | 0.000 | 0.045 | 0.000 | 0.000 | 0.000 | 0.000 | 0.003 | 0.000 | 0.071 | 202 | 2.31 |
| 2.6 | 0.000 | 0.001 | 0.001 | 0.000 | 0.000 | 0.000 | 0.066 | 0.000 | 0.000 | 0.000 | 0.000 | 0.002 | 0.000 | 0.069 | 288 | 3.26 |
| 2.8 | 0.000 | 0.003 | 0.002 | 0.000 | 0.001 | 0.000 | 0.226 | 0.000 | 0.000 | 0.000 | 0.000 | 0.005 | 0.000 | 0.165 | 446 | 5 |
| 3.0 | 0.001 | 0.007 | 0.005 | 0.000 | 0.001 | 0.000 | 0.453 | 0.000 | 0.000 | 0.000 | 0.001 | 0.009 | 0.000 | 0.197 | 574 | 6.35 |
| 3.2 | 0.001 | 0.011 | 0.009 | 0.001 | 0.002 | 0.000 | 0.657 | 0.000 | 0.001 | 0.000 | 0.001 | 0.011 | 0.001 | 0.113 | 602 | 6.57 |
| 3.4 | 0.002 | 0.016 | 0.010 | 0.001 | 0.003 | 0.001 | 0.767 | 0.000 | 0.001 | 0.000 | 0.001 | 0.014 | 0.001 | 0.074 | 579 | 6.25 |
| 3.6 | 0.003 | 0.019 | 0.008 | 0.001 | 0.004 | 0.001 | 0.755 | 0.000 | 0.001 | 0.001 | 0.002 | 0.017 | 0.001 | 0.064 | 545 | 5.86 |
| 3.8 | 0.004 | 0.020 | 0.005 | 0.002 | 0.004 | 0.002 | 0.683 | 0.000 | 0.001 | 0.001 | 0.002 | 0.020 | 0.001 | 0.056 | 503 | 5.42 |
| 4.0 | 0.005 | 0.020 | 0.003 | 0.002 | 0.003 | 0.002 | 0.595 | 0.000 | 0.001 | 0.001 | 0.003 | 0.023 | 0.001 | 0.051 | 461 | 4.99 |
| 4.2 | 0.005 | 0.018 | 0.002 | 0.002 | 0.003 | 0.002 | 0.533 | 0.000 | 0.001 | 0.001 | 0.005 | 0.026 | 0.001 | 0.052 | 430 | 4.68 |
| 4.4 | 0.006 | 0.016 | 0.002 | 0.002 | 0.003 | 0.003 | 0.495 | 0.000 | 0.001 | 0.001 | 0.007 | 0.029 | 0.001 | 0.050 | 410 | 4.5 |
| 4.6 | 0.008 | 0.014 | 0.001 | 0.002 | 0.003 | 0.003 | 0.482 | 0.000 | 0.001 | 0.001 | 0.009 | 0.029 | 0.001 | 0.047 | 397 | 4.41 |
| 4.8 | 0.011 | 0.013 | 0.001 | 0.003 | 0.003 | 0.003 | 0.471 | 0.000 | 0.001 | 0.002 | 0.009 | 0.025 | 0.001 | 0.045 | 393 | 4.42 |
| 5.0 | 0.015 | 0.015 | 0.001 | 0.004 | 0.003 | 0.003 | 0.497 | 0.001 | 0.001 | 0.002 | 0.008 | 0.020 | 0.001 | 0.046 | 394 | 4.49 |
| 5.2 | 0.020 | 0.018 | 0.001 | 0.004 | 0.003 | 0.003 | 0.530 | 0.000 | 0.001 | 0.003 | 0.008 | 0.016 | 0.002 | 0.050 | 377 | 4.36 |
| 5.4 | 0.017 | 0.017 | 0.001 | 0.003 | 0.002 | 0.002 | 0.428 | 0.000 | 0.001 | 0.003 | 0.006 | 0.011 | 0.004 | 0.040 | 311 | 3.74 |
| 5.6 | 0.008 | 0.009 | 0.000 | 0.002 | 0.001 | 0.001 | 0.232 | 0.000 | 0.000 | 0.005 | 0.003 | 0.006 | 0.006 | 0.022 | 218 | 2.86 |
| 5.8 | 0.002 | 0.003 | 0.000 | 0.001 | 0.001 | 0.002 | 0.139 | 0.000 | 0.000 | 0.015 | 0.002 | 0.006 | 0.005 | 0.012 | 143 | 2.17 |
| 6.0 | 0.001 | 0.001 | 0.000 | 0.000 | 0.000 | 0.002 | 0.114 | 0.000 | 0.000 | 0.022 | 0.001 | 0.006 | 0.002 | 0.006 | 92.8 | 1.61 |
| 6.2 | 0.001 | 0.001 | 0.000 | 0.000 | 0.000 | 0.001 | 0.050 | 0.000 | 0.000 | 0.011 | 0.000 | 0.003 | 0.000 | 0.002 | 51 | 0.951 |
| 6.4 | 0.000 | 0.000 | 0.000 | 0.000 | 0.000 | 0.000 | 0.007 | 0.000 | 0.000 | 0.002 | 0.000 | 0.000 | 0.000 | 0.000 | 19.6 | 0.379 |
| 13.4 | 0.000 | 0.000 | 0.000 | 0.000 | 0.000 | 0.000 | 0.000 | 0.000 | 0.001 | 0.000 | 0.000 | 0.000 | 0.000 | 0.000 | 20.6 | 0.266 |
| 13.6 | 0.000 | 0.000 | 0.000 | 0.000 | 0.000 | 0.001 | 0.000 | 0.000 | 0.030 | 0.000 | 0.000 | 0.000 | 0.000 | 0.000 | 80.9 | 1.04 |
| 13.8 | 0.000 | 0.000 | 0.000 | 0.000 | 0.000 | 0.007 | 0.001 | 0.000 | 0.237 | 0.000 | 0.000 | 0.000 | 0.000 | 0.000 | 178 | 2.28 |
| 14.0 | 0.000 | 0.000 | 0.000 | 0.000 | 0.000 | 0.010 | 0.001 | 0.000 | 0.408 | 0.000 | 0.000 | 0.000 | 0.000 | 0.000 | 219 | 2.79 |
| 14.2 | 0.000 | 0.000 | 0.000 | 0.000 | 0.000 | 0.004 | 0.000 | 0.000 | 0.155 | 0.000 | 0.000 | 0.000 | 0.000 | 0.000 | 151 | 1.91 |
| 14.4 | 0.000 | 0.000 | 0.000 | 0.000 | 0.000 | 0.000 | 0.000 | 0.000 | 0.012 | 0.000 | 0.000 | 0.000 | 0.000 | 0.000 | 57.7 | 0.731 |
| 15.4 | 0.000 | 0.000 | 0.000 | 0.000 | 0.000 | 0.002 | 0.000 | 0.000 | 0.000 | 0.000 | 0.000 | 0.000 | 0.000 | 0.000 | 49.1 | 1.76 |
| 15.6 | 0.000 | 0.000 | 0.000 | 0.000 | 0.000 | 0.044 | 0.000 | 0.000 | 0.000 | 0.000 | 0.000 | 0.000 | 0.000 | 0.000 | 206 | 7.41 |
| 15.8 | 0.000 | 0.002 | 0.001 | 0.000 | 0.001 | 0.309 | 0.000 | 0.000 | 0.002 | 0.000 | 0.000 | 0.000 | 0.000 | 0.000 | 543 | 19.5 |
| 16.0 | 0.001 | 0.005 | 0.002 | 0.000 | 0.001 | 0.759 | 0.000 | 0.000 | 0.004 | 0.000 | 0.000 | 0.000 | 0.000 | 0.000 | 942 | 33.8 |
| 16.2 | 0.002 | 0.006 | 0.002 | 0.000 | 0.001 | 0.934 | 0.000 | 0.000 | 0.005 | 0.001 | 0.002 | 0.002 | 0.000 | 0.001 | 1150 | 41.4 |
| 16.4 | 0.003 | 0.004 | 0.000 | 0.001 | 0.001 | 0.814 | 0.000 | 0.000 | 0.006 | 0.002 | 0.004 | 0.003 | 0.000 | 0.001 | 1060 | 38 |
| 16.6 | 0.003 | 0.002 | 0.000 | 0.001 | 0.001 | 0.512 | 0.000 | 0.000 | 0.004 | 0.003 | 0.003 | 0.002 | 0.001 | 0.000 | 755 | 27.1 |
| 16.8 | 0.001 | 0.000 | 0.000 | 0.000 | 0.000 | 0.237 | 0.000 | 0.000 | 0.001 | 0.003 | 0.001 | 0.001 | 0.000 | 0.000 | 417 | 15 |
| 17.0 | 0.000 | 0.000 | 0.000 | 0.000 | 0.000 | 0.062 | 0.000 | 0.000 | 0.000 | 0.001 | 0.000 | 0.000 | 0.000 | 0.000 | 172 | 6.19 |
| 17.2 | 0.000 | 0.000 | 0.000 | 0.000 | 0.000 | 0.005 | 0.000 | 0.000 | 0.000 | 0.000 | 0.000 | 0.000 | 0.000 | 0.000 | 49.6 | 1.78 |
| 24.0 | 0.000 | 0.000 | 0.000 | 0.000 | 0.006 | 0.000 | 0.000 | 0.000 | 0.000 | 0.000 | 0.000 | 0.000 | 0.000 | 0.000 | 40.5 | 0.264 |
| 24.2 | 0.000 | 0.000 | 0.000 | 0.000 | 0.163 | 0.000 | 0.000 | 0.000 | 0.000 | 0.000 | 0.000 | 0.000 | 0.000 | 0.000 | 136 | 0.887 |
| 24.4 | 0.000 | 0.000 | 0.000 | 0.000 | 0.815 | 0.000 | 0.000 | 0.000 | 0.000 | 0.000 | 0.000 | 0.000 | 0.000 | 0.000 | 259 | 1.69 |
| 24.6 | 0.000 | 0.000 | 0.000 | 0.000 | 0.975 | 0.000 | 0.000 | 0.000 | 0.000 | 0.000 | 0.000 | 0.000 | 0.000 | 0.000 | 282 | 1.84 |
| 24.8 | 0.000 | 0.000 | 0.000 | 0.000 | 0.328 | 0.000 | 0.000 | 0.000 | 0.000 | 0.000 | 0.000 | 0.000 | 0.000 | 0.000 | 177 | 1.16 |
| 25.0 | 0.000 | 0.000 | 0.000 | 0.000 | 0.027 | 0.000 | 0.000 | 0.000 | 0.000 | 0.000 | 0.000 | 0.000 | 0.000 | 0.000 | 64.4 | 0.419 |
| 30.8 | 0.000 | 0.000 | 0.000 | 0.000 | 0.000 | 0.000 | 0.000 | 0.002 | 0.000 | 0.000 | 0.000 | 0.000 | 0.000 | 0.000 | 36.6 | 1.46 |
| 31.0 | 0.000 | 0.000 | 0.000 | 0.000 | 0.000 | 0.000 | 0.000 | 0.040 | 0.000 | 0.000 | 0.000 | 0.000 | 0.000 | 0.000 | 106 | 4.2 |
| 31.2 | 0.000 | 0.000 | 0.000 | 0.000 | 0.000 | 0.000 | 0.000 | 0.139 | 0.000 | 0.000 | 0.000 | 0.000 | 0.000 | 0.000 | 169 | 6.71 |
| 31.4 | 0.000 | 0.000 | 0.000 | 0.000 | 0.000 | 0.000 | 0.000 | 0.099 | 0.000 | 0.000 | 0.000 | 0.000 | 0.000 | 0.000 | 149 | 5.92 |
| 31.6 | 0.000 | 0.000 | 0.000 | 0.000 | 0.000 | 0.000 | 0.000 | 0.014 | 0.000 | 0.000 | 0.000 | 0.000 | 0.000 | 0.000 | 72.5 | 2.88 |

The peaks at 1.5 keV are below. A peak's place in LAK is the energy that has the same share of the electrons above it.

| Phase | Binding energy (eV) | In LAK (eV) | Height (b/eV per atom) | Made of |
| --- | --- | --- | --- | --- |
| F2-1 | 0.9 ± <0.1 | 0.9 | 497 | Cu d 95% |
| F2-1 | 3.2 ± 0.2 | 3.4 | 602 | Cl p 53%, Ag d 45% |
| F2-1 | 14.0 ± 0.3 | 14.3 | 219 | K p 96% |
| F2-1 | 16.2 ± 0.4 | 16.6 | 1150 | Cl s 99% |
| F2-1 | 24.5 ± 0.3 | 24.8 | 290 | Na p 100% |
| F2-1 | 31.3 ± 0.6 | 31.9 | 171 | K s 100% |

### LiCl, a competing phase

In r²SCAN, on a 9×9×9 mesh, the highest filled level is at 0.5385 eV. The settings and the last cycles are below, and then, as a sample of VASP's projections, those of the highest filled band at the first k-point. The atoms are 1 Li, 1 Cl, in that order.

```
ENCUT = 500
ISMEAR = 0
SIGMA = 0.03
METAGGA = R2SCAN
LORBIT = 1
RWIGS = 1.28 1.1

       N       E                     dE             d eps       ncg     rms          rms(c)
DAV:   5    -0.143195407739E+02   -0.38427E-04   -0.13241E-05  1824   0.344E-02    0.136E-02
DAV:   6    -0.143195407967E+02   -0.22849E-07   -0.59888E-07  1424   0.689E-03
   1 F= -.14319541E+02 E0= -.14319541E+02  d E =-.347361E-51

band     5 # energy    0.53849742 # occ.  2.00000000
ion      s     py     pz     px    dxy    dyz    dz2    dxz  x2-y2    tot
    1  0.000  0.014  0.000  0.010  0.000  0.000  0.000  0.000  0.000  0.024
    2  0.000  0.389  0.008  0.279  0.000  0.000  0.000  0.000  0.000  0.676
tot    0.000  0.403  0.009  0.289  0.000  0.000  0.000  0.000  0.000  0.701
```

In LAK, on a 9×9×9 mesh, the highest filled level is at 0.5016 eV. The settings and the last cycles are below, and then, as a sample of VASP's projections, those of the highest filled band at the first k-point. The atoms are 1 Li, 1 Cl, in that order.

```
ENCUT = 500
ISMEAR = 0
SIGMA = 0.03
METAGGA = LAK
LORBIT = 1
RWIGS = 1.28 1.1

       N       E                     dE             d eps       ncg     rms          rms(c)
DAV:   6    -0.768970698496E+01    0.18189E-04   -0.89607E-06  1952   0.128E-02    0.111E-02
DAV:   7    -0.768970590768E+01    0.10773E-05   -0.19746E-07   960   0.308E-03
   1 F= -.76897059E+01 E0= -.76897059E+01  d E =-.346635E-25

band     5 # energy    0.50155245 # occ.  2.00000000
ion      s     py     pz     px    dxy    dyz    dz2    dxz  x2-y2    tot
    1  0.000  0.012  0.000  0.012  0.000  0.000  0.000  0.000  0.000  0.024
    2  0.000  0.342  0.000  0.333  0.000  0.000  0.000  0.000  0.000  0.675
tot    0.000  0.354  0.000  0.345  0.000  0.000  0.000  0.000  0.000  0.699
```

The filled states of r²SCAN, per eV and atom, summed from VASP's projections with a Gaussian of standard deviation 0.15 eV, and the two spectra in barns per eV and atom, are below. Rows with next to no filled states are left out.

| Binding energy (eV) | Li s | Li p | Li d | Cl s | Cl p | At 1.5 keV | At 6 keV |
| --- | --- | --- | --- | --- | --- | --- | --- |
| -0.4 | 0.000 | 0.000 | 0.000 | 0.000 | 0.002 | 16.4 | 0.169 |
| -0.2 | 0.000 | 0.001 | 0.001 | 0.000 | 0.044 | 66.7 | 0.689 |
| 0.0 | 0.000 | 0.005 | 0.005 | 0.000 | 0.268 | 176 | 1.82 |
| 0.2 | 0.000 | 0.013 | 0.014 | 0.000 | 0.664 | 320 | 3.31 |
| 0.4 | 0.002 | 0.021 | 0.021 | 0.001 | 0.921 | 430 | 4.45 |
| 0.6 | 0.003 | 0.030 | 0.020 | 0.001 | 0.936 | 467 | 4.85 |
| 0.8 | 0.007 | 0.036 | 0.015 | 0.001 | 0.861 | 449 | 4.68 |
| 1.0 | 0.011 | 0.040 | 0.010 | 0.002 | 0.790 | 402 | 4.22 |
| 1.2 | 0.009 | 0.039 | 0.008 | 0.003 | 0.654 | 331 | 3.5 |
| 1.4 | 0.006 | 0.027 | 0.005 | 0.002 | 0.400 | 257 | 2.75 |
| 1.6 | 0.010 | 0.026 | 0.004 | 0.003 | 0.383 | 215 | 2.34 |
| 1.8 | 0.013 | 0.025 | 0.004 | 0.004 | 0.374 | 200 | 2.19 |
| 2.0 | 0.016 | 0.020 | 0.004 | 0.004 | 0.328 | 197 | 2.19 |
| 2.2 | 0.023 | 0.018 | 0.004 | 0.005 | 0.355 | 220 | 2.44 |
| 2.4 | 0.035 | 0.032 | 0.006 | 0.005 | 0.527 | 256 | 2.8 |
| 2.6 | 0.037 | 0.040 | 0.005 | 0.004 | 0.572 | 252 | 2.71 |
| 2.8 | 0.024 | 0.027 | 0.003 | 0.002 | 0.362 | 183 | 1.96 |
| 3.0 | 0.008 | 0.010 | 0.001 | 0.000 | 0.120 | 93.5 | 0.99 |
| 3.2 | 0.001 | 0.002 | 0.000 | 0.000 | 0.017 | 32.1 | 0.338 |
| 3.4 | 0.000 | 0.000 | 0.000 | 0.000 | 0.001 | 7.15 | 0.0749 |
| 12.8 | 0.000 | 0.000 | 0.000 | 0.009 | 0.000 | 158 | 5.7 |
| 13.0 | 0.000 | 0.001 | 0.001 | 0.188 | 0.000 | 539 | 19.4 |
| 13.2 | 0.002 | 0.008 | 0.006 | 0.906 | 0.000 | 1080 | 39.1 |
| 13.4 | 0.004 | 0.015 | 0.006 | 1.258 | 0.000 | 1350 | 48.5 |
| 13.6 | 0.006 | 0.010 | 0.002 | 0.787 | 0.001 | 1100 | 39.7 |
| 13.8 | 0.006 | 0.004 | 0.000 | 0.373 | 0.000 | 653 | 23.5 |
| 14.0 | 0.004 | 0.001 | 0.000 | 0.149 | 0.000 | 302 | 10.9 |
| 14.2 | 0.001 | 0.000 | 0.000 | 0.030 | 0.000 | 108 | 3.88 |
| 14.4 | 0.000 | 0.000 | 0.000 | 0.002 | 0.000 | 27.3 | 0.983 |

The peaks at 1.5 keV are below. A peak's place in LAK is the energy that has the same share of the electrons above it.

| Phase | Binding energy (eV) | In LAK (eV) | Height (b/eV per atom) | Made of |
| --- | --- | --- | --- | --- |
| LiCl | 0.6 ± <0.1 | 0.6 | 467 | Cl p 100% |
| LiCl | 2.5 ± 0.1 | 2.4 | 262 | Cl p 97% |
| LiCl | 13.4 ± 0.2 | 13.6 | 1350 | Cl s 100% |

### NaCl, a competing phase

In r²SCAN, on a 9×9×9 mesh, the highest filled level is at -0.5686 eV. The settings and the last cycles are below, and then, as a sample of VASP's projections, those of the highest filled band at the first k-point. The atoms are 1 Na, 1 Cl, in that order.

```
ENCUT = 500
ISMEAR = 0
SIGMA = 0.03
METAGGA = R2SCAN
LORBIT = 1
RWIGS = 1.45 1.1

       N       E                     dE             d eps       ncg     rms          rms(c)
DAV:   6    -0.137932855295E+02    0.88132E-05   -0.93869E-07  1664   0.729E-03    0.314E-03
DAV:   7    -0.137932862662E+02   -0.73671E-06   -0.79806E-09   752   0.696E-04
   1 F= -.13793286E+02 E0= -.13793286E+02  d E =-.117346E-19

band     7 # energy   -0.56864920 # occ.  2.00000000
ion      s     py     pz     px    dxy    dyz    dz2    dxz  x2-y2    tot
    1  0.000  0.005  0.005  0.005  0.000  0.000  0.000  0.000  0.000  0.014
    2  0.000  0.218  0.218  0.218  0.000  0.000  0.000  0.000  0.000  0.653
tot    0.000  0.222  0.222  0.222  0.000  0.000  0.000  0.000  0.000  0.667
```

In LAK, on a 9×9×9 mesh, the highest filled level is at -0.6495 eV. The settings and the last cycles are below, and then, as a sample of VASP's projections, those of the highest filled band at the first k-point. The atoms are 1 Na, 1 Cl, in that order.

```
ENCUT = 500
ISMEAR = 0
SIGMA = 0.03
METAGGA = LAK
LORBIT = 1
RWIGS = 1.45 1.1

       N       E                     dE             d eps       ncg     rms          rms(c)
DAV:   8    -0.444307070294E+01    0.33316E-05   -0.13980E-08   752   0.964E-04    0.479E-04
DAV:   9    -0.444306916155E+01    0.15414E-05   -0.27592E-09   656   0.404E-04
   1 F= -.44430692E+01 E0= -.44430692E+01  d E =-.493324E-19

band     7 # energy   -0.64945656 # occ.  2.00000000
ion      s     py     pz     px    dxy    dyz    dz2    dxz  x2-y2    tot
    1  0.000  0.005  0.005  0.005  0.000  0.000  0.000  0.000  0.000  0.014
    2  0.000  0.218  0.218  0.218  0.000  0.000  0.000  0.000  0.000  0.653
tot    0.000  0.222  0.222  0.222  0.000  0.000  0.000  0.000  0.000  0.667
```

The filled states of r²SCAN, per eV and atom, summed from VASP's projections with a Gaussian of standard deviation 0.15 eV, and the two spectra in barns per eV and atom, are below. Rows with next to no filled states are left out.

| Binding energy (eV) | Na s | Na p | Na d | Cl s | Cl p | At 1.5 keV | At 6 keV |
| --- | --- | --- | --- | --- | --- | --- | --- |
| -0.4 | 0.000 | 0.000 | 0.000 | 0.000 | 0.001 | 18.6 | 0.192 |
| -0.2 | 0.000 | 0.001 | 0.000 | 0.000 | 0.040 | 86.6 | 0.893 |
| 0.0 | 0.000 | 0.005 | 0.006 | 0.000 | 0.326 | 257 | 2.65 |
| 0.2 | 0.001 | 0.015 | 0.024 | 0.000 | 1.032 | 504 | 5.21 |
| 0.4 | 0.004 | 0.032 | 0.038 | 0.001 | 1.589 | 682 | 7.06 |
| 0.6 | 0.008 | 0.042 | 0.027 | 0.001 | 1.431 | 671 | 6.98 |
| 0.8 | 0.010 | 0.035 | 0.014 | 0.002 | 0.934 | 523 | 5.48 |
| 1.0 | 0.011 | 0.027 | 0.007 | 0.002 | 0.588 | 375 | 4 |
| 1.2 | 0.016 | 0.020 | 0.006 | 0.002 | 0.460 | 312 | 3.41 |
| 1.4 | 0.030 | 0.022 | 0.007 | 0.003 | 0.557 | 333 | 3.7 |
| 1.6 | 0.050 | 0.036 | 0.009 | 0.004 | 0.821 | 352 | 3.93 |
| 1.8 | 0.041 | 0.022 | 0.006 | 0.002 | 0.562 | 279 | 3.12 |
| 2.0 | 0.018 | 0.004 | 0.002 | 0.000 | 0.184 | 150 | 1.68 |
| 2.2 | 0.004 | 0.000 | 0.000 | 0.000 | 0.031 | 53.4 | 0.604 |
| 2.4 | 0.000 | 0.000 | 0.000 | 0.000 | 0.002 | 12.6 | 0.143 |
| 12.4 | 0.000 | 0.000 | 0.000 | 0.004 | 0.000 | 168 | 6.06 |
| 12.6 | 0.000 | 0.001 | 0.001 | 0.163 | 0.000 | 629 | 22.6 |
| 12.8 | 0.002 | 0.010 | 0.006 | 1.123 | 0.000 | 1310 | 47.3 |
| 13.0 | 0.006 | 0.016 | 0.007 | 1.623 | 0.000 | 1560 | 56.3 |
| 13.2 | 0.005 | 0.006 | 0.002 | 0.670 | 0.000 | 1080 | 39 |
| 13.4 | 0.002 | 0.001 | 0.000 | 0.122 | 0.000 | 454 | 16.3 |
| 13.6 | 0.000 | 0.000 | 0.000 | 0.009 | 0.000 | 118 | 4.26 |
| 20.8 | 0.000 | 0.001 | 0.000 | 0.000 | 0.000 | 77.5 | 0.504 |
| 21.0 | 0.000 | 0.092 | 0.000 | 0.000 | 0.000 | 419 | 2.72 |
| 21.2 | 0.000 | 2.007 | 0.000 | 0.001 | 0.000 | 1220 | 7.96 |
| 21.4 | 0.000 | 7.472 | 0.000 | 0.002 | 0.001 | 1930 | 12.6 |
| 21.6 | 0.000 | 4.731 | 0.000 | 0.002 | 0.000 | 1650 | 10.7 |
| 21.8 | 0.000 | 0.510 | 0.000 | 0.000 | 0.000 | 761 | 4.95 |
| 22.0 | 0.000 | 0.009 | 0.000 | 0.000 | 0.000 | 190 | 1.23 |

The peaks at 1.5 keV are below. A peak's place in LAK is the energy that has the same share of the electrons above it.

| Phase | Binding energy (eV) | In LAK (eV) | Height (b/eV per atom) | Made of |
| --- | --- | --- | --- | --- |
| NaCl | 0.5 ± <0.1 | 0.5 | 701 | Cl p 99% |
| NaCl | 13.0 ± 0.2 | 13.2 | 1560 | Cl s 100% |
| NaCl | 21.4 ± 0.1 | 21.5 | 1930 | Na p 100% |

### K2CuCl3, a competing phase

In r²SCAN, on a 7×3×2 mesh, the highest filled level is at 2.7543 eV. The settings and the last cycles are below, and then, as a sample of VASP's projections, those of the highest filled band at the first k-point. The atoms are 12 Cl, 8 K, 4 Cu, in that order.

```
ENCUT = 500
ISMEAR = 0
SIGMA = 0.03
METAGGA = R2SCAN
LORBIT = 1
RWIGS = 1.1 1.45 1.32

       N       E                     dE             d eps       ncg     rms          rms(c)
DAV:   7    -0.224077477381E+03    0.22714E-04   -0.61662E-04  4904   0.175E-01    0.780E-02
DAV:   8    -0.224077500646E+03   -0.23265E-04   -0.18519E-04  4448   0.635E-02
   1 F= -.22407750E+03 E0= -.22407750E+03  d E =-.361791E-19

band   100 # energy    2.75192287 # occ.  2.00000000
ion      s     py     pz     px    dxy    dyz    dz2    dxz  x2-y2  fy3x2   fxyz   fyz2    fz3   fxz2   fzx2    fx3    tot
    1  0.000  0.000  0.019  0.000  0.000  0.000  0.000  0.000  0.000  0.000  0.000  0.000  0.000  0.000  0.000  0.000  0.020
    2  0.000  0.000  0.019  0.000  0.000  0.000  0.000  0.000  0.000  0.000  0.000  0.000  0.000  0.000  0.000  0.000  0.020
    3  0.000  0.000  0.019  0.000  0.000  0.000  0.000  0.000  0.000  0.000  0.000  0.000  0.000  0.000  0.000  0.000  0.020
    4  0.000  0.000  0.019  0.000  0.000  0.000  0.000  0.000  0.000  0.000  0.000  0.000  0.000  0.000  0.000  0.000  0.020
    5  0.000  0.000  0.003  0.000  0.000  0.000  0.000  0.000  0.000  0.000  0.000  0.000  0.000  0.000  0.000  0.000  0.004
    6  0.000  0.000  0.003  0.000  0.000  0.000  0.000  0.000  0.000  0.000  0.000  0.000  0.000  0.000  0.000  0.000  0.004
    7  0.000  0.000  0.009  0.001  0.000  0.000  0.000  0.000  0.000  0.000  0.000  0.000  0.000  0.000  0.000  0.000  0.011
    8  0.000  0.000  0.009  0.001  0.000  0.000  0.000  0.000  0.000  0.000  0.000  0.000  0.000  0.000  0.000  0.000  0.011
    9  0.000  0.000  0.009  0.001  0.000  0.000  0.000  0.000  0.000  0.000  0.000  0.000  0.000  0.000  0.000  0.000  0.011
   10  0.000  0.000  0.003  0.000  0.000  0.000  0.000  0.000  0.000  0.000  0.000  0.000  0.000  0.000  0.000  0.000  0.004
   11  0.000  0.000  0.009  0.001  0.000  0.000  0.000  0.000  0.000  0.000  0.000  0.000  0.000  0.000  0.000  0.000  0.011
   12  0.000  0.000  0.003  0.000  0.000  0.000  0.000  0.000  0.000  0.000  0.000  0.000  0.000  0.000  0.000  0.000  0.004
   13  0.000  0.000  0.000  0.000  0.000  0.000  0.000  0.000  0.000  0.000  0.000  0.000  0.000  0.000  0.000  0.000  0.001
   14  0.000  0.000  0.000  0.000  0.000  0.000  0.000  0.000  0.000  0.000  0.000  0.000  0.000  0.000  0.000  0.000  0.000
   15  0.000  0.000  0.000  0.000  0.000  0.000  0.000  0.000  0.000  0.000  0.000  0.000  0.000  0.000  0.000  0.000  0.001
   16  0.000  0.000  0.000  0.000  0.000  0.000  0.000  0.000  0.000  0.000  0.000  0.000  0.000  0.000  0.000  0.000  0.000
   17  0.000  0.000  0.000  0.000  0.000  0.000  0.000  0.000  0.000  0.000  0.000  0.000  0.000  0.000  0.000  0.000  0.001
   18  0.000  0.000  0.000  0.000  0.000  0.000  0.000  0.000  0.000  0.000  0.000  0.000  0.000  0.000  0.000  0.000  0.000
   19  0.000  0.000  0.000  0.000  0.000  0.000  0.000  0.000  0.000  0.000  0.000  0.000  0.000  0.000  0.000  0.000  0.001
   20  0.000  0.000  0.000  0.000  0.000  0.000  0.000  0.000  0.000  0.000  0.000  0.000  0.000  0.000  0.000  0.000  0.000
   21  0.000  0.000  0.002  0.000  0.000  0.000  0.034  0.026  0.128  0.000  0.000  0.000  0.000  0.000  0.000  0.000  0.190
   22  0.000  0.000  0.002  0.000  0.000  0.000  0.034  0.026  0.128  0.000  0.000  0.000  0.000  0.000  0.000  0.000  0.190
   23  0.000  0.000  0.002  0.000  0.000  0.000  0.034  0.026  0.128  0.000  0.000  0.000  0.000  0.000  0.000  0.000  0.190
   24  0.000  0.000  0.002  0.000  0.000  0.000  0.034  0.026  0.128  0.000  0.000  0.000  0.000  0.000  0.000  0.000  0.190
tot    0.004  0.000  0.133  0.006  0.000  0.000  0.139  0.106  0.511  0.000  0.000  0.000  0.000  0.000  0.000  0.000  0.900
```

In LAK, on a 7×3×2 mesh, the highest filled level is at 2.9158 eV. The settings and the last cycles are below, and then, as a sample of VASP's projections, those of the highest filled band at the first k-point. The atoms are 12 Cl, 8 K, 4 Cu, in that order.

```
ENCUT = 500
ISMEAR = 0
SIGMA = 0.03
METAGGA = LAK
LORBIT = 1
RWIGS = 1.1 1.45 1.32

       N       E                     dE             d eps       ncg     rms          rms(c)
DAV:  10     0.941652965573E+01    0.10788E-03   -0.26065E-05  2672   0.377E-02    0.119E-02
DAV:  11     0.941652311910E+01   -0.65366E-05   -0.16169E-05  2464   0.295E-02
   1 F= 0.94165231E+01 E0= 0.94165231E+01  d E =-.181816E-29

band   100 # energy    2.91123806 # occ.  2.00000000
ion      s     py     pz     px    dxy    dyz    dz2    dxz  x2-y2  fy3x2   fxyz   fyz2    fz3   fxz2   fzx2    fx3    tot
    1  0.000  0.000  0.016  0.002  0.000  0.000  0.000  0.000  0.000  0.000  0.000  0.000  0.000  0.000  0.000  0.000  0.019
    2  0.000  0.000  0.016  0.002  0.000  0.000  0.000  0.000  0.000  0.000  0.000  0.000  0.000  0.000  0.000  0.000  0.019
    3  0.000  0.000  0.016  0.002  0.000  0.000  0.000  0.000  0.000  0.000  0.000  0.000  0.000  0.000  0.000  0.000  0.019
    4  0.000  0.000  0.016  0.002  0.000  0.000  0.000  0.000  0.000  0.000  0.000  0.000  0.000  0.000  0.000  0.000  0.019
    5  0.000  0.000  0.002  0.003  0.000  0.000  0.000  0.000  0.000  0.000  0.000  0.000  0.000  0.000  0.000  0.000  0.006
    6  0.000  0.000  0.002  0.003  0.000  0.000  0.000  0.000  0.000  0.000  0.000  0.000  0.000  0.000  0.000  0.000  0.006
    7  0.000  0.000  0.005  0.000  0.000  0.000  0.000  0.000  0.000  0.000  0.000  0.000  0.000  0.000  0.000  0.000  0.005
    8  0.000  0.000  0.005  0.000  0.000  0.000  0.000  0.000  0.000  0.000  0.000  0.000  0.000  0.000  0.000  0.000  0.005
    9  0.000  0.000  0.005  0.000  0.000  0.000  0.000  0.000  0.000  0.000  0.000  0.000  0.000  0.000  0.000  0.000  0.005
   10  0.000  0.000  0.002  0.003  0.000  0.000  0.000  0.000  0.000  0.000  0.000  0.000  0.000  0.000  0.000  0.000  0.006
   11  0.000  0.000  0.005  0.000  0.000  0.000  0.000  0.000  0.000  0.000  0.000  0.000  0.000  0.000  0.000  0.000  0.005
   12  0.000  0.000  0.002  0.003  0.000  0.000  0.000  0.000  0.000  0.000  0.000  0.000  0.000  0.000  0.000  0.000  0.006
   13  0.000  0.000  0.000  0.000  0.000  0.000  0.000  0.000  0.000  0.000  0.000  0.000  0.000  0.000  0.000  0.000  0.001
   14  0.000  0.000  0.000  0.000  0.000  0.000  0.000  0.000  0.000  0.000  0.000  0.000  0.000  0.000  0.000  0.000  0.000
   15  0.000  0.000  0.000  0.000  0.000  0.000  0.000  0.000  0.000  0.000  0.000  0.000  0.000  0.000  0.000  0.000  0.001
   16  0.000  0.000  0.000  0.000  0.000  0.000  0.000  0.000  0.000  0.000  0.000  0.000  0.000  0.000  0.000  0.000  0.000
   17  0.000  0.000  0.000  0.000  0.000  0.000  0.000  0.000  0.000  0.000  0.000  0.000  0.000  0.000  0.000  0.000  0.001
   18  0.000  0.000  0.000  0.000  0.000  0.000  0.000  0.000  0.000  0.000  0.000  0.000  0.000  0.000  0.000  0.000  0.000
   19  0.000  0.000  0.000  0.000  0.000  0.000  0.000  0.000  0.000  0.000  0.000  0.000  0.000  0.000  0.000  0.000  0.001
   20  0.000  0.000  0.000  0.000  0.000  0.000  0.000  0.000  0.000  0.000  0.000  0.000  0.000  0.000  0.000  0.000  0.000
   21  0.000  0.000  0.002  0.000  0.000  0.000  0.014  0.001  0.179  0.000  0.000  0.000  0.000  0.000  0.000  0.000  0.196
   22  0.000  0.000  0.002  0.000  0.000  0.000  0.014  0.001  0.179  0.000  0.000  0.000  0.000  0.000  0.000  0.000  0.196
   23  0.000  0.000  0.002  0.000  0.000  0.000  0.014  0.001  0.179  0.000  0.000  0.000  0.000  0.000  0.000  0.000  0.196
   24  0.000  0.000  0.002  0.000  0.000  0.000  0.014  0.001  0.179  0.000  0.000  0.000  0.000  0.000  0.000  0.000  0.196
tot    0.003  0.000  0.098  0.021  0.000  0.000  0.059  0.005  0.720  0.000  0.000  0.000  0.000  0.000  0.000  0.000  0.906
```

The filled states of r²SCAN, per eV and atom, summed from VASP's projections with a Gaussian of standard deviation 0.15 eV, and the two spectra in barns per eV and atom, are below. Rows with next to no filled states are left out.

| Binding energy (eV) | Cl s | Cl p | Cl d | K s | K p | K d | Cu s | Cu p | Cu d | At 1.5 keV | At 6 keV |
| --- | --- | --- | --- | --- | --- | --- | --- | --- | --- | --- | --- |
| -0.4 | 0.000 | 0.001 | 0.000 | 0.000 | 0.000 | 0.000 | 0.000 | 0.000 | 0.005 | 80.9 | 0.428 |
| -0.2 | 0.000 | 0.019 | 0.001 | 0.000 | 0.000 | 0.000 | 0.000 | 0.002 | 0.134 | 307 | 1.62 |
| 0.0 | 0.002 | 0.107 | 0.004 | 0.000 | 0.001 | 0.002 | 0.000 | 0.009 | 0.817 | 707 | 3.7 |
| 0.2 | 0.003 | 0.176 | 0.007 | 0.000 | 0.001 | 0.003 | 0.001 | 0.017 | 1.512 | 1070 | 5.5 |
| 0.4 | 0.002 | 0.118 | 0.006 | 0.000 | 0.001 | 0.002 | 0.001 | 0.011 | 1.372 | 1210 | 6.12 |
| 0.6 | 0.002 | 0.087 | 0.008 | 0.000 | 0.001 | 0.001 | 0.002 | 0.005 | 1.621 | 1150 | 5.69 |
| 0.8 | 0.001 | 0.050 | 0.006 | 0.000 | 0.001 | 0.001 | 0.002 | 0.002 | 1.202 | 843 | 4.13 |
| 1.0 | 0.000 | 0.009 | 0.001 | 0.000 | 0.000 | 0.000 | 0.000 | 0.000 | 0.255 | 412 | 2.01 |
| 1.2 | 0.000 | 0.000 | 0.000 | 0.000 | 0.000 | 0.000 | 0.000 | 0.000 | 0.012 | 121 | 0.589 |
| 2.4 | 0.000 | 0.000 | 0.000 | 0.000 | 0.000 | 0.000 | 0.000 | 0.000 | 0.000 | 16.8 | 0.167 |
| 2.6 | 0.000 | 0.026 | 0.000 | 0.000 | 0.000 | 0.000 | 0.000 | 0.000 | 0.002 | 80.8 | 0.803 |
| 2.8 | 0.000 | 0.293 | 0.000 | 0.000 | 0.003 | 0.003 | 0.000 | 0.001 | 0.017 | 231 | 2.3 |
| 3.0 | 0.000 | 0.872 | 0.000 | 0.001 | 0.009 | 0.010 | 0.000 | 0.002 | 0.054 | 417 | 4.14 |
| 3.2 | 0.001 | 0.976 | 0.000 | 0.001 | 0.013 | 0.011 | 0.001 | 0.003 | 0.072 | 526 | 5.19 |
| 3.4 | 0.001 | 0.851 | 0.000 | 0.002 | 0.014 | 0.009 | 0.001 | 0.004 | 0.095 | 544 | 5.33 |
| 3.6 | 0.001 | 0.779 | 0.000 | 0.003 | 0.015 | 0.007 | 0.001 | 0.009 | 0.125 | 531 | 5.19 |
| 3.8 | 0.002 | 0.691 | 0.001 | 0.003 | 0.012 | 0.004 | 0.002 | 0.019 | 0.128 | 526 | 5.23 |
| 4.0 | 0.002 | 0.775 | 0.001 | 0.004 | 0.013 | 0.004 | 0.004 | 0.031 | 0.131 | 535 | 5.47 |
| 4.2 | 0.002 | 0.824 | 0.000 | 0.006 | 0.014 | 0.005 | 0.005 | 0.038 | 0.109 | 513 | 5.41 |
| 4.4 | 0.002 | 0.674 | 0.000 | 0.006 | 0.010 | 0.004 | 0.005 | 0.040 | 0.077 | 414 | 4.5 |
| 4.6 | 0.001 | 0.325 | 0.000 | 0.002 | 0.003 | 0.001 | 0.004 | 0.023 | 0.043 | 268 | 3.14 |
| 4.8 | 0.002 | 0.120 | 0.000 | 0.001 | 0.001 | 0.001 | 0.015 | 0.005 | 0.010 | 165 | 2.42 |
| 5.0 | 0.004 | 0.182 | 0.000 | 0.001 | 0.002 | 0.001 | 0.040 | 0.003 | 0.009 | 137 | 2.59 |
| 5.2 | 0.003 | 0.180 | 0.000 | 0.001 | 0.002 | 0.001 | 0.044 | 0.003 | 0.009 | 136 | 2.86 |
| 5.4 | 0.002 | 0.171 | 0.000 | 0.000 | 0.002 | 0.001 | 0.047 | 0.003 | 0.007 | 122 | 2.66 |
| 5.6 | 0.001 | 0.119 | 0.000 | 0.000 | 0.001 | 0.001 | 0.035 | 0.002 | 0.003 | 86 | 1.92 |
| 5.8 | 0.000 | 0.030 | 0.000 | 0.000 | 0.000 | 0.000 | 0.009 | 0.001 | 0.001 | 41.9 | 0.95 |
| 6.0 | 0.000 | 0.002 | 0.000 | 0.000 | 0.000 | 0.000 | 0.001 | 0.000 | 0.000 | 12.8 | 0.292 |
| 12.8 | 0.000 | 0.000 | 0.000 | 0.000 | 0.001 | 0.000 | 0.000 | 0.000 | 0.000 | 59.3 | 0.771 |
| 13.0 | 0.002 | 0.000 | 0.000 | 0.000 | 0.045 | 0.000 | 0.000 | 0.000 | 0.000 | 323 | 4.14 |
| 13.2 | 0.023 | 0.001 | 0.000 | 0.000 | 0.692 | 0.000 | 0.000 | 0.000 | 0.000 | 1030 | 13.1 |
| 13.4 | 0.064 | 0.003 | 0.000 | 0.000 | 2.880 | 0.000 | 0.000 | 0.000 | 0.000 | 1950 | 24.3 |
| 13.6 | 0.052 | 0.005 | 0.000 | 0.000 | 3.829 | 0.000 | 0.000 | 0.000 | 0.000 | 2190 | 27 |
| 13.8 | 0.014 | 0.002 | 0.000 | 0.000 | 1.517 | 0.000 | 0.000 | 0.000 | 0.000 | 1440 | 17.7 |
| 14.0 | 0.001 | 0.000 | 0.000 | 0.000 | 0.140 | 0.000 | 0.000 | 0.000 | 0.000 | 554 | 6.73 |
| 14.2 | 0.000 | 0.000 | 0.000 | 0.000 | 0.003 | 0.000 | 0.000 | 0.000 | 0.000 | 122 | 1.47 |
| 15.2 | 0.009 | 0.000 | 0.000 | 0.000 | 0.000 | 0.000 | 0.000 | 0.000 | 0.000 | 154 | 5.44 |
| 15.4 | 0.184 | 0.000 | 0.000 | 0.000 | 0.007 | 0.000 | 0.000 | 0.002 | 0.001 | 508 | 17.9 |
| 15.6 | 0.840 | 0.000 | 0.000 | 0.000 | 0.036 | 0.001 | 0.003 | 0.007 | 0.006 | 975 | 34.4 |
| 15.8 | 1.022 | 0.001 | 0.000 | 0.001 | 0.052 | 0.000 | 0.005 | 0.008 | 0.006 | 1160 | 40.9 |
| 16.0 | 0.521 | 0.000 | 0.000 | 0.000 | 0.024 | 0.000 | 0.004 | 0.005 | 0.003 | 994 | 35.1 |
| 16.2 | 0.595 | 0.000 | 0.000 | 0.000 | 0.018 | 0.000 | 0.008 | 0.005 | 0.004 | 754 | 26.8 |
| 16.4 | 0.334 | 0.000 | 0.000 | 0.000 | 0.010 | 0.000 | 0.006 | 0.002 | 0.002 | 478 | 17 |
| 16.6 | 0.041 | 0.000 | 0.000 | 0.000 | 0.001 | 0.000 | 0.001 | 0.000 | 0.000 | 201 | 7.16 |
| 16.8 | 0.001 | 0.000 | 0.000 | 0.000 | 0.000 | 0.000 | 0.000 | 0.000 | 0.000 | 49.6 | 1.77 |
| 30.2 | 0.000 | 0.000 | 0.000 | 0.001 | 0.000 | 0.000 | 0.000 | 0.000 | 0.000 | 107 | 4.24 |
| 30.4 | 0.000 | 0.000 | 0.000 | 0.052 | 0.000 | 0.000 | 0.000 | 0.000 | 0.000 | 484 | 19.3 |
| 30.6 | 0.000 | 0.000 | 0.000 | 0.590 | 0.000 | 0.000 | 0.000 | 0.000 | 0.000 | 1240 | 49.2 |
| 30.8 | 0.000 | 0.000 | 0.000 | 1.461 | 0.000 | 0.000 | 0.000 | 0.000 | 0.000 | 1790 | 71.2 |
| 31.0 | 0.000 | 0.000 | 0.000 | 0.910 | 0.000 | 0.000 | 0.000 | 0.000 | 0.000 | 1470 | 58.6 |
| 31.2 | 0.000 | 0.000 | 0.000 | 0.131 | 0.000 | 0.000 | 0.000 | 0.000 | 0.000 | 688 | 27.4 |
| 31.4 | 0.000 | 0.000 | 0.000 | 0.004 | 0.000 | 0.000 | 0.000 | 0.000 | 0.000 | 181 | 7.2 |

The peaks at 1.5 keV are below. A peak's place in LAK is the energy that has the same share of the electrons above it.

| Phase | Binding energy (eV) | In LAK (eV) | Height (b/eV per atom) | Made of |
| --- | --- | --- | --- | --- |
| K2CuCl3 | 0.4 ± <0.1 | 0.4 | 1210 | Cu d 94% |
| K2CuCl3 | 3.4 ± 0.2 | 3.6 | 544 | Cl p 82%, Cu d 14% |
| K2CuCl3 | 13.5 ± 0.3 | 13.8 | 2200 | K p 97% |
| K2CuCl3 | 15.8 ± 0.4 | 16.2 | 1160 | Cl s 96% |
| K2CuCl3 | 30.8 ± 0.6 | 31.4 | 1790 | K s 100% |

### CuCl, a competing phase

In r²SCAN, on a 9×9×9 mesh, the highest filled level is at 3.8863 eV. The settings and the last cycles are below, and then, as a sample of VASP's projections, those of the highest filled band at the first k-point. The atoms are 1 Cl, 1 Cu, in that order.

```
ENCUT = 500
ISMEAR = 0
SIGMA = 0.03
METAGGA = R2SCAN
LORBIT = 1
RWIGS = 1.1 1.32

       N       E                     dE             d eps       ncg     rms          rms(c)
DAV:   5    -0.179880059667E+02   -0.36245E-04   -0.85665E-05  1496   0.174E-01    0.220E-02
DAV:   6    -0.179880077740E+02   -0.18073E-05   -0.91491E-06  1424   0.627E-02
   1 F= -.17988008E+02 E0= -.17988008E+02  d E =-.194059E-11

band     9 # energy    3.88633508 # occ.  2.00000000
ion      s     py     pz     px    dxy    dyz    dz2    dxz  x2-y2  fy3x2   fxyz   fyz2    fz3   fxz2   fzx2    fx3    tot
    1  0.000  0.092  0.000  0.092  0.000  0.001  0.000  0.001  0.000  0.000  0.000  0.000  0.000  0.000  0.000  0.000  0.185
    2  0.000  0.003  0.000  0.003  0.000  0.372  0.000  0.372  0.000  0.001  0.000  0.000  0.000  0.000  0.000  0.001  0.752
tot    0.000  0.095  0.000  0.095  0.000  0.373  0.000  0.372  0.000  0.001  0.000  0.000  0.000  0.000  0.000  0.001  0.938
```

In LAK, on a 9×9×9 mesh, the highest filled level is at 4.1665 eV. The settings and the last cycles are below, and then, as a sample of VASP's projections, those of the highest filled band at the first k-point. The atoms are 1 Cl, 1 Cu, in that order.

```
ENCUT = 500
ISMEAR = 0
SIGMA = 0.03
METAGGA = LAK
LORBIT = 1
RWIGS = 1.1 1.32

       N       E                     dE             d eps       ncg     rms          rms(c)
DAV:   8     0.106715401493E+02    0.41033E-05   -0.19575E-06  1024   0.277E-02    0.205E-03
DAV:   9     0.106715406704E+02    0.52111E-06   -0.24848E-07   696   0.759E-03
   1 F= 0.10671541E+02 E0= 0.10671541E+02  d E =-.245150E-11

band     9 # energy    4.16654781 # occ.  2.00000000
ion      s     py     pz     px    dxy    dyz    dz2    dxz  x2-y2  fy3x2   fxyz   fyz2    fz3   fxz2   fzx2    fx3    tot
    1  0.000  0.010  0.150  0.010  0.001  0.000  0.000  0.000  0.000  0.000  0.000  0.000  0.000  0.000  0.000  0.000  0.172
    2  0.000  0.000  0.006  0.000  0.666  0.047  0.000  0.047  0.000  0.000  0.000  0.000  0.002  0.000  0.000  0.000  0.769
tot    0.000  0.011  0.155  0.011  0.668  0.047  0.000  0.047  0.000  0.000  0.000  0.000  0.002  0.000  0.000  0.000  0.941
```

The filled states of r²SCAN, per eV and atom, summed from VASP's projections with a Gaussian of standard deviation 0.15 eV, and the two spectra in barns per eV and atom, are below. Rows with next to no filled states are left out.

| Binding energy (eV) | Cl s | Cl p | Cl d | Cu s | Cu p | Cu d | Cu f | At 1.5 keV | At 6 keV |
| --- | --- | --- | --- | --- | --- | --- | --- | --- | --- |
| -0.4 | 0.000 | 0.000 | 0.000 | 0.000 | 0.000 | 0.001 | 0.000 | 16.3 | 0.0904 |
| -0.2 | 0.000 | 0.005 | 0.000 | 0.000 | 0.000 | 0.021 | 0.000 | 74.2 | 0.414 |
| 0.0 | 0.000 | 0.033 | 0.000 | 0.000 | 0.002 | 0.157 | 0.000 | 227 | 1.27 |
| 0.2 | 0.002 | 0.087 | 0.001 | 0.002 | 0.008 | 0.482 | 0.001 | 510 | 2.85 |
| 0.4 | 0.003 | 0.138 | 0.003 | 0.004 | 0.017 | 0.939 | 0.002 | 923 | 5.12 |
| 0.6 | 0.006 | 0.187 | 0.006 | 0.007 | 0.031 | 1.654 | 0.002 | 1400 | 7.64 |
| 0.8 | 0.008 | 0.186 | 0.009 | 0.009 | 0.038 | 2.249 | 0.002 | 1770 | 9.52 |
| 1.0 | 0.010 | 0.121 | 0.009 | 0.011 | 0.031 | 2.330 | 0.001 | 1970 | 10.4 |
| 1.2 | 0.009 | 0.062 | 0.011 | 0.012 | 0.020 | 2.281 | 0.001 | 2210 | 11.3 |
| 1.4 | 0.005 | 0.036 | 0.021 | 0.016 | 0.015 | 3.278 | 0.001 | 2640 | 13 |
| 1.6 | 0.002 | 0.020 | 0.037 | 0.011 | 0.011 | 4.396 | 0.001 | 2810 | 13.5 |
| 1.8 | 0.001 | 0.010 | 0.035 | 0.005 | 0.010 | 3.132 | 0.000 | 2200 | 10.4 |
| 2.0 | 0.000 | 0.003 | 0.012 | 0.001 | 0.005 | 0.906 | 0.000 | 1140 | 5.36 |
| 2.2 | 0.000 | 0.000 | 0.001 | 0.000 | 0.000 | 0.074 | 0.000 | 371 | 1.74 |
| 2.4 | 0.000 | 0.000 | 0.000 | 0.000 | 0.000 | 0.001 | 0.000 | 72.9 | 0.343 |
| 5.0 | 0.000 | 0.020 | 0.000 | 0.000 | 0.001 | 0.007 | 0.000 | 170 | 1.56 |
| 5.2 | 0.000 | 0.391 | 0.001 | 0.001 | 0.026 | 0.131 | 0.003 | 527 | 4.9 |
| 5.4 | 0.000 | 1.590 | 0.003 | 0.004 | 0.118 | 0.487 | 0.012 | 940 | 8.93 |
| 5.6 | 0.001 | 1.631 | 0.004 | 0.014 | 0.136 | 0.436 | 0.012 | 1020 | 10 |
| 5.8 | 0.001 | 0.788 | 0.002 | 0.023 | 0.069 | 0.177 | 0.006 | 751 | 7.9 |
| 6.0 | 0.002 | 0.518 | 0.001 | 0.029 | 0.045 | 0.100 | 0.003 | 478 | 5.58 |
| 6.2 | 0.002 | 0.379 | 0.001 | 0.026 | 0.032 | 0.070 | 0.002 | 337 | 4.53 |
| 6.4 | 0.003 | 0.272 | 0.001 | 0.036 | 0.018 | 0.046 | 0.002 | 316 | 5.17 |
| 6.6 | 0.005 | 0.468 | 0.001 | 0.104 | 0.021 | 0.049 | 0.005 | 392 | 7.4 |
| 6.8 | 0.005 | 0.733 | 0.002 | 0.175 | 0.034 | 0.058 | 0.007 | 448 | 8.92 |
| 7.0 | 0.003 | 0.528 | 0.001 | 0.129 | 0.026 | 0.036 | 0.005 | 365 | 7.41 |
| 7.2 | 0.001 | 0.168 | 0.000 | 0.042 | 0.009 | 0.009 | 0.002 | 195 | 4 |
| 7.4 | 0.000 | 0.020 | 0.000 | 0.005 | 0.001 | 0.001 | 0.000 | 66.9 | 1.38 |
| 7.6 | 0.000 | 0.001 | 0.000 | 0.000 | 0.000 | 0.000 | 0.000 | 14.4 | 0.3 |
| 17.0 | 0.004 | 0.000 | 0.000 | 0.000 | 0.000 | 0.000 | 0.000 | 138 | 4.89 |
| 17.2 | 0.128 | 0.000 | 0.000 | 0.001 | 0.004 | 0.003 | 0.000 | 526 | 18.7 |
| 17.4 | 0.883 | 0.000 | 0.000 | 0.008 | 0.025 | 0.020 | 0.003 | 1150 | 41.1 |
| 17.6 | 1.454 | 0.000 | 0.000 | 0.022 | 0.037 | 0.029 | 0.006 | 1490 | 53.3 |
| 17.8 | 0.831 | 0.000 | 0.000 | 0.024 | 0.017 | 0.013 | 0.004 | 1200 | 42.8 |
| 18.0 | 0.297 | 0.000 | 0.000 | 0.014 | 0.004 | 0.003 | 0.002 | 631 | 22.7 |
| 18.2 | 0.066 | 0.000 | 0.000 | 0.004 | 0.000 | 0.000 | 0.001 | 233 | 8.42 |
| 18.4 | 0.005 | 0.000 | 0.000 | 0.000 | 0.000 | 0.000 | 0.000 | 60.6 | 2.2 |

The peaks at 1.5 keV are below. A peak's place in LAK is the energy that has the same share of the electrons above it.

| Phase | Binding energy (eV) | In LAK (eV) | Height (b/eV per atom) | Made of |
| --- | --- | --- | --- | --- |
| CuCl | 1.6 ± 0.1 | 1.5 | 2810 | Cu d 99% |
| CuCl | 5.5 ± 0.2 | 5.7 | 1040 | Cl p 65%, Cu d 28% |
| CuCl | 17.6 ± 0.4 | 18.0 | 1490 | Cl s 97% |

### AgCl, a competing phase

In r²SCAN, on a 9×9×9 mesh, the highest filled level is at 3.5960 eV. The settings and the last cycles are below, and then, as a sample of VASP's projections, those of the highest filled band at the first k-point. The atoms are 1 Cl, 1 Ag, in that order.

```
ENCUT = 500
ISMEAR = 0
SIGMA = 0.03
METAGGA = R2SCAN
LORBIT = 1
RWIGS = 1.1 1.45

       N       E                     dE             d eps       ncg     rms          rms(c)
DAV:   6    -0.265583301598E+02   -0.40153E-05   -0.19047E-05  2656   0.416E-02    0.752E-03
DAV:   7    -0.265583320392E+02   -0.18794E-05   -0.40437E-07  1336   0.106E-02
   1 F= -.26558332E+02 E0= -.26558332E+02  d E =-.564394E-66

band    13 # energy    1.15291112 # occ.  2.00000000
ion      s     py     pz     px    dxy    dyz    dz2    dxz  x2-y2  fy3x2   fxyz   fyz2    fz3   fxz2   fzx2    fx3    tot
    1  0.000  0.000  0.000  0.000  0.000  0.000  0.008  0.000  0.002  0.000  0.000  0.000  0.000  0.000  0.000  0.000  0.010
    2  0.000  0.000  0.000  0.000  0.000  0.000  0.741  0.000  0.170  0.000  0.000  0.000  0.000  0.000  0.000  0.000  0.911
tot    0.000  0.000  0.000  0.000  0.000  0.000  0.749  0.000  0.172  0.000  0.000  0.000  0.000  0.000  0.000  0.000  0.921
```

In LAK, on a 9×9×9 mesh, the highest filled level is at 3.6910 eV. The settings and the last cycles are below, and then, as a sample of VASP's projections, those of the highest filled band at the first k-point. The atoms are 1 Cl, 1 Ag, in that order.

```
ENCUT = 500
ISMEAR = 0
SIGMA = 0.03
METAGGA = LAK
LORBIT = 1
RWIGS = 1.1 1.45

       N       E                     dE             d eps       ncg     rms          rms(c)
DAV:   8     0.282469548066E+02   -0.31963E-05   -0.14805E-06  1584   0.157E-02    0.146E-03
DAV:   9     0.282469567421E+02    0.19354E-05   -0.58439E-07  1136   0.899E-03
   1 F= 0.28246957E+02 E0= 0.28246957E+02  d E =-.217954E-18

band    13 # energy    1.32493980 # occ.  2.00000000
ion      s     py     pz     px    dxy    dyz    dz2    dxz  x2-y2  fy3x2   fxyz   fyz2    fz3   fxz2   fzx2    fx3    tot
    1  0.000  0.000  0.000  0.000  0.000  0.000  0.000  0.000  0.009  0.000  0.000  0.000  0.000  0.000  0.000  0.000  0.010
    2  0.000  0.000  0.000  0.000  0.000  0.000  0.028  0.000  0.885  0.000  0.000  0.000  0.000  0.000  0.000  0.000  0.914
tot    0.000  0.000  0.000  0.000  0.000  0.000  0.029  0.000  0.895  0.000  0.000  0.000  0.000  0.000  0.000  0.000  0.924
```

The filled states of r²SCAN, per eV and atom, summed from VASP's projections with a Gaussian of standard deviation 0.15 eV, and the two spectra in barns per eV and atom, are below. Rows with next to no filled states are left out.

| Binding energy (eV) | Cl s | Cl p | Cl d | Ag s | Ag p | Ag d | Ag f | At 1.5 keV | At 6 keV |
| --- | --- | --- | --- | --- | --- | --- | --- | --- | --- |
| -0.4 | 0.000 | 0.002 | 0.000 | 0.000 | 0.000 | 0.003 | 0.000 | 76.7 | 0.88 |
| -0.2 | 0.000 | 0.034 | 0.000 | 0.000 | 0.000 | 0.055 | 0.000 | 269 | 3.09 |
| 0.0 | 0.000 | 0.139 | 0.000 | 0.000 | 0.001 | 0.234 | 0.000 | 612 | 7.09 |
| 0.2 | 0.002 | 0.249 | 0.001 | 0.001 | 0.005 | 0.449 | 0.001 | 974 | 11.3 |
| 0.4 | 0.003 | 0.291 | 0.002 | 0.002 | 0.007 | 0.542 | 0.001 | 1170 | 13.7 |
| 0.6 | 0.003 | 0.203 | 0.002 | 0.005 | 0.007 | 0.426 | 0.001 | 1250 | 14.9 |
| 0.8 | 0.007 | 0.239 | 0.003 | 0.008 | 0.012 | 0.602 | 0.002 | 1400 | 16.8 |
| 1.0 | 0.009 | 0.264 | 0.004 | 0.012 | 0.013 | 0.690 | 0.002 | 1540 | 18.6 |
| 1.2 | 0.007 | 0.183 | 0.004 | 0.013 | 0.010 | 0.585 | 0.002 | 1720 | 20.9 |
| 1.4 | 0.013 | 0.188 | 0.004 | 0.013 | 0.012 | 0.830 | 0.002 | 2350 | 28.3 |
| 1.6 | 0.013 | 0.231 | 0.004 | 0.020 | 0.012 | 1.333 | 0.003 | 3800 | 45.3 |
| 1.8 | 0.011 | 0.306 | 0.004 | 0.033 | 0.012 | 2.786 | 0.004 | 5860 | 69.2 |
| 2.0 | 0.008 | 0.206 | 0.005 | 0.022 | 0.007 | 3.860 | 0.003 | 7330 | 85.9 |
| 2.2 | 0.005 | 0.083 | 0.007 | 0.006 | 0.003 | 3.868 | 0.002 | 6970 | 81.2 |
| 2.4 | 0.002 | 0.058 | 0.007 | 0.002 | 0.002 | 2.196 | 0.001 | 4860 | 56.5 |
| 2.6 | 0.001 | 0.034 | 0.003 | 0.001 | 0.001 | 0.756 | 0.001 | 2460 | 28.6 |
| 2.8 | 0.000 | 0.024 | 0.001 | 0.000 | 0.001 | 0.182 | 0.000 | 964 | 11.2 |
| 3.0 | 0.000 | 0.066 | 0.000 | 0.000 | 0.003 | 0.077 | 0.001 | 431 | 5.07 |
| 3.2 | 0.000 | 0.165 | 0.001 | 0.001 | 0.008 | 0.120 | 0.002 | 432 | 5.16 |
| 3.4 | 0.001 | 0.291 | 0.001 | 0.002 | 0.015 | 0.209 | 0.004 | 648 | 7.8 |
| 3.6 | 0.001 | 0.425 | 0.002 | 0.004 | 0.022 | 0.310 | 0.004 | 958 | 11.5 |
| 3.8 | 0.001 | 0.550 | 0.002 | 0.007 | 0.026 | 0.440 | 0.004 | 1360 | 16.3 |
| 4.0 | 0.002 | 0.772 | 0.002 | 0.010 | 0.035 | 0.649 | 0.004 | 1790 | 21.5 |
| 4.2 | 0.002 | 1.020 | 0.002 | 0.015 | 0.043 | 0.889 | 0.004 | 1920 | 23.3 |
| 4.4 | 0.002 | 0.689 | 0.001 | 0.019 | 0.033 | 0.527 | 0.002 | 1550 | 19.4 |
| 4.6 | 0.002 | 0.465 | 0.000 | 0.043 | 0.027 | 0.200 | 0.001 | 1040 | 14.1 |
| 4.8 | 0.003 | 0.503 | 0.000 | 0.072 | 0.022 | 0.192 | 0.001 | 730 | 11.1 |
| 5.0 | 0.002 | 0.384 | 0.000 | 0.071 | 0.011 | 0.142 | 0.001 | 527 | 8.6 |
| 5.2 | 0.001 | 0.190 | 0.000 | 0.043 | 0.003 | 0.063 | 0.000 | 315 | 5.38 |
| 5.4 | 0.000 | 0.064 | 0.000 | 0.016 | 0.001 | 0.020 | 0.000 | 142 | 2.52 |
| 5.6 | 0.000 | 0.011 | 0.000 | 0.003 | 0.000 | 0.003 | 0.000 | 46.6 | 0.855 |
| 15.0 | 0.035 | 0.000 | 0.000 | 0.000 | 0.000 | 0.001 | 0.000 | 360 | 12.8 |
| 15.2 | 0.535 | 0.000 | 0.000 | 0.001 | 0.004 | 0.007 | 0.001 | 991 | 35.4 |
| 15.4 | 1.591 | 0.000 | 0.000 | 0.006 | 0.014 | 0.018 | 0.003 | 1540 | 55 |
| 15.6 | 1.132 | 0.000 | 0.000 | 0.010 | 0.010 | 0.009 | 0.002 | 1390 | 49.7 |
| 15.8 | 0.327 | 0.000 | 0.000 | 0.006 | 0.002 | 0.001 | 0.000 | 753 | 27.1 |
| 16.0 | 0.053 | 0.000 | 0.000 | 0.001 | 0.000 | 0.000 | 0.000 | 259 | 9.35 |
| 16.2 | 0.003 | 0.000 | 0.000 | 0.000 | 0.000 | 0.000 | 0.000 | 58.5 | 2.12 |

The peaks at 1.5 keV are below. A peak's place in LAK is the energy that has the same share of the electrons above it.

| Phase | Binding energy (eV) | In LAK (eV) | Height (b/eV per atom) | Made of |
| --- | --- | --- | --- | --- |
| AgCl | 2.1 ± <0.1 | 2.1 | 7420 | Ag d 99% |
| AgCl | 4.2 ± 0.1 | 4.1 | 1920 | Ag d 75%, Cl p 22% |
| AgCl | 15.5 ± 0.2 | 15.7 | 1560 | Cl s 98% |

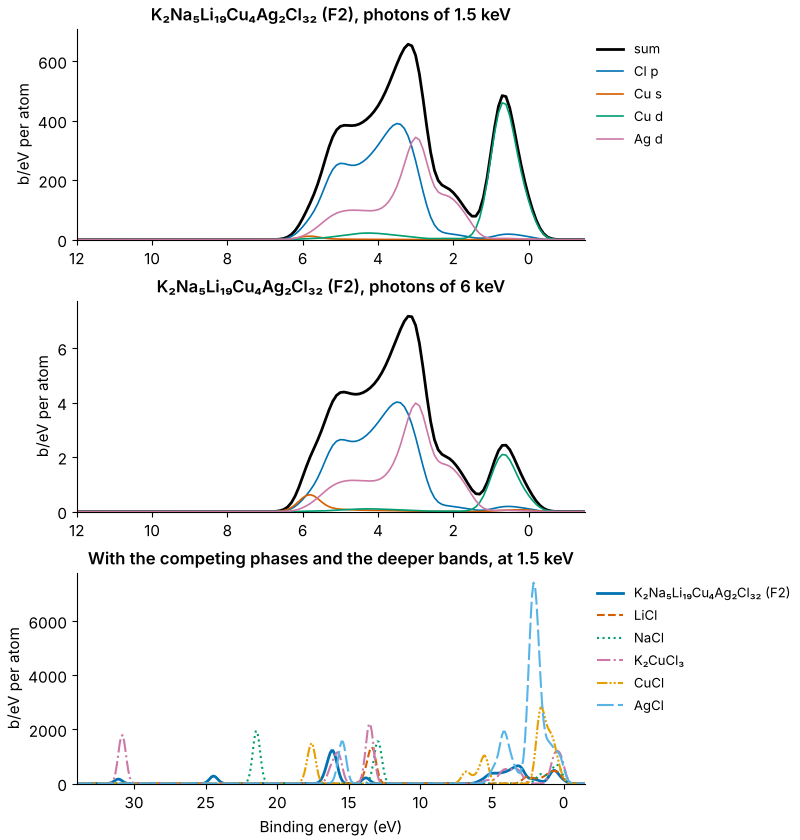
The valence photoemission of K2Na5Li19Cu4Ag2Cl32 (F2) in r²SCAN without spin–orbit coupling, by orbital at two photon energies, and beside its competing phases. Each crystal's energies are counted from its own valence top, or Fermi level if it has no gap, and lines are drawn 0.6 eV wide. The first two panels are scaled to the upper band, so a deeper peak may run off them.

### Wall times

Each is the whole time from the start to the converged result. Like runs can differ several times over from one machine to another.

```
VASP, r²SCAN, valence states, K2Na5Li19Cu4Ag2Cl32 (F2-210), 64 atoms, 500 eV, 3×3×3 k-points: 48.5 min on 16 virtual CPU cores (AMD EPYC)
VASP, LAK, valence states, K2Na5Li19Cu4Ag2Cl32 (F2-210), 64 atoms, 500 eV, 3×3×3 k-points: 38.1 min on 16 virtual CPU cores (Intel(R) Xeon(R) Processor @ 2.80GHz)
VASP, r²SCAN, valence states, K2Na5Li19Cu4Ag2Cl32 (F2-1), 64 atoms, 500 eV, 3×3×3 k-points: 33.8 min on 16 virtual CPU cores (AMD EPYC)
VASP, LAK, valence states, K2Na5Li19Cu4Ag2Cl32 (F2-1), 64 atoms, 500 eV, 3×3×3 k-points: 33.0 min on 16 virtual CPU cores (AMD EPYC)
VASP, r²SCAN, valence states, LiCl, 2 atoms, 500 eV, 9×9×9 k-points: 0.23 min on 16 virtual CPU cores (AMD EPYC)
VASP, LAK, valence states, LiCl, 2 atoms, 500 eV, 9×9×9 k-points: 0.23 min on 16 virtual CPU cores (AMD EPYC)
VASP, r²SCAN, valence states, NaCl, 2 atoms, 500 eV, 9×9×9 k-points: 0.23 min on 16 virtual CPU cores (AMD EPYC)
VASP, LAK, valence states, NaCl, 2 atoms, 500 eV, 9×9×9 k-points: 0.23 min on 16 virtual CPU cores (Intel(R) Xeon(R) Processor)
VASP, r²SCAN, valence states, K2CuCl3, 24 atoms, 500 eV, 7×3×2 k-points: 4.6 min on 16 virtual CPU cores (Intel(R) Xeon(R) Processor)
VASP, LAK, valence states, K2CuCl3, 24 atoms, 500 eV, 7×3×2 k-points: 8.6 min on 16 virtual CPU cores (Intel(R) Xeon(R) Processor)
VASP, r²SCAN, valence states, CuCl, 2 atoms, 500 eV, 9×9×9 k-points: 0.35 min on 16 virtual CPU cores (AMD EPYC)
VASP, LAK, valence states, CuCl, 2 atoms, 500 eV, 9×9×9 k-points: 0.27 min on 16 virtual CPU cores (AMD EPYC)
VASP, r²SCAN, valence states, AgCl, 2 atoms, 500 eV, 9×9×9 k-points: 0.40 min on 16 virtual CPU cores (Intel(R) Xeon(R) Processor @ 2.80GHz)
VASP, LAK, valence states, AgCl, 2 atoms, 500 eV, 9×9×9 k-points: 0.50 min on 16 virtual CPU cores (Intel(R) Xeon(R) Processor @ 2.80GHz)
```

## Surface energies, cleavage and equilibrium shape of K₂Na₅Li₁₉Cu₄Ag₂Cl₃₂, polymorph F2

### Set-up

The slabs are cut from F2-210, the ordering of polymorph F2 that stands for the most weight at 300 K, 75%. Miller indices refer to the conventional P1 cell with a = 9.771, b = 10.372 and c = 13.228 Å, α = 67.9°, β = 78.3° and γ = 74.7°.

A face's energy γ is what it costs to make a unit of its area, found from a slab with two faces: γ = (E_slab − N e_crystal)/2A, where the slab has N atoms and A is the area of one side. It sets which faces a crystal shows, where it cleaves, and how much small particles or thin films pay for their surface.

The many faces and cuts are ranked first in PET-MAD, an open machine-learned potential trained on r²SCAN, with the D3 dispersion correction added. The faces tried are the lattice's densest planes and those whose planes of atoms lie furthest apart. Each is cut between every two planes of atoms, through a plane whose atoms can be shared between the two sides, and along the path that breaks the weakest bonds, which needn't be flat. Every slab has the crystal's own composition. The lowest cuts are relaxed with their middle held, first in their own symmetry and then after a random shake of 0.1 Å.

### The ranking in PET-MAD

| Face | Spacing of lattice planes (Å) | Widest empty space between planes of atoms (Å) | Faces of its kind, with their opposites |
| --- | --- | --- | --- |
| (001) | 12.17 | 0.91 | 2 |
| (010) | 9.40 | 0.91 | 2 |
| (100) | 9.36 | 1.04 | 2 |
| (011) | 9.10 | 0.52 | 2 |
| (101) | 7.87 | 0.65 | 2 |
| (111) | 7.72 | 0.44 | 2 |
| (110) | 7.45 | 1.27 | 2 |
| (1 0 −1) | 7.04 | 0.61 | 2 |
| (0 1 −1) | 6.45 | 0.28 | 2 |
| (012) | 6.16 | 1.07 | 2 |
| (102) | 5.39 | 1.82 | 2 |
| (3 0 −2) | 2.66 | 1.56 | 2 |
| (142) | 2.59 | 1.53 | 2 |
| (322) | 3.01 | 1.23 | 2 |

(3 0 −2) and (142) gave no usable slab, being too large or rejected as below.

For the cuts that were relaxed the program returned the following, with energies in J/m². Each relaxation has at most 90 steps, and a shake is kept only if it gains over 0.02 J/m² and 4%. A result is rejected if an atom moves over 3 Å, atoms come too close, the slab swells by 2.4 Å or its surface energy falls below −0.03 J/m², which may also drop a real reconstruction. Broken bonds are counted for one surface cell, whose area is given. A bond's cutoff is put in the widest gap among that pair's distances in the crystal, between 1.15 and 1.4 times the shortest, which gives 3.27 Å for Ag–Cl, 3.10 Å for Li–Cl, 2.83 Å for Cu–Cl, 3.76 Å for K–Cl and 3.34 Å for Na–Cl.

| Face | Atoms | Area (Å²) | Like sides | Broken bonds | Largest move (Å) | As cut | Relaxed | Shaken |
| --- | --- | --- | --- | --- | --- | --- | --- | --- |
| (102) | 128 | 220.6 | no | 1 Cu–Cl, 3 K–Cl, 19 Li–Cl, 5 Na–Cl, 2 Ag–Cl | 0.43 | 0.326 | 0.281 | 0.281 |
| (102) | 128 | 220.6 | no | 3 Cu–Cl, 2 K–Cl, 19 Li–Cl, 2 Ag–Cl, 5 Na–Cl | 1.00 | 0.365 | 0.292 | 0.292 |
| (1 0 −1) | 128 | 169.0 | no | 3 Cu–Cl, 1 Ag–Cl, 14 Li–Cl, 5 Na–Cl, 3 K–Cl | 0.88 | 0.385 | 0.292 | 0.292 |
| (1 0 −1) | 128 | 169.0 | no | 2 Cu–Cl, 3 Ag–Cl, 11 Li–Cl, 3 K–Cl, 5 Na–Cl | 1.43 | 0.397 | 0.302 | 0.301 |
| (001) | 64 | 97.7 | no | 2 Cu–Cl, 4 K–Cl, 1 Li–Cl, 3 Ag–Cl, 5 Na–Cl | 1.40 | 0.453 | 0.315 | 0.315 |
| (1 0 −1) | 128 | 169.0 | no | 6 Na–Cl, 14 Li–Cl, 3 Ag–Cl, 2 K–Cl, 1 Cu–Cl | 0.45 | 0.390 | 0.316 | 0.316 |
| (001) | 64 | 97.7 | no | 2 Ag–Cl, 5 Na–Cl, 3 Cu–Cl, 4 Li–Cl, 4 K–Cl | 0.92 | 0.440 | 0.322 | 0.322 |
| (001) | 64 | 97.7 | no | 3 Ag–Cl, 1 Cu–Cl, 6 Na–Cl, 5 K–Cl, 2 Li–Cl | 0.74 | 0.413 | 0.326 | 0.326 |
| (001) | 64 | 97.7 | no | 7 Li–Cl, 3 K–Cl, 2 Cu–Cl, 4 Na–Cl, 2 Ag–Cl | 1.07 | 0.448 | 0.330 | 0.330 |
| (101) | 128 | 151.2 | no | 15 Li–Cl, 6 Na–Cl, 2 Ag–Cl, 3 K–Cl | 0.74 | 0.414 | 0.332 | 0.332 |
| (101) | 128 | 151.2 | no | 16 Li–Cl, 3 Na–Cl, 3 Ag–Cl, 3 K–Cl | 1.48 | 0.449 | 0.333 | 0.333 |
| (101) | 128 | 151.2 | no | 18 Li–Cl, 1 Cu–Cl, 3 Na–Cl, 3 K–Cl, 1 Ag–Cl | 1.02 | 0.452 | 0.346 | 0.346 |
| (010) | 64 | 126.6 | no | 2 Cu–Cl, 4 Na–Cl, 1 Ag–Cl, 14 Li–Cl, 3 K–Cl | 0.81 | 0.500 | 0.354 | 0.354 |
| (010) | 64 | 126.6 | no | 2 K–Cl, 15 Li–Cl, 1 Ag–Cl, 2 Na–Cl, 3 Cu–Cl | 0.93 | 0.511 | 0.360 | 0.360 |
| (100) | 64 | 127.1 | no | 3 K–Cl, 1 Cu–Cl, 1 Na–Cl, 14 Li–Cl, 2 Ag–Cl | 1.32 | 0.462 | 0.362 | 0.362 |
| (101) | 128 | 151.2 | no | 16 Li–Cl, 5 Na–Cl, 2 Ag–Cl, 3 K–Cl | 0.60 | 0.451 | 0.364 | 0.364 |
| (010) | 64 | 126.6 | no | 2 K–Cl, 16 Li–Cl, 2 Na–Cl, 2 Ag–Cl, 1 Cu–Cl | 1.48 | 0.525 | 0.373 | 0.373 |
| (1 0 −1) | 128 | 169.0 | no | 10 Na–Cl, 15 Li–Cl, 2 Ag–Cl, 4 K–Cl, 2 Cu–Cl | 1.32 | 0.484 | 0.374 | 0.374 |
| (100) | 64 | 127.1 | no | 2 K–Cl, 13 Li–Cl, 5 Na–Cl, 1 Ag–Cl, 1 Cu–Cl | 1.09 | 0.474 | 0.378 | 0.378 |
| (100) | 64 | 127.1 | no | 9 Na–Cl, 12 Li–Cl, 1 Ag–Cl, 1 K–Cl | 0.65 | 0.462 | 0.378 | 0.378 |
| (102) | 128 | 220.6 | no | 8 K–Cl, 17 Li–Cl, 5 Ag–Cl, 1 Cu–Cl, 12 Na–Cl | 1.04 | 0.465 | 0.391 | 0.391 |
| (100) | 64 | 127.1 | no | 2 Ag–Cl, 9 Na–Cl, 12 Li–Cl, 1 Cu–Cl | 0.84 | 0.501 | 0.393 | 0.393 |
| (010) | 128 | 253.2 | no | 4 Ag–Cl, 4 Cu–Cl, 24 Li–Cl, 14 Na–Cl, 2 K–Cl | 0.91 | 0.540 | 0.400 | 0.400 |
| (110) | 128 | 159.7 | no | 5 Na–Cl, 17 Li–Cl, 6 Ag–Cl, 5 K–Cl, 2 Cu–Cl | 2.26 | 0.730 | 0.403 | 0.403 |
| (010) | 64 | 126.6 | no | 2 Ag–Cl, 10 Na–Cl, 2 K–Cl, 11 Li–Cl | 1.84 | 0.571 | 0.413 | 0.413 |
| (110) | 128 | 159.7 | no | 17 Li–Cl, 4 K–Cl, 2 Cu–Cl, 4 Ag–Cl, 4 Na–Cl | 1.27 | 0.598 | 0.421 | 0.416 |
| (011) | 64 | 130.8 | no | 20 Li–Cl, 3 Ag–Cl, 1 Na–Cl, 2 K–Cl, 1 Cu–Cl | 1.49 | 0.716 | 0.423 | rejected |
| (011) | 64 | 130.8 | no | 2 Ag–Cl, 2 Cu–Cl, 6 Na–Cl, 2 K–Cl, 16 Li–Cl | 1.30 | 0.704 | 0.425 | 0.425 |
| (111) | 128 | 154.1 | no | 20 Li–Cl, 4 K–Cl, 1 Cu–Cl, 5 Na–Cl, 5 Ag–Cl | 2.52 | 0.801 | 0.429 | 0.429 |
| (011) | 64 | 130.8 | no | 18 Li–Cl, 1 Na–Cl, 1 Cu–Cl, 4 Ag–Cl, 3 K–Cl | 1.22 | 0.720 | 0.430 | 0.430 |
| (111) | 128 | 154.1 | no | 21 Li–Cl, 4 Na–Cl, 6 Ag–Cl, 4 K–Cl | 2.09 | 0.712 | 0.431 | 0.431 |
| (011) | 64 | 130.8 | no | 15 Li–Cl, 4 Na–Cl, 3 Ag–Cl, 2 Cu–Cl, 3 K–Cl | 1.21 | 0.715 | 0.432 | 0.432 |
| (111) | 128 | 154.1 | no | 2 Na–Cl, 22 Li–Cl, 4 Ag–Cl, 3 Cu–Cl, 1 K–Cl | 2.04 | 0.728 | 0.442 | 0.442 |
| (110) | 128 | 159.7 | no | 2 Cu–Cl, 18 Li–Cl, 6 Na–Cl, 4 Ag–Cl, 2 K–Cl | 1.22 | 0.630 | 0.448 | 0.448 |
| (010) | 64 | 126.6 | no | 10 Na–Cl, 2 Ag–Cl, 2 K–Cl, 11 Li–Cl | 0.88 | 0.640 | 0.455 | 0.455 |
| (111) | 128 | 154.1 | no | 19 Li–Cl, 2 Ag–Cl, 2 Cu–Cl, 9 Na–Cl, 3 K–Cl | 2.11 | 0.937 | 0.456 | 0.456 |
| (0 1 −1) | 128 | 184.5 | no | 4 Ag–Cl, 4 Na–Cl, 29 Li–Cl, 2 K–Cl, 1 Cu–Cl | 1.52 | 0.864 | 0.466 | 0.466 |
| (0 1 −1) | 128 | 184.5 | no | 6 Ag–Cl, 11 Na–Cl, 14 Li–Cl, 6 K–Cl | 2.53 | 0.688 | 0.481 | 0.481 |
| (0 1 −1) | 128 | 184.5 | no | 27 Li–Cl, 4 Na–Cl, 4 K–Cl, 4 Ag–Cl | 1.31 | 0.774 | 0.487 | 0.487 |
| (012) | 128 | 193.1 | no | 23 Li–Cl, 10 Na–Cl, 3 Ag–Cl, 6 K–Cl, 2 Cu–Cl | 2.52 | 1.248 | 0.544 | 0.536 |
| (012) | 128 | 193.1 | no | 16 Li–Cl, 6 Ag–Cl, 8 K–Cl, 10 Na–Cl, 2 Cu–Cl | 2.22 | 0.777 | 0.552 | 0.552 |
| (322) | 192 | 395.8 | no | 53 Li–Cl, 15 Na–Cl, 12 Ag–Cl, 2 Cu–Cl, 10 K–Cl | 2.24 | 0.772 | 0.557 | 0.557 |
| (0 1 −1) | 128 | 184.5 | no | 11 Na–Cl, 14 Li–Cl, 6 Ag–Cl, 6 K–Cl | 1.59 | 0.747 | 0.578 | 0.578 |
| (322) | 192 | 395.8 | no | 61 Li–Cl, 7 Na–Cl, 10 Ag–Cl, 6 Cu–Cl, 4 K–Cl | 1.02 | 0.749 | 0.594 | 0.594 |
| (011) | 64 | 130.8 | no | 13 Li–Cl, 5 Ag–Cl, 4 K–Cl, 3 Na–Cl, 2 Cu–Cl | 2.15 | 0.946 | 0.604 | 0.604 |
| (322) | 192 | 395.8 | no | 58 Li–Cl, 8 Cu–Cl, 1 K–Cl, 10 Na–Cl, 6 Ag–Cl | 2.37 | 1.024 | 0.650 (cut to 40 steps, as more were rejected) | rejected |
| (012) | 128 | 193.1 | no | 20 Li–Cl, 6 Cu–Cl, 5 K–Cl, 11 Na–Cl, 3 Ag–Cl | 2.80 | 1.275 | 0.692 (cut to 40 steps, as more were rejected) | rejected |
| (322) | 192 | 395.8 | no | 54 Li–Cl, 1 Cu–Cl, 17 Na–Cl, 11 Ag–Cl, 11 K–Cl | 1.77 | 1.301 | 0.833 (cut to 15 steps, as more were rejected) | rejected |

A face's best cut is its lowest, though a tie within 5% goes to one with like sides, and then to the one with fewest atoms. The whole ranking took 13 minutes on a machine with 16 CPU cores.

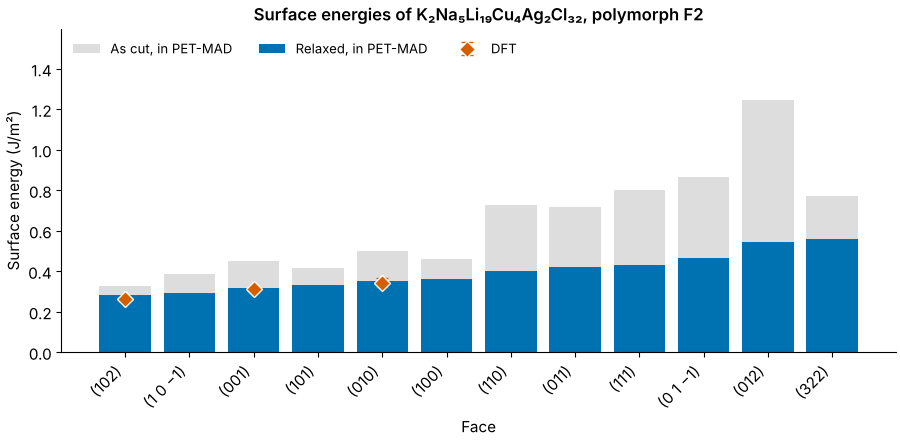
The energy of each face's best cut, before and after relaxing in PET-MAD, and in DFT for the faces that were run there, with their numerical errors where those are larger than the markers.

### The equilibrium shape

By Wulff's construction, the shape of least surface energy for its volume has each face at a distance from the centre in proportion to its γ. A face whose plane lies outside the others' doesn't appear. Where a slab's sides differ, both get their mean energy.

| Face | γ (J/m²) | Share of the area |
| --- | --- | --- |
| (102) | 0.281 | 21% |
| (1 0 −1) | 0.292 | 23% |
| (001) | 0.315 | 9% |
| (101) | 0.332 | 5% |
| (010) | 0.354 | 19% |
| (100) | 0.362 | 4% |
| (110) | 0.403 | 6% |
| (011) | 0.423 | 7% |
| (111) | 0.429 | 5% |
| (0 1 −1) | 0.466 | none |
| (012) | 0.544 | none |
| (322) | 0.557 | none |

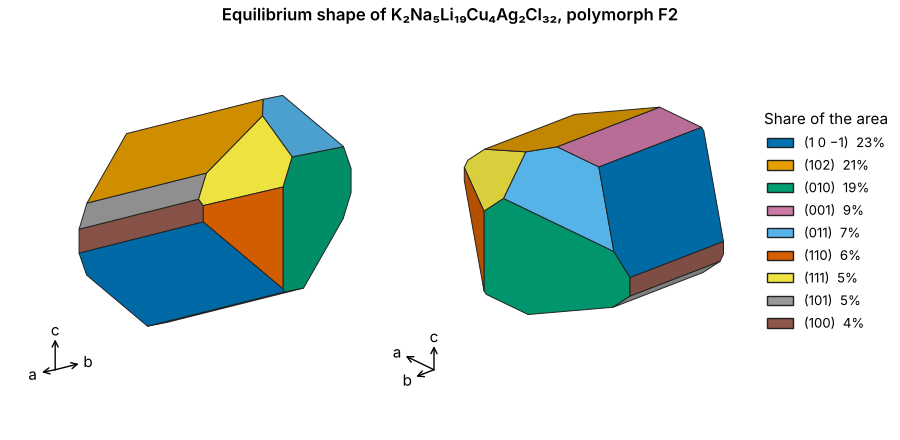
The equilibrium shape by Wulff's construction from PET-MAD's surface energies, seen from two directions. Faces that symmetry makes equal share a colour with their opposites, and the arrows are the cell's edges. It lacks (3 0 −2), (142), which gave no usable slab.

The mean over the area is Σ share × γ = 0.332 J/m², and the faces' spread about it is 15% of that. With the distances in units of γ, the shape has an area of 1.961 and a volume of 0.2168, so its shape factor A/V^(2/3) is 5.43, against (36π)^(1/3) = 4.84 for a sphere. The crystal has 18.59 Å³ an atom, so a particle whose volume is that of a cube of side L has a surface energy per atom of 20.70 meV/Å² × 5.43 × 18.59 Å³/L, which is 42 meV for 5 nm, 10 meV for 20 nm and 2 meV for 100 nm.

### Slabs in DFT

The faces (102), (001) and (010) are calculated in r²SCAN+rVV10, in VASP with a 600 eV cutoff. Each run starts from PET-MAD's slab. After each DFT point, the next geometry is the least of PET-MAD's energy with its slope corrected to DFT's forces, within 0.2 Å.

#### The (102) face

The slab has 128 atoms in 2 repeats of the crystal, and as cut is 9.0 Å thick between its outermost atoms, with 15.6 Å of vacuum. Its surface cell is 10.372 by 21.270 Å at 90.5°, with an area of 220.61 Å², and its k-mesh is 2×1×1. The cut breaks 1 Cu–Cl bond, 3 K–Cl bonds, 19 Li–Cl bonds, 5 Na–Cl bonds and 2 Ag–Cl bonds in each surface cell. For speed the projectors are applied in real space, here and in the crystal's run. Its two sides differ, so a dipole correction is applied, and the energy is the mean of the two. The 64 atoms nearest the middle are held.

The crystal itself is calculated first, in a cell with the same surface vectors and a 2×1×4 mesh, so that errors of the mesh cancel. VASP printed:

```
  FREE ENERGIE OF THE ION-ELECTRON SYSTEM (eV)
  ---------------------------------------------------
  free  energy   TOTEN  =      -489.43215313 eV

  energy  without entropy=     -489.43215313  energy(sigma->0) =     -489.43215313

 POSITION                                       TOTAL-FORCE (eV/Angst)
 -----------------------------------------------------------------------------------
      4.40933     14.15328      3.78718        -0.016800      0.002987      0.014626
      4.41578     16.78109      1.25685        -0.007165      0.007805     -0.006683
      6.94231     11.58391      3.99423         0.002318      0.006771     -0.010746
      6.94499     19.44793      1.10417        -0.003518     -0.001707     -0.007800
      6.91128     14.20948      1.32569         0.002479     -0.009497      0.001629
      9.40070     14.20206      3.88297         0.022522     -0.007915     -0.002223
      9.48259     16.82311      1.23175         0.002340      0.009114      0.007324
     12.12857     11.61722      3.97810         0.011890     -0.001490      0.006919
      1.75743     14.13796      1.31626        -0.003114     -0.040365     -0.014785
      4.34659      9.04701      3.99509        -0.011758      0.002923     -0.013373
      6.86594      8.99277      1.47880         0.004700     -0.005478     -0.000350
      9.52338      9.04247      4.00792        -0.008672     -0.004286     -0.006441
      4.33550     11.54535      1.27525         0.009319      0.005179      0.002708
     12.13877      6.52210      4.12690        -0.016549     -0.003243      0.011039
      6.90783      6.46952      4.13104        -0.034284      0.010716      0.018645
      9.41237      6.57684      1.56620         0.011913     -0.014150     -0.005074
      4.41305      6.41799      1.63430        -0.006271      0.005020     -0.016018
      1.79749      9.03561      1.46130        -0.007561      0.000211     -0.008966
      4.38079      3.81946      4.11666        -0.009753      0.005527     -0.004470
      9.72604      0.77861      1.22986        -0.002509      0.015107     -0.008437
     12.13552      1.03948      4.02557        -0.006424      0.009894     -0.005896
      4.41641      1.05265      1.13321         0.018732     -0.004091     -0.002886
      9.54410      3.76604      4.04596         0.011012      0.007667     -0.009962
      9.52493     11.61218      1.39583         0.012865     -0.013263     -0.002884
      9.54717      8.93724      1.44016        -0.005481      0.013501      0.000739
      1.84558     11.56738      1.35580        -0.002361      0.028869      0.005508
     12.22991      3.85859      4.15939         0.003888     -0.008649     -0.000832
      9.58111     11.63583      4.03211        -0.002725     -0.003806      0.009422
      1.74827      6.51197      1.61625         0.003919     -0.003520     -0.003176
      4.31981      8.95504      1.46075        -0.001257     -0.011048     -0.000660
      4.39729      1.26826      4.12407         0.000733     -0.012195      0.000358
     12.13348      9.08879      4.05006         0.002501     -0.001746      0.009469
      4.11540      3.80861      1.52730        -0.010364      0.000593      0.008528
      6.87937      6.60559      1.71310         0.023471      0.003459     -0.006157
      7.37914     -1.80505      4.11434         0.003103      0.002589     -0.006560
      4.31025      6.49078      4.17101         0.005337     -0.001316     -0.003277
      7.06265      0.72196      1.14963         0.000803      0.004999      0.000167
     10.13962      3.48811      1.28373        -0.000414      0.001622     -0.002196
      9.39343     -4.64402      3.68687        -0.003120      0.017773      0.000283
      6.85575      3.90887      4.15128         0.004804     -0.020598      0.000200
      9.36598     19.32521      1.26733         0.005735      0.002332     -0.015231
      1.93275      0.26826      1.36780         0.004508     -0.012441     -0.005965
      1.76484     14.20326      3.84822         0.001833      0.010239      0.014551
      9.50533      1.05265      4.06785        -0.000761      0.000782      0.000453
      1.76714     17.03893      1.27524         0.006035      0.028623      0.002516
      4.50186     19.32350      1.13682        -0.018739      0.005567      0.001540
      4.29213     11.61385      3.89588         0.001594      0.000366      0.003791
     11.67390     -1.75746      4.48419        -0.000747      0.002225      0.005535
      4.32222     14.20885      1.25903        -0.003139     -0.008520     -0.005093
      6.92476     16.75400      1.11890        -0.006954     -0.000253     -0.000790
      6.90971      9.09009      4.07487         0.003270     -0.002575      0.001250
      4.82617     -4.66212      3.81337         0.004100     -0.000414      0.007552
      6.83358     11.51441      1.37591         0.000265      0.006006      0.005210
      9.55628     14.28359      1.25510         0.004354     -0.005259     -0.001209
      9.54370      6.47561      4.07196         0.000336     -0.003292      0.004453
      6.91008     14.00323      3.82533        -0.000004      0.011279      0.002867
      4.32731     -1.76159      4.08219         0.001808     -0.001918     -0.000800
      7.09297      3.77541      1.09621        -0.000856      0.000802      0.002796
      2.02695     19.31743      0.90922        -0.002796     -0.021877      0.008422
      7.07139     -4.09021      3.52447        -0.001467     -0.001250      0.001757
      9.61147     -1.51480      3.58169        -0.004379      0.005747      0.021471
      1.89129      4.04555      1.74953         0.003610     -0.008770     -0.003602
      1.88655     -4.36142      3.95711         0.002306      0.000492     -0.001257
      6.93496      1.01241      3.96928         0.001542     -0.001856      0.002072
 -----------------------------------------------------------------------------------
    total drift:                               -0.022971      0.008762     -0.077020
```

Its 64 atoms have −489.4322 eV, or −7.64738 eV each, and its largest force is 0.043 eV/Å. Those leftover forces are taken off the slab's, and the work that they do is added back to its energy, so that only the face moves the atoms.

The slab's point 1:

```
       N       E                     dE             d eps       ncg     rms          rms(c)
DAV:   1    -0.971567054203E+03   -0.97157E+03   -0.28965E-04  2970   0.357E-02    0.284E-02
DAV:   2    -0.971567108939E+03   -0.54737E-04   -0.27241E-05  1770   0.197E-02    0.239E-02
DAV:   3    -0.971567281910E+03   -0.17297E-03   -0.35876E-05  1680   0.222E-02    0.127E-02
DAV:   4    -0.971567438594E+03   -0.15668E-03   -0.82773E-05  2205   0.200E-02    0.877E-03
DAV:   5    -0.971567489541E+03   -0.50946E-04   -0.21644E-05  1815   0.160E-02    0.762E-03
DAV:   6    -0.971567614743E+03   -0.12520E-03   -0.23883E-05  1710   0.142E-02    0.536E-03
DAV:   7    -0.971567767572E+03   -0.15283E-03   -0.46149E-05  1950   0.163E-02    0.422E-03
DAV:   8    -0.971567830619E+03   -0.63047E-04   -0.32355E-05  1890   0.153E-02    0.376E-03
DAV:   9    -0.971567866933E+03   -0.36314E-04   -0.25534E-05  1875   0.129E-02
   1 F= -.97156787E+03 E0= -.97156787E+03  d E =-.295679E-28

  FREE ENERGIE OF THE ION-ELECTRON SYSTEM (eV)
  ---------------------------------------------------
  free  energy   TOTEN  =      -971.56786693 eV

  energy  without entropy=     -971.56786693  energy(sigma->0) =     -971.56786693

 dipolmoment           0.000000      0.000000      0.791101 electrons x Angstroem

 POSITION                                       TOTAL-FORCE (eV/Angst)
 -----------------------------------------------------------------------------------
      6.93327     19.48022      8.37189         0.016431      0.010483     -0.024777
      9.41523     16.79563      8.22474        -0.001290      0.031594      0.007482
      4.48622     16.73609      8.29171        -0.018396      0.034978     -0.032486
      4.34940     11.57930      8.35013         0.000079      0.025500      0.008402
      1.75384     14.00994      8.35894        -0.002428      0.006390      0.017129
      6.80668     14.19242      8.33100         0.003449      0.024764      0.003894
      1.79117      9.09157      8.52864         0.006338      0.013682      0.014401
      6.89290      9.08366      8.51071        -0.021848      0.020737      0.039223
      9.63580      6.68141      8.59044        -0.005552     -0.057005     -0.005627
      4.31949      6.58449      8.60339         0.001048     -0.003042      0.020757
      4.40933     14.15328     10.65796        -0.061772     -0.004044      0.013824
      9.40070     14.20206     10.75375         0.058404     -0.057169      0.008478
      1.75622     11.61722     10.84888        -0.045129      0.012205      0.086062
      6.94231     11.58391     10.86501         0.067154      0.028995      0.067340
      4.34659      9.04701     10.86587        -0.016512      0.056055      0.070861
      9.52338      9.04247     10.87870        -0.009904      0.095021      0.056435
      4.38079      3.81946     10.98745        -0.030142      0.031360      0.010767
      1.76642      6.52210     10.99768        -0.023305      0.019562     -0.014008
      6.90783      6.46952     11.00183         0.017240      0.025863     -0.058113
      9.52738     11.72041     13.36836         0.053963     -0.036641      0.187421
      1.69263      9.09558     13.49593        -0.056349      0.069892      0.204694
      6.99817      9.05357     13.52104         0.025265      0.023417      0.172832
      6.91789      3.81782     13.53944        -0.035400      0.046264      0.151838
      4.33982      6.41043     13.58045         0.036943      0.056523      0.212355
      9.49367      6.48196     13.58988        -0.013868      0.069495      0.169806
      4.37989      1.30808     13.72548         0.003152     -0.008081      0.117829
      9.44833      1.26525     13.74299        -0.011452      0.028157      0.110281
      1.44012     20.11811     13.83039         0.017928     -0.046164      0.136155
      6.81315     19.95926     13.89849        -0.020755     -0.022260      0.136032
      7.03264      6.39231     15.97967        -0.021109      0.062366      0.000081
      1.55001      6.38420     16.00644         0.018331      0.053451      0.040327
      4.33689      3.85399     16.09551        -0.023852      0.066025      0.010628
      9.32491      3.81839     16.08188         0.047168      0.040091      0.017565
      6.90476      1.33998     16.15805        -0.000203     -0.014217      0.018156
      1.75561      1.39288     16.16548        -0.013189     -0.053907     -0.001150
      6.80343     17.45366     16.23425        -0.010736     -0.055071      0.018859
      4.18873     20.10664     16.26027        -0.036192     -0.054480      0.051917
      9.28820     20.05337     16.30596         0.002336     -0.050070      0.018200
      4.41614      0.96304      8.20450        -0.025577     -0.015966     -0.024173
      9.72215      0.80912      8.15835         0.015856     -0.008680     -0.009103
      9.51422     11.65422      8.13442         0.001627     -0.005805      0.032477
      1.76317      1.03948     10.89636        -0.069821     -0.009441      0.042707
      9.54410      3.76604     10.91674         0.003390     -0.001507     -0.056687
      6.81651     14.59393     13.39740         0.027985     -0.069949      0.128779
      1.75379     14.31988     13.49405        -0.038779     -0.076341      0.198896
      1.73497      3.88466     13.66001        -0.021117     -0.009806      0.158103
      4.15486     14.60246     16.25417         0.020930     -0.024310      0.043721
      1.57696     17.37341     16.44281        -0.006724     -0.035513      0.015333
      6.91636     16.66138      7.95644         0.003052     -0.027204     -0.011880
      4.59059     19.30267      7.96275         0.010900     -0.004176     -0.009132
      7.05205      0.76787      8.02816        -0.019007     -0.006119      0.004997
      9.68330     14.31120      8.04492        -0.001353     -0.023346     -0.026114
      4.25777     14.20493      8.10669        -0.001641     -0.046803     -0.023321
      9.26021     19.33264      8.13981         0.034499     -0.015337     -0.017751
      1.78189     17.09291      8.14977         0.018626     -0.018588     -0.033729
     10.06839      3.60972      8.10095        -0.018143      0.017309      0.020340
      1.85928     11.54209      8.19342        -0.000657      0.026084     -0.027962
      1.92779      0.15115      8.23980         0.013272      0.038848     -0.005307
      6.81057     11.57412      8.14109         0.005817     -0.004402     -0.014458
      9.54227      8.99448      8.32409        -0.008622      0.004518     -0.026919
      4.33328      8.99987      8.32499        -0.000083      0.004389     -0.005947
      4.04034      3.79725      8.25703         0.007127      0.017449      0.009512
      1.75657      6.57682      8.41244         0.006036      0.014338     -0.027482
      6.92779      6.61553      8.39789         0.011988      0.021010     -0.011572
      9.21114     16.62478     10.55766        -0.049770      0.005123      0.111352
      4.64388     16.60668     10.68415         0.051658      0.006371      0.119605
      6.91008     14.00323     10.69611        -0.011408     -0.002085      0.037900
      1.76484     14.20326     10.71901         0.022339     -0.006006      0.148796
      4.29213     11.61385     10.76667         0.019532      0.019020      0.010405
      9.58111     11.63583     10.90289        -0.029792      0.019630     -0.242796
      1.76113      9.08879     10.92084         0.030661     -0.053829      0.087218
      9.50533      1.05265     10.93864         0.034610      0.017953     -0.002321
      9.54370      6.47561     10.94274        -0.004147      0.001671      0.039155
      6.90971      9.09009     10.94565        -0.018998     -0.087054     -0.074892
      7.19685     19.46375     10.98513        -0.114977     -0.022512     -0.006578
      4.39729      1.26826     10.99486        -0.042919      0.013543     -0.010949
      6.85575      3.90887     11.02207        -0.046112      0.025985     -0.215187
      1.85756      3.85859     11.03017         0.055338      0.019786     -0.142879
      4.31025      6.49078     11.04179         0.057056     -0.025810     -0.113293
      1.11926     19.51134     11.35497        -0.035623      0.060858      0.017612
      9.50716      9.02648     13.38309         0.032594     -0.087842     -0.150262
      7.08425     11.59598     13.40101        -0.103336     -0.008783      0.049331
      9.46275     14.26323     13.41382        -0.014344      0.055449     -0.289189
      1.76632      6.55607     13.51928         0.005738      0.040529     -0.129532
      6.90461      6.48133     13.52322         0.010482     -0.025939     -0.206737
      1.57602     11.59768     13.53152         0.098537     -0.114194     -0.245098
      4.34953      9.31141     13.53942        -0.001835      0.012514     -0.249548
      2.16737     17.02938     13.54792         0.104655      0.074131     -0.031533
      4.42797      3.83986     13.61998         0.001363      0.032922     -0.196833
      4.33285     13.80954     13.63198         0.012203     -0.004791     -0.115451
      9.41597      3.78688     13.64010        -0.028346     -0.061762     -0.228279
      1.75721      1.20971     13.70435        -0.006130      0.053697     -0.197772
      6.90220      1.22752     13.72493         0.009868      0.021146     -0.205757
      6.51550     17.34988     13.79148        -0.093320      0.044170     -0.122941
      4.14838     20.05325     13.88044         0.015503     -0.018764     -0.250695
      9.27947     20.14687     13.97729         0.011768      0.070535     -0.239444
      1.32735      8.84172     16.16623         0.050988     -0.077579     -0.022572
      7.24622      8.87406     16.12532        -0.039512     -0.065877     -0.012386
      9.49594      6.19475     16.06602        -0.012097     -0.093962      0.006743
      4.35981      6.56807     16.08831         0.013878     -0.082972     -0.003479
      6.83703      3.89029     16.20791         0.004545     -0.052575      0.002590
      1.87307      3.91979     16.33483        -0.024088     -0.051555      0.049177
      4.33562      1.34544     16.28726         0.003010      0.026260      0.032959
      1.51673     14.67651     16.31804         0.023010      0.051903     -0.002408
      1.58751     20.07536     16.33049        -0.009999      0.060898      0.010993
      9.51500      1.40571     16.35434        -0.003992     -0.001901      0.026309
      9.77152     11.71497     16.24617        -0.009537      0.036792     -0.053522
      6.86333     14.79606     16.34439        -0.012818      0.022157     -0.019477
      9.23969     17.54166     16.49167         0.005769      0.034298     -0.008339
      4.28971     17.42693     16.55599         0.013779      0.043872     -0.048528
      6.70042     20.05199     16.40299         0.015983      0.061485      0.005002
      3.71247     11.62072     16.78298         0.014764     -0.014655     -0.019752
      7.05253      3.74782      7.81832        -0.023407      0.000442      0.002936
      4.14502     19.50721     10.95297         0.003081     -0.060892      0.067616
      9.49307     17.31668     13.36040         0.047778     -0.040017      0.209748
      6.76426     11.77184     16.48270         0.012064     -0.004674      0.058804
      2.11533     19.25384      8.17362        -0.067292      0.011050      0.042534
      1.82078      4.16459      8.62457         0.019430     -0.041601     -0.028341
      6.88910     17.17859     10.39525         0.012583     -0.101669     -0.131344
      9.42918     19.75400     10.45247         0.104407     -0.020975     -0.100177
      4.60934     11.58991     13.17340         0.011819     -0.038864      0.142694
      4.29139     17.58683     14.01371        -0.048072     -0.060838      0.254329
      9.47196      9.29308     15.87040        -0.030695      0.088092      0.032467
      1.65033     11.59915     15.91646         0.013357      0.002671      0.076947
      1.70426     16.90738     10.82789         0.021331     -0.001597      0.017773
      6.93496      1.01241     10.84007         0.038721      0.034606      0.010724
      4.07515      9.12353     16.24090         0.000378      0.073030      0.032253
      9.37829     14.59231     16.16095         0.012560     -0.042385      0.027120
 -----------------------------------------------------------------------------------
    total drift:                               -0.137401      0.087031      0.017541
```

The slab's point 2, which is its lowest:

```
       N       E                     dE             d eps       ncg     rms          rms(c)
DAV:   1    -0.967036185442E+03   -0.96704E+03   -0.12847E+03  2415   0.443E+01    0.109E+01
DAV:   2    -0.971497160808E+03   -0.44610E+01   -0.43705E+01  3165   0.120E+01    0.262E+00
DAV:   3    -0.971603829060E+03   -0.10667E+00   -0.12937E+00  3720   0.255E+00    0.215E+00
DAV:   4    -0.971603590837E+03    0.23822E-03   -0.81967E-02  3600   0.669E-01    0.183E+00
DAV:   5    -0.971594650513E+03    0.89403E-02   -0.15807E-02  3420   0.284E-01    0.126E+00
DAV:   6    -0.971592350325E+03    0.23002E-02   -0.35458E-02  3075   0.336E-01    0.412E-01
DAV:   7    -0.971593158182E+03   -0.80786E-03   -0.10788E-02  3570   0.215E-01    0.273E-01
DAV:   8    -0.971593262509E+03   -0.10433E-03   -0.14509E-03  3315   0.816E-02    0.220E-01
DAV:   9    -0.971593100552E+03    0.16196E-03   -0.12918E-04  2400   0.344E-02    0.199E-01
DAV:  10    -0.971592574270E+03    0.52628E-03   -0.12907E-03  3105   0.913E-02    0.824E-02
DAV:  11    -0.971592585073E+03   -0.10803E-04   -0.51259E-04  3165   0.352E-02    0.622E-02
DAV:  12    -0.971592569403E+03    0.15670E-04   -0.24947E-05  1860   0.163E-02
   1 F= -.97159257E+03 E0= -.97159257E+03  d E =-.320632E-49

  FREE ENERGIE OF THE ION-ELECTRON SYSTEM (eV)
  ---------------------------------------------------
  free  energy   TOTEN  =      -971.59256940 eV

  energy  without entropy=     -971.59256940  energy(sigma->0) =     -971.59256940

 dipolmoment           0.000000      0.000000      0.716010 electrons x Angstroem

 POSITION                                       TOTAL-FORCE (eV/Angst)
 -----------------------------------------------------------------------------------
      6.92830     19.48943      8.34195         0.004229      0.000430      0.024303
      9.39364     16.78789      8.22268         0.019934      0.008358     -0.014552
      4.47383     16.78549      8.27440        -0.007368      0.002653     -0.004422
      4.33627     11.62092      8.34619         0.024159      0.011193      0.003684
      1.74551     14.04289      8.36492        -0.008559     -0.062709     -0.018762
      6.80660     14.21494      8.32991         0.011699     -0.013876     -0.001154
      1.78999      9.10630      8.53108        -0.004552     -0.014275     -0.003376
      6.85822      9.10612      8.52403         0.023422     -0.041894      0.013925
      9.65779      6.63900      8.58289        -0.000369     -0.022428     -0.003840
      4.32941      6.62459      8.62296         0.010481     -0.060606      0.008103
      4.40933     14.15328     10.65796        -0.057437      0.002401      0.007778
      9.40070     14.20206     10.75375         0.052091     -0.056512     -0.000655
      1.75622     11.61722     10.84888        -0.038931      0.011163      0.071632
      6.94231     11.58391     10.86501         0.059041      0.034006      0.059246
      4.34659      9.04701     10.86587        -0.022836      0.066356      0.067406
      9.52338      9.04247     10.87870        -0.009355      0.077003      0.021012
      4.38079      3.81946     10.98745        -0.040881      0.017906      0.015654
      1.76642      6.52210     10.99768        -0.021206      0.007688     -0.021369
      6.90783      6.46952     11.00183         0.015784      0.022058     -0.067732
      9.52738     11.72041     13.36836         0.049212     -0.026776      0.157809
      1.69263      9.09558     13.49593        -0.048974      0.052050      0.190409
      6.99817      9.05357     13.52104         0.014827      0.019945      0.162618
      6.91789      3.81782     13.53944        -0.027156      0.027202      0.181919
      4.33982      6.41043     13.58045         0.030895      0.037208      0.202019
      9.49367      6.48196     13.58988        -0.009916      0.040978      0.175403
      4.37989      1.30808     13.72548         0.010567     -0.001886      0.136144
      9.44833      1.26525     13.74299        -0.020891      0.039796      0.124607
      1.44012     20.11811     13.83039         0.025820     -0.035042      0.140102
      6.81315     19.95926     13.89849        -0.025841     -0.003591      0.153884
      7.04235      6.38474     15.97283        -0.033317      0.029204      0.013535
      1.52868      6.39661     16.03289         0.028070     -0.000166      0.002764
      4.31961      3.89871     16.10566         0.027395     -0.028258     -0.015004
      9.40344      3.80705     16.10887         0.001128      0.015887     -0.033532
      6.91410      1.33924     16.18101        -0.028220     -0.021805     -0.042456
      1.76243      1.34926     16.17708        -0.002281      0.001536     -0.019789
      6.80578     17.41780     16.24191        -0.027316      0.021157      0.012137
      4.19735     20.08938     16.28045         0.012244      0.011203     -0.007074
      9.31334     20.03224     16.30807        -0.032374      0.019694      0.030890
      4.40424      0.92390      8.18450         0.009573     -0.024037      0.007913
      9.71035      0.82045      8.16676        -0.015189      0.017725     -0.022804
      9.50589     11.64235      8.15152        -0.000037      0.020006     -0.005245
      1.76317      1.03948     10.89636        -0.059876      0.015076      0.064270
      9.54410      3.76604     10.91674         0.003412      0.004712     -0.027667
      6.81651     14.59393     13.39740         0.020034     -0.068784      0.119926
      1.75379     14.31988     13.49405        -0.025420     -0.063925      0.206537
      1.73497      3.88466     13.66001        -0.022040     -0.013904      0.176947
      4.17325     14.56359     16.28343        -0.036753      0.006935     -0.002002
      1.57796     17.37524     16.47122         0.015048     -0.002804     -0.030263
      6.91640     16.66425      7.94756        -0.010554     -0.007150      0.004265
      4.58056     19.30318      7.96810         0.003946      0.009603      0.009420
      7.04728      0.76000      8.02167        -0.005483      0.013686      0.010497
      9.67117     14.30841      8.03619         0.003064     -0.012263      0.001435
      4.25757     14.20024      8.10150        -0.002988     -0.009582     -0.001286
      9.27573     19.32605      8.13512        -0.000264      0.001811     -0.004758
      1.79117     17.07986      8.13649         0.007058      0.048024      0.014292
     10.04204      3.65446      8.11821        -0.004071      0.006096      0.008374
      1.84925     11.55576      8.18279        -0.002630      0.022986      0.005057
      1.90876      0.17226      8.24618         0.012479     -0.031345      0.007530
      6.80951     11.57648      8.13705        -0.001610      0.003348      0.005935
      9.54265      8.97013      8.31694        -0.006806      0.020986      0.003228
      4.32464      9.03193      8.33114        -0.000710     -0.025874     -0.000943
      4.02394      3.75078      8.24669        -0.000576      0.016602      0.015726
      1.78428      6.57522      8.40585        -0.006868      0.001437      0.002439
      6.88337      6.62547      8.39862         0.034988      0.007822      0.000023
      9.21114     16.62478     10.55766        -0.043597      0.006410      0.098310
      4.64388     16.60668     10.68415         0.052220      0.006176      0.087091
      6.91008     14.00323     10.69611        -0.008290      0.003388      0.036786
      1.76484     14.20326     10.71901         0.013064      0.002395      0.160240
      4.29213     11.61385     10.76667         0.012829      0.032235      0.021492
      9.58111     11.63583     10.90289        -0.028636      0.015249     -0.226150
      1.76113      9.08879     10.92084         0.024738     -0.046519      0.095154
      9.50533      1.05265     10.93864         0.032961      0.012904     -0.010451
      9.54370      6.47561     10.94274        -0.009393      0.004799      0.031106
      6.90971      9.09009     10.94565        -0.019933     -0.078076     -0.051541
      7.19685     19.46375     10.98513        -0.091941     -0.024224     -0.026735
      4.39729      1.26826     10.99486        -0.041205      0.001831     -0.021320
      6.85575      3.90887     11.02207        -0.051948      0.030528     -0.216403
      1.85756      3.85859     11.03017         0.052039      0.024917     -0.159738
      4.31025      6.49078     11.04179         0.055845     -0.019030     -0.085854
      1.11926     19.51134     11.35497        -0.033966      0.058943      0.005344
      9.50716      9.02648     13.38309         0.029138     -0.082366     -0.107480
      7.08425     11.59598     13.40101        -0.096421     -0.007522      0.102433
      9.46275     14.26323     13.41382        -0.009132      0.058677     -0.268802
      1.76632      6.55607     13.51928         0.001526      0.033486     -0.114662
      6.90461      6.48133     13.52322         0.010631     -0.022284     -0.216248
      1.57602     11.59768     13.53152         0.100279     -0.117532     -0.207514
      4.34953      9.31141     13.53942        -0.004840      0.003414     -0.233203
      2.16737     17.02938     13.54792         0.090706      0.079145     -0.039173
      4.42797      3.83986     13.61998        -0.016386      0.037534     -0.194861
      4.33285     13.80954     13.63198         0.010516      0.001060     -0.093623
      9.41597      3.78688     13.64010        -0.015624     -0.073962     -0.223888
      1.75721      1.20971     13.70435        -0.012476      0.039728     -0.194269
      6.90220      1.22752     13.72493         0.013507      0.011085     -0.206335
      6.51550     17.34988     13.79148        -0.071417      0.037299     -0.119414
      4.14838     20.05325     13.88044         0.003780     -0.015026     -0.221079
      9.27947     20.14687     13.97729         0.029884      0.061989     -0.237928
      1.33415      8.82896     16.14803        -0.016898      0.022049      0.003640
      7.23397      8.86167     16.11485         0.026286     -0.005417      0.001439
      9.49137      6.16925     16.07415        -0.001690      0.018209      0.003582
      4.35772      6.53079     16.08705         0.000031      0.001950      0.014701
      6.84597      3.86666     16.20086         0.002027      0.003683      0.010213
      1.83640      3.89891     16.35219        -0.002233     -0.007652      0.009026
      4.32615      1.35196     16.29737         0.002381      0.007462      0.013813
      1.53703     14.70245     16.32945        -0.008989      0.001381     -0.005793
      1.58431     20.08265     16.34112        -0.001200      0.008208      0.004065
      9.52059      1.38899     16.37017         0.005650      0.002581      0.005223
      9.79470     11.73719     16.23530         0.010499     -0.021284     -0.016857
      6.87536     14.79921     16.34459         0.007550     -0.007527     -0.009211
      9.24303     17.55109     16.49221         0.005514     -0.006241     -0.000359
      4.29701     17.44086     16.54179         0.001447      0.005331      0.000193
      6.70587     20.07042     16.40814         0.010798      0.007967      0.001285
      3.74363     11.62056     16.78486        -0.014526     -0.007923     -0.005789
      7.01638      3.75196      7.82968        -0.005418     -0.002392      0.001113
      4.14502     19.50721     10.95297         0.015721     -0.052148      0.065722
      9.49307     17.31668     13.36040         0.047272     -0.028538      0.209120
      6.79657     11.76082     16.53871         0.000487      0.004455      0.007894
      1.96272     19.25792      8.24216        -0.018924     -0.008913     -0.016073
      1.82102      4.13725      8.60186         0.003360     -0.008938     -0.000279
      6.88910     17.17859     10.39525         0.000277     -0.092327     -0.130247
      9.42918     19.75400     10.45247         0.083110     -0.016192     -0.091003
      4.60934     11.58991     13.17340         0.015752     -0.031590      0.136533
      4.29139     17.58683     14.01371        -0.053722     -0.050716      0.241378
      9.45651      9.39562     15.84465        -0.007666     -0.001600      0.021180
      1.68205     11.56390     15.93034         0.005418      0.008167      0.023691
      1.70426     16.90738     10.82789         0.029797     -0.004974      0.008000
      6.93496      1.01241     10.84007         0.025562      0.041198      0.024317
      4.08480      9.11694     16.23653         0.000035      0.001723      0.005940
      9.39897     14.59307     16.16426        -0.007108     -0.001082      0.010141
 -----------------------------------------------------------------------------------
    total drift:                               -0.114797     -0.013540     -0.132248
```

The whole job in r²SCAN+rVV10, with the crystal's run, took 53 minutes on a machine with 60 CPU cores. For each point the relaxation's driver returned the following. Its force is the largest on a free atom, after the crystal's are taken off.

| Point | Energy (eV) | Work added back (eV) | Largest force (eV/Å) | Surface energy (J/m²) | Expected further fall (J/m²) | Electronic cycles |
| --- | --- | --- | --- | --- | --- | --- |
| 1 | −971.5679 | −0.0030 | 0.110 | 0.2648 | 0.0016 | 9 |
| 2 | −971.5926 | −0.0084 | 0.071 | 0.2638 | 0.0007 | 12 |

At the lowest point, γ = (E_slab + W − N e_crystal)/2A = (−971.5926 + (−0.0084) − 128 × (−7.64738))/(2 × 220.61) = 0.01646 eV/Å², or 0.264 J/m². PET-MAD gave 0.281. The largest force on a held atom is 0.28 eV/Å. The relaxation ends here, since a further step is expected to gain under 0.004 J/m².

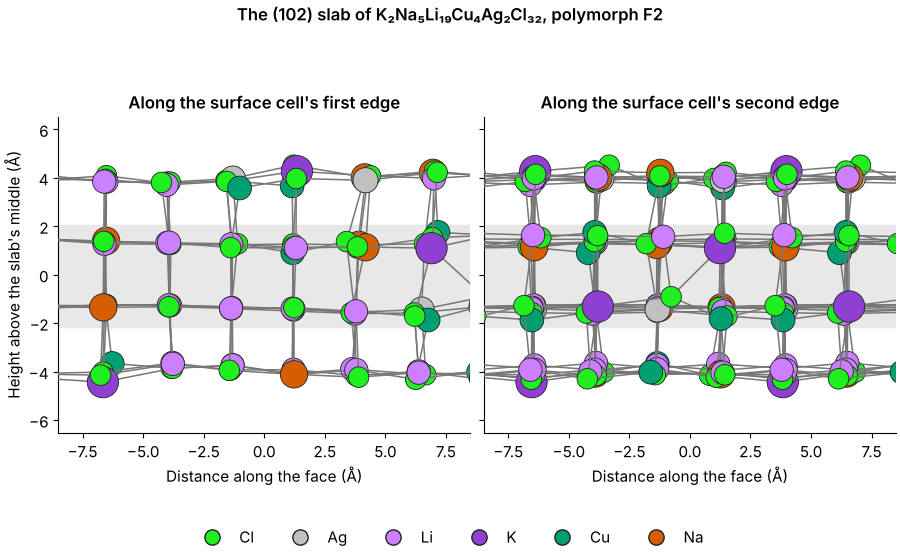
The (102) slab at its lowest point in DFT, seen edge on from two directions, with vacuum above and below. The grey band spans the atoms that were held where the crystal has them.

To test the thickness, the same cut is relaxed in PET-MAD with more repeats and a deeper skin of free atoms, in the cut's own symmetry. It returned:

| Atoms | Thickness (Å) | Energy (eV) | Crystal's energy per atom (eV) | γ (J/m²) |
| --- | --- | --- | --- | --- |
| 128 | 8.97 | −497.3116 | −3.945629 | 0.2807 |
| 192 | 14.36 | −749.8735 | −3.945629 | 0.2791 |

Once relaxed it has Cl, K, Na, Li and Ag outermost on top and K, Cl, Na, Li and Cu below. The atom that moved most is Cu 124, by 0.47 Å. The atoms are numbered in the order of VASP's output. In the table x and y lie in the face and z is the height above the slab's middle, all in Å. The move is from the atom's place in the crystal, and a positive outward move is away from the middle. Neighbours are counted out to the bonds' cutoffs.

| Atom | x | y | z | Move | Outward | Neighbours in the crystal, as cut and relaxed |
| --- | --- | --- | --- | --- | --- | --- |
| Li 1 | 6.928 | 19.489 | −3.922 | 0.370 | −0.367 | 6, 5, 5 |
| Li 2 | 9.394 | 16.788 | −4.042 | 0.154 | −0.120 | 6, 5, 5 |
| Li 3 | 4.474 | 16.785 | −3.990 | 0.158 | −0.147 | 6, 5, 5 |
| Li 4 | 4.336 | 11.621 | −3.918 | 0.214 | −0.200 | 6, 5, 5 |
| Li 5 | 1.746 | 14.043 | −3.899 | 0.202 | −0.178 | 6, 5, 5 |
| Li 6 | 6.807 | 14.215 | −3.934 | 0.170 | −0.133 | 6, 5, 5 |
| Li 7 | 1.790 | 9.106 | −3.733 | 0.211 | −0.199 | 6, 5, 5 |
| Li 8 | 6.858 | 9.106 | −3.740 | 0.208 | −0.174 | 6, 5, 5 |
| Li 9 | 9.658 | 6.639 | −3.681 | 0.292 | −0.146 | 5, 4, 5 |
| Li 10 | 4.329 | 6.625 | −3.641 | 0.252 | −0.118 | 6, 5, 5 |
| Li 11 | 4.409 | 14.153 | −1.606 | held |  | 6, 6, 6 |
| Li 12 | 9.401 | 14.202 | −1.510 | held |  | 6, 6, 6 |
| Li 13 | 1.756 | 11.617 | −1.415 | held |  | 6, 6, 6 |
| Li 14 | 6.942 | 11.584 | −1.399 | held |  | 6, 6, 6 |
| Li 15 | 4.347 | 9.047 | −1.398 | held |  | 6, 6, 6 |
| Li 16 | 9.523 | 9.042 | −1.385 | held |  | 6, 6, 6 |
| Li 17 | 4.381 | 3.819 | −1.277 | held |  | 6, 6, 6 |
| Li 18 | 1.766 | 6.522 | −1.267 | held |  | 6, 6, 6 |
| Li 19 | 6.908 | 6.470 | −1.262 | held |  | 6, 6, 6 |
| Li 20 | 9.527 | 11.720 | 1.104 | held |  | 6, 6, 6 |
| Li 21 | 1.693 | 9.096 | 1.232 | held |  | 6, 6, 6 |
| Li 22 | 6.998 | 9.054 | 1.257 | held |  | 6, 6, 6 |
| Li 23 | 6.918 | 3.818 | 1.275 | held |  | 6, 6, 6 |
| Li 24 | 4.340 | 6.410 | 1.316 | held |  | 6, 6, 6 |
| Li 25 | 9.494 | 6.482 | 1.326 | held |  | 6, 6, 6 |
| Li 26 | 4.380 | 1.308 | 1.461 | held |  | 6, 6, 6 |
| Li 27 | 9.448 | 1.265 | 1.479 | held |  | 6, 6, 6 |
| Li 28 | 1.440 | 20.118 | 1.566 | held |  | 5, 5, 5 |
| Li 29 | 6.813 | 19.959 | 1.634 | held |  | 6, 6, 6 |
| Li 30 | 7.042 | 6.385 | 3.709 | 0.102 | −0.079 | 6, 5, 5 |
| Li 31 | 1.529 | 6.397 | 3.769 | 0.161 | −0.114 | 6, 5, 5 |
| Li 32 | 4.320 | 3.899 | 3.841 | 0.138 | −0.137 | 6, 5, 5 |
| Li 33 | 9.403 | 3.807 | 3.845 | 0.199 | −0.150 | 6, 5, 5 |
| Li 34 | 6.914 | 1.339 | 3.917 | 0.082 | −0.078 | 6, 5, 5 |
| Li 35 | 1.762 | 1.349 | 3.913 | 0.105 | −0.095 | 6, 5, 5 |
| Li 36 | 6.806 | 17.418 | 3.978 | 0.152 | −0.139 | 6, 5, 5 |
| Li 37 | 4.197 | 20.089 | 4.016 | 0.118 | −0.111 | 6, 5, 5 |
| Li 38 | 9.313 | 20.032 | 4.044 | 0.090 | −0.087 | 6, 5, 5 |
| Na 39 | 4.404 | 0.924 | −4.080 | 0.222 | −0.181 | 6, 5, 5 |
| Na 40 | 9.710 | 0.820 | −4.097 | 0.080 | −0.066 | 6, 5, 5 |
| Na 41 | 9.506 | 11.642 | −4.113 | 0.120 | +0.115 | 6, 5, 5 |
| Na 42 | 1.763 | 1.039 | −1.368 | held |  | 6, 6, 6 |
| Na 43 | 9.544 | 3.766 | −1.347 | held |  | 6, 6, 6 |
| Na 44 | 6.817 | 14.594 | 1.133 | held |  | 6, 6, 6 |
| Na 45 | 1.754 | 14.320 | 1.230 | held |  | 6, 6, 6 |
| Na 46 | 1.735 | 3.885 | 1.396 | held |  | 6, 6, 6 |
| Na 47 | 4.173 | 14.564 | 4.019 | 0.021 | −0.006 | 6, 5, 5 |
| Na 48 | 1.578 | 17.375 | 4.207 | 0.175 | +0.161 | 6, 5, 5 |
| Cl 49 | 6.916 | 16.664 | −4.317 | 0.099 | +0.042 | 6, 5, 5 |
| Cl 50 | 4.581 | 19.303 | −4.296 | 0.090 | +0.040 | 6, 5, 5 |
| Cl 51 | 7.047 | 0.760 | −4.243 | 0.041 | −0.001 | 6, 5, 5 |
| Cl 52 | 9.671 | 14.308 | −4.228 | 0.148 | +0.090 | 6, 5, 5 |
| Cl 53 | 4.258 | 14.200 | −4.163 | 0.071 | +0.028 | 6, 5, 5 |
| Cl 54 | 9.276 | 19.326 | −4.129 | 0.090 | +0.003 | 5, 4, 4 |
| Cl 55 | 1.791 | 17.080 | −4.128 | 0.048 | +0.010 | 6, 5, 5 |
| Cl 56 | 10.042 | 3.654 | −4.146 | 0.196 | +0.036 | 5, 4, 5 |
| Cl 57 | 1.849 | 11.556 | −4.081 | 0.045 | +0.044 | 6, 5, 5 |
| Cl 58 | 1.909 | 0.172 | −4.018 | 0.099 | −0.008 | 5, 4, 4 |
| Cl 59 | 6.810 | 11.576 | −4.127 | 0.128 | +0.110 | 6, 5, 5 |
| Cl 60 | 9.543 | 8.970 | −3.947 | 0.034 | −0.006 | 6, 5, 5 |
| Cl 61 | 4.325 | 9.032 | −3.933 | 0.077 | 0.000 | 6, 5, 5 |
| Cl 62 | 4.024 | 3.751 | −4.017 | 0.186 | +0.151 | 5, 5, 5 |
| Cl 63 | 1.784 | 6.575 | −3.858 | 0.109 | +0.081 | 6, 5, 5 |
| Cl 64 | 6.883 | 6.625 | −3.866 | 0.186 | +0.185 | 5, 5, 5 |
| Cl 65 | 9.211 | 16.625 | −1.707 | held |  | 5, 5, 5 |
| Cl 66 | 4.644 | 16.607 | −1.580 | held |  | 5, 5, 5 |
| Cl 67 | 6.910 | 14.003 | −1.568 | held |  | 5, 5, 5 |
| Cl 68 | 1.765 | 14.203 | −1.545 | held |  | 6, 6, 6 |
| Cl 69 | 4.292 | 11.614 | −1.498 | held |  | 6, 6, 6 |
| Cl 70 | 9.581 | 11.636 | −1.361 | held |  | 6, 6, 6 |
| Cl 71 | 1.761 | 9.089 | −1.343 | held |  | 6, 6, 6 |
| Cl 72 | 9.505 | 1.053 | −1.326 | held |  | 6, 6, 6 |
| Cl 73 | 9.544 | 6.476 | −1.321 | held |  | 6, 6, 6 |
| Cl 74 | 6.910 | 9.090 | −1.319 | held |  | 6, 6, 6 |
| Cl 75 | 7.197 | 19.464 | −1.279 | held |  | 6, 6, 6 |
| Cl 76 | 4.397 | 1.268 | −1.269 | held |  | 6, 6, 6 |
| Cl 77 | 6.856 | 3.909 | −1.242 | held |  | 6, 6, 6 |
| Cl 78 | 1.858 | 3.859 | −1.234 | held |  | 6, 6, 6 |
| Cl 79 | 4.310 | 6.491 | −1.222 | held |  | 6, 6, 6 |
| Cl 80 | 1.119 | 19.511 | −0.909 | held |  | 6, 6, 6 |
| Cl 81 | 9.507 | 9.026 | 1.119 | held |  | 6, 6, 6 |
| Cl 82 | 7.084 | 11.596 | 1.137 | held |  | 6, 6, 6 |
| Cl 83 | 9.463 | 14.263 | 1.150 | held |  | 6, 6, 6 |
| Cl 84 | 1.766 | 6.556 | 1.255 | held |  | 6, 6, 6 |
| Cl 85 | 6.905 | 6.481 | 1.259 | held |  | 6, 6, 6 |
| Cl 86 | 1.576 | 11.598 | 1.267 | held |  | 5, 5, 5 |
| Cl 87 | 4.350 | 9.311 | 1.275 | held |  | 6, 6, 6 |
| Cl 88 | 2.167 | 17.029 | 1.284 | held |  | 5, 5, 5 |
| Cl 89 | 4.428 | 3.840 | 1.356 | held |  | 6, 6, 6 |
| Cl 90 | 4.333 | 13.810 | 1.368 | held |  | 5, 5, 5 |
| Cl 91 | 9.416 | 3.787 | 1.376 | held |  | 6, 6, 6 |
| Cl 92 | 1.757 | 1.210 | 1.440 | held |  | 6, 6, 6 |
| Cl 93 | 6.902 | 1.228 | 1.461 | held |  | 6, 6, 6 |
| Cl 94 | 6.516 | 17.350 | 1.527 | held |  | 5, 5, 5 |
| Cl 95 | 4.148 | 20.053 | 1.616 | held |  | 6, 6, 6 |
| Cl 96 | 9.279 | 20.147 | 1.713 | held |  | 5, 5, 5 |
| Cl 97 | 1.334 | 8.829 | 3.884 | 0.226 | +0.197 | 5, 4, 5 |
| Cl 98 | 7.234 | 8.862 | 3.851 | 0.042 | +0.037 | 5, 5, 5 |
| Cl 99 | 9.491 | 6.169 | 3.810 | 0.108 | −0.015 | 5, 4, 4 |
| Cl 100 | 4.358 | 6.531 | 3.823 | 0.062 | −0.025 | 6, 5, 5 |
| Cl 101 | 6.846 | 3.867 | 3.937 | 0.054 | +0.041 | 6, 5, 5 |
| Cl 102 | 1.836 | 3.899 | 4.088 | 0.073 | +0.056 | 6, 5, 5 |
| Cl 103 | 4.326 | 1.352 | 4.033 | 0.026 | −0.017 | 6, 5, 5 |
| Cl 104 | 1.537 | 14.702 | 4.065 | 0.109 | −0.003 | 6, 5, 4 |
| Cl 105 | 1.584 | 20.083 | 4.077 | 0.067 | +0.005 | 6, 5, 5 |
| Cl 106 | 9.521 | 1.389 | 4.106 | 0.050 | +0.031 | 6, 5, 5 |
| Cl 107 | 9.795 | 11.737 | 3.971 | 0.144 | −0.143 | 6, 5, 5 |
| Cl 108 | 6.875 | 14.799 | 4.080 | 0.090 | −0.044 | 6, 5, 5 |
| Cl 109 | 9.243 | 17.551 | 4.228 | 0.127 | +0.077 | 6, 5, 5 |
| Cl 110 | 4.297 | 17.441 | 4.278 | 0.131 | +0.118 | 6, 5, 5 |
| Cl 111 | 6.706 | 20.070 | 4.144 | 0.047 | −0.027 | 6, 5, 5 |
| Cl 112 | 3.744 | 11.621 | 4.521 | 0.172 | +0.036 | 6, 4, 4 |
| K 113 | 7.016 | 3.752 | −4.435 | 0.159 | +0.137 | 7, 5, 5 |
| K 114 | 4.145 | 19.507 | −1.311 | held |  | 6, 6, 6 |
| K 115 | 9.493 | 17.317 | 1.096 | held |  | 7, 7, 7 |
| K 116 | 6.797 | 11.761 | 4.275 | 0.205 | +0.192 | 6, 5, 5 |
| Cu 117 | 1.963 | 19.258 | −4.022 | 0.470 | −0.462 | 4, 3, 3 |
| Cu 118 | 1.821 | 4.137 | −3.662 | 0.117 | +0.018 | 4, 4, 4 |
| Cu 119 | 6.889 | 17.179 | −1.869 | held |  | 4, 4, 4 |
| Cu 120 | 9.429 | 19.754 | −1.812 | held |  | 4, 4, 4 |
| Cu 121 | 4.609 | 11.590 | 0.909 | held |  | 4, 4, 4 |
| Cu 122 | 4.291 | 17.587 | 1.750 | held |  | 4, 4, 4 |
| Cu 123 | 9.457 | 9.396 | 3.580 | 0.080 | +0.056 | 4, 4, 4 |
| Cu 124 | 1.682 | 11.564 | 3.666 | 0.472 | +0.084 | 4, 4, 4 |
| Ag 125 | 1.704 | 16.907 | −1.436 | held |  | 6, 6, 6 |
| Ag 126 | 6.935 | 1.012 | −1.424 | held |  | 6, 6, 6 |
| Ag 127 | 4.085 | 9.117 | 3.972 | 0.212 | +0.015 | 6, 5, 5 |
| Ag 128 | 9.399 | 14.593 | 3.900 | 0.102 | −0.069 | 6, 5, 5 |

These are the cut slab's bonds that have an atom within 2 Å of the outermost ones, with the same pairs of atoms after relaxing.

| Bond | Count | Mean and range as cut (Å) | Relaxed (Å) |
| --- | --- | --- | --- |
| Ag–Cl | 12 | 2.768 (2.56 to 2.96) | 2.755 (2.52 to 3.16) |
| Li–Cl | 113 | 2.574 (2.37 to 3.02) | 2.558 (2.33 to 3.05) |
| Cu–Cl | 18 | 2.377 (2.24 to 2.62) | 2.413 (2.19 to 3.17) |
| K–Cl | 12 | 3.017 (2.90 to 3.07) | 3.051 (2.93 to 3.20) |
| Na–Cl | 30 | 2.753 (2.62 to 3.01) | 2.771 (2.61 to 3.02) |

The surface stress f is the face's pull on the crystal along it. VASP printed these stresses for the slab's lowest point and then for the crystal, where a negative one is tension. x and y are those of the coordinates above, in which the surface cell's edges are (10.372, 0.000) and (−0.182, 21.269) Å.

```
  Direction    XX          YY          ZZ          XY          YZ          ZX
  in kB      -4.07947    -4.00517    -0.53340     0.27498     0.13314    -0.03743

  Direction    XX          YY          ZZ          XY          YZ          ZX
  in kB      -0.94906    -0.88351    -0.89950     0.02097    -0.03930     0.02426
```

With the slab's cell of 5411.1 Å³, and the 2379.6 Å³ that its atoms fill in the crystal, f = −0.01 (σ_slab V_slab − σ_crystal V_crystal)/2A in N/m. So f_xx = −0.01 × (−4.079 × 5411.1 − (−0.949) × 2379.6)/(2 × 220.61) = 0.45 N/m, and likewise f_yy = 0.44 and f_xy = −0.03. Its principal values are 0.41 and 0.48 N/m. A positive value means that the face would shrink, and each is the mean of the slab's two sides.

At point 1, one step from the lowest, the slab's stress was:

```
  Direction    XX          YY          ZZ          XY          YZ          ZX
  in kB      -3.89179    -3.82267    -0.31069     0.27089     0.07042     0.01185
```

That step changes a principal value by at most 0.02 N/m.

The error bar of this face's principal stresses, in N/m, is 0.023 for the last step and 0.001 for the mesh, as tested on (010), which combine as √(0.023² + 0.001²) = 0.023. It leaves out the thickness and the held atoms.

#### The (001) face

The slab has 64 atoms in 1 repeat of the crystal, and as cut is 11.6 Å thick between its outermost atoms, with 15.6 Å of vacuum. Its surface cell is 9.771 by 10.372 Å at 74.7°, with an area of 97.74 Å², and its k-mesh is 2×2×1. The cut breaks 2 Cu–Cl bonds, 4 K–Cl bonds, 1 Li–Cl bond, 3 Ag–Cl bonds and 5 Na–Cl bonds in each surface cell. For speed the projectors are applied in real space, here and in the crystal's run. Its two sides differ, so a dipole correction is applied, and the energy is the mean of the two. The 24 atoms nearest the middle are held.

The crystal itself is calculated first, in a cell with the same surface vectors and a 2×2×2 mesh, so that errors of the mesh cancel. VASP printed:

```
  FREE ENERGIE OF THE ION-ELECTRON SYSTEM (eV)
  ---------------------------------------------------
  free  energy   TOTEN  =      -489.42677207 eV

  energy  without entropy=     -489.42677207  energy(sigma->0) =     -489.42677207

 POSITION                                       TOTAL-FORCE (eV/Angst)
 -----------------------------------------------------------------------------------
      4.08169      6.13096      6.64541         0.002012     -0.008148      0.008367
     10.37945      7.08944      6.07447        -0.011554      0.006139     -0.000951
      6.89745      7.98572      5.34466         0.007709      0.000785     -0.006145
      8.85451     10.12978      7.47558        -0.018037      0.005380     -0.016264
      3.33979      8.92846      4.65910         0.010511     -0.008039      0.033272
      5.41517     10.94094      6.75187         0.011079     -0.006643      0.001961
     11.67148     11.98899      6.07792        -0.006841      0.005202      0.017404
      5.49156      2.99369      5.35050         0.013053      0.002455     -0.022855
      2.02904      3.94380      4.61043         0.038478     -0.002515     -0.032110
      8.21823      4.93235      3.89341        -0.000286     -0.000282     -0.001230
      7.53803      7.73098      1.79896        -0.013864      0.008836     -0.002301
      9.59710      9.92214      3.90134         0.012695      0.009372     -0.014674
      4.73816      5.87451      3.09297        -0.012086      0.002642     -0.011326
      9.60593      1.87677      2.55641        -0.007146     -0.021118      0.008894
     11.00864      6.82335      2.52972        -0.000406      0.004198      0.023363
     10.16995      9.65005      0.48791         0.010627      0.008511     -0.005384
      9.01189      4.78377      0.45284        -0.007285     -0.007608     -0.018132
      6.15494      2.85469      1.80912        -0.012936      0.005952     -0.002939
      2.65768      3.81400      1.00121        -0.015503     -0.010037      0.017925
      7.55489     13.18050      9.06641        -0.000953      0.003528      0.007560
      6.78723      5.13442     11.50826        -0.010108     -0.001697     -0.011446
      5.88151      8.13367      9.14400         0.006003     -0.008489     -0.003175
      4.02552      8.79284      0.91266         0.007225     -0.002330     -0.015277
      6.12338     10.87567      3.23009         0.009689      0.007920      0.007296
      8.26925     10.31069      1.73549        -0.011529     -0.001903      0.006740
      4.10713      3.46572      3.17163        -0.019399      0.003436      0.020822
      1.98345      1.38251      1.05865         0.006134      0.000714     -0.006544
      7.57470     10.53621      5.40544         0.004410     -0.005235      0.006780
      8.22332      2.23685      0.49183         0.001125      0.002909     -0.003185
      6.88498      5.26994      1.76256         0.008087     -0.005250     -0.008973
      7.35685      7.70956     11.71997         0.010367     -0.000275     -0.007359
      7.53222      2.43956      3.96240         0.006316     -0.001134      0.006575
      3.83990      8.38104     11.04448         0.001372     -0.011765      0.005316
      9.55885      7.19113      0.62483        -0.001313      0.023730     -0.004403
     10.57012      9.92079      9.95304        -0.009436      0.003289     -0.003141
     10.32737      4.31670      2.57466         0.001124      0.006537     -0.004914
      6.85149     10.61167      8.96820        -0.004222      0.002301      0.003293
      2.80975      4.15490     10.66132        -0.005671      0.001235     -0.001627
     13.11177     11.31284      7.97767        -0.016808      0.002499      0.009557
      3.26019      6.21510      1.08078         0.015579     -0.000490     -0.010930
      9.68148     12.41341      7.53914        -0.009064      0.010079     -0.013097
      5.97494      5.53285      8.88743         0.005246      0.002907     -0.012254
      3.37694      3.58210      6.72407        -0.002166      0.000514      0.018236
      8.84635     12.59775     11.55047        -0.001302      0.000021      0.001301
      9.48566      4.58807      6.23711        -0.020758      0.011353      0.018110
      8.32524      7.74162      7.43114        -0.010704     -0.017513      0.004069
      6.11906      5.45113      5.28115         0.001323      0.000025      0.004061
      9.13038      4.01368     10.28356        -0.000382     -0.001207      0.003260
      2.61923      6.44141      4.60408         0.001910     -0.005775     -0.010014
     10.98783      9.52421      5.94584        -0.002050     -0.006562     -0.000208
      8.90562      7.40160      3.98349         0.002731      0.002353     -0.001757
     11.98882      6.88493      8.07104         0.004643      0.000519      0.004867
      5.47842      8.26184      3.15780        -0.003622     -0.000128      0.007072
      3.94127     11.50616      4.64362         0.004448      0.003769     -0.004935
     11.66785      9.37575      2.48475         0.004643     -0.002302      0.000798
      4.88234      8.50450      6.59081        -0.007910      0.000852      0.008318
      9.71143      6.99176      9.95154         0.000566     -0.000095     -0.003140
      4.41516     11.31075     10.67198         0.000854     -0.000282      0.000920
      7.55031      5.38782      7.24102         0.021669     -0.008856     -0.007009
     11.97044      9.21796      8.16146         0.000470     -0.003920      0.001224
     10.63655     12.21722      9.68237         0.005552     -0.006101      0.019175
      3.18736      6.25376     11.36232         0.004207      0.002619     -0.007395
     11.05343      4.09326      8.36101        -0.000751      0.002404     -0.001527
      8.14443     10.12497     11.44661         0.002234      0.000717      0.000083
 -----------------------------------------------------------------------------------
    total drift:                                0.019227      0.016399     -0.015039
```

Its 64 atoms have −489.4268 eV, or −7.64729 eV each, and its largest force is 0.050 eV/Å. Those leftover forces are taken off the slab's, and the work that they do is added back to its energy, so that only the face moves the atoms.

The slab's point 1:

```
       N       E                     dE             d eps       ncg     rms          rms(c)
DAV:   1    -0.485692802530E+03   -0.48569E+03   -0.11869E+01  2552   0.107E+01    0.693E+00
DAV:   2    -0.485586297811E+03    0.10650E+00   -0.95958E-01  3232   0.594E+00    0.510E+00
DAV:   3    -0.485610493748E+03   -0.24196E-01   -0.35264E-01  3872   0.163E+00    0.389E+00
DAV:   4    -0.485619701474E+03   -0.92077E-02   -0.10228E-01  3680   0.183E+00    0.126E+00
DAV:   5    -0.485620719161E+03   -0.10177E-02   -0.32616E-02  3752   0.746E-01    0.589E-01
DAV:   6    -0.485620023082E+03    0.69608E-03   -0.42136E-03  3624   0.286E-01    0.528E-01
DAV:   7    -0.485618400473E+03    0.16226E-02   -0.29948E-03  3704   0.305E-01    0.331E-01
DAV:   8    -0.485617275630E+03    0.11248E-02   -0.33013E-03  3608   0.321E-01    0.120E-01
DAV:   9    -0.485617311408E+03   -0.35778E-04   -0.82599E-04  3240   0.816E-02    0.101E-01
DAV:  10    -0.485617266317E+03    0.45091E-04   -0.16224E-04  3016   0.617E-02    0.734E-02
DAV:  11    -0.485617219236E+03    0.47081E-04   -0.36999E-05  2000   0.407E-02    0.462E-02
DAV:  12    -0.485617311875E+03   -0.92638E-04   -0.17728E-04  2864   0.769E-02    0.227E-02
DAV:  13    -0.485617376944E+03   -0.65069E-04   -0.18707E-04  2952   0.316E-02    0.266E-02
DAV:  14    -0.485617400147E+03   -0.23203E-04   -0.15404E-05  1840   0.186E-02    0.228E-02
DAV:  15    -0.485617540712E+03   -0.14057E-03   -0.15400E-05  1760   0.256E-02    0.156E-02
DAV:  16    -0.485617903494E+03   -0.36278E-03   -0.15095E-04  2720   0.478E-02    0.218E-02
DAV:  17    -0.485617926217E+03   -0.22722E-04   -0.10578E-04  2704   0.226E-02    0.289E-02
DAV:  18    -0.485617921405E+03    0.48114E-05   -0.51537E-06  1952   0.124E-02
   1 F= -.48561792E+03 E0= -.48561792E+03  d E =-.414250E-15

  FREE ENERGIE OF THE ION-ELECTRON SYSTEM (eV)
  ---------------------------------------------------
  free  energy   TOTEN  =      -485.61792141 eV

  energy  without entropy=     -485.61792141  energy(sigma->0) =     -485.61792141

 dipolmoment           0.000000      0.000000      0.421469 electrons x Angstroem

 POSITION                                       TOTAL-FORCE (eV/Angst)
 -----------------------------------------------------------------------------------
     11.72705      9.13868     10.69532        -0.000079      0.009507      0.007379
     10.21125      4.22674     10.58902         0.022819     -0.038409     -0.022273
      5.34007      8.22744     11.15348         0.001445      0.010852     -0.014870
      7.46977      2.16112     12.06941        -0.034182      0.064976      0.049181
      8.82801      7.28836     12.07957        -0.085894     -0.039176     -0.000867
      1.16939      1.25349     12.80017         0.018551     -0.005316      0.063775
      2.50801      6.31044     12.82686         0.005448     -0.015492     -0.000523
      4.66990      0.30465     13.36341        -0.077141      0.022562      0.039085
     10.89130      9.36602     14.16386         0.025360      0.040447      0.032726
      9.52883      4.35228     14.17179        -0.016335     -0.085743     -0.041353
      4.70210      8.37747     14.88088         0.036245      0.064945     -0.044532
      3.27153      3.35859     14.92954         0.044676     -0.025973     -0.065053
      6.82918      2.41585     15.61511         0.118704     -0.041235     -0.051292
      8.16462      7.42736     15.62095         0.074567      0.014310      0.105471
      0.63427      1.47605     16.55137        -0.023951      0.009628      0.014339
     11.39283      6.29107     16.14662        -0.024318     -0.026139     -0.006323
      3.99073      0.52021     17.15201         0.009024     -0.007393      0.006598
      5.61532      5.31980     17.29322         0.004553      0.001967      0.031943
      8.82468      4.62351     17.70497        -0.001404     -0.026210      0.003017
      6.73793      5.12333      9.69064         0.008364     -0.043916      0.002165
      3.86855      3.20292     11.19431         0.005910      0.013755     -0.030858
      6.05512      5.30580     13.50054         0.017696     -0.038143      0.051743
      7.69454      7.59923     19.21001        -0.026976      0.008843      0.013411
      6.10377      2.64136     19.27438        -0.003807      0.015954     -0.000464
      7.80279      0.04242      8.01138        -0.010664     -0.006518      0.016915
      8.85247      4.18374      8.25183         0.012027      0.000212      0.046354
      2.53953      4.10412      8.91080        -0.015781      0.003344      0.030840
      3.71157      8.26189      9.07523        -0.007698     -0.007106      0.027999
      5.99184      2.55497      9.78051         0.040929      0.023935     -0.016658
      7.39989      7.69788      9.62377         0.002746     -0.035735      0.030949
     10.82413      6.72440     10.79602         0.009346     -0.001920     -0.017248
      9.51500      1.63580     10.76769        -0.007433      0.027265     -0.011085
      4.64303      5.82122     11.34895         0.003694      0.007949     -0.015774
      3.12736      0.60722     11.24181         0.033069     -0.011334     -0.000188
      8.20099      4.74082     12.00594         0.098484     -0.055128     -0.043600
      9.55805      9.70361     12.03301         0.117376      0.006474      0.162986
      1.82860      3.80589     12.75520        -0.117796      0.041704      0.071043
      3.22944      8.75037     12.84511        -0.049636      0.041816     -0.077801
      5.41015      2.69198     13.42825        -0.069276     -0.022674      0.014321
      6.78019      7.89939     13.44208         0.010861      0.018836     -0.057323
     10.20529      6.87323     14.23285        -0.067062      0.007271     -0.254549
      8.83735      1.83174     14.25394         0.013950      0.034977     -0.159709
      2.55097      0.87154     14.87452         0.072369      0.005926      0.049808
      3.87300      5.93629     14.91407        -0.169711      0.051299      0.308107
      8.79212      9.88480     15.55160        -0.080328     -0.015274     -0.105836
      7.50644      4.96634     15.67588         0.074499     -0.030909     -0.040306
      1.21066      3.94970     16.23687        -0.017327      0.004908     -0.020764
     12.16188      9.12377     16.45863        -0.005557     -0.007284      0.029727
      4.84782      2.98389     16.85627        -0.058342      0.022679      0.015777
      6.00665      7.96267     17.05165        -0.025012     -0.022475      0.009488
      8.32709      2.17076     17.74152         0.023949      0.006881     -0.014610
      9.72106      6.87531     17.69414         0.026581     -0.016862     -0.013279
      3.37361      5.31454     19.05780         0.043464      0.052538     -0.007858
      2.12854      1.30980     18.48437        -0.026874     -0.045607     -0.003196
      5.72417      0.06688     19.10466         0.005415     -0.007241     -0.022399
      7.00883      5.09163     19.29256        -0.025849      0.004806     -0.051519
     10.02341      7.02054      7.93041         0.003228     -0.002421     -0.022545
      1.64968      1.17762      8.48531         0.000454     -0.009888     -0.016837
      8.13060      2.13162      8.71603        -0.017258      0.014461     -0.045328
      3.18083      6.13760      9.47579        -0.013505      0.025270     -0.010945
      7.38009      0.03139     17.48206         0.026573     -0.013739      0.025505
      2.58225      3.43880     18.22047         0.067217      0.012521      0.019912
      5.59347      0.02392      9.65446        -0.016258      0.010338     -0.019732
      3.43304      7.44982     17.91341         0.015858      0.002103      0.046931
 -----------------------------------------------------------------------------------
    total drift:                               -0.010239     -0.052146      0.095399
```

The slab's point 2, which is its lowest:

```
       N       E                     dE             d eps       ncg     rms          rms(c)
DAV:   1    -0.475672106197E+03   -0.47567E+03   -0.10588E+03  2568   0.791E+01    0.367E+01
DAV:   2    -0.484980257776E+03   -0.93082E+01   -0.95966E+01  2888   0.296E+01    0.111E+01
DAV:   3    -0.485627486039E+03   -0.64723E+00   -0.10940E+01  4080   0.959E+00    0.592E+00
DAV:   4    -0.485659027533E+03   -0.31541E-01   -0.43296E-01  3336   0.196E+00    0.559E+00
DAV:   5    -0.485644768942E+03    0.14259E-01   -0.39162E-02  3824   0.652E-01    0.465E+00
DAV:   6    -0.485631716092E+03    0.13053E-01   -0.41024E-02  3488   0.723E-01    0.286E+00
DAV:   7    -0.485631931424E+03   -0.21533E-03   -0.19618E-02  3792   0.448E-01    0.171E+00
DAV:   8    -0.485632116766E+03   -0.18534E-03   -0.22261E-03  3440   0.176E-01    0.153E+00
DAV:   9    -0.485632516218E+03   -0.39945E-03   -0.45035E-04  3096   0.852E-02    0.910E-01
DAV:  10    -0.485632475051E+03    0.41167E-04   -0.17288E-03  3392   0.185E-01    0.846E-02
DAV:  11    -0.485632503805E+03   -0.28754E-04   -0.47401E-04  3256   0.496E-02    0.680E-02
DAV:  12    -0.485632498534E+03    0.52711E-05   -0.21239E-05  2120   0.181E-02
   1 F= -.48563250E+03 E0= -.48563250E+03  d E =-.505190E-22

  FREE ENERGIE OF THE ION-ELECTRON SYSTEM (eV)
  ---------------------------------------------------
  free  energy   TOTEN  =      -485.63249853 eV

  energy  without entropy=     -485.63249853  energy(sigma->0) =     -485.63249853

 dipolmoment           0.000000      0.000000      0.434113 electrons x Angstroem

 POSITION                                       TOTAL-FORCE (eV/Angst)
 -----------------------------------------------------------------------------------
     11.73628      9.16204     10.73844        -0.006998     -0.000179     -0.010157
     10.22175      4.16344     10.59546        -0.000572      0.020708      0.013051
      5.36348      8.23188     11.10848        -0.008419     -0.025682      0.011560
      7.46977      2.16112     12.06941        -0.015112      0.059325      0.039559
      8.82801      7.28836     12.07957        -0.092584     -0.046264     -0.004545
      1.16939      1.25349     12.80017         0.004704     -0.003744      0.053207
      2.50801      6.31044     12.82686         0.010167     -0.016253     -0.003216
      4.66990      0.30465     13.36341        -0.074306      0.012387      0.047505
     10.89130      9.36602     14.16386         0.020824      0.043491      0.032801
      9.52883      4.35228     14.17179        -0.020891     -0.090048     -0.033138
      4.70210      8.37747     14.88088         0.043156      0.052694     -0.046179
      3.27153      3.35859     14.92954         0.033431     -0.023367     -0.080848
      6.82918      2.41585     15.61511         0.122619     -0.043144     -0.050026
      8.16462      7.42736     15.62095         0.067683      0.007022      0.090302
      0.62943      1.49375     16.56319        -0.008959     -0.007794     -0.006555
     11.40228      6.26040     16.12763         0.017375      0.005273     -0.024216
      3.98764      0.50477     17.13559         0.015756      0.019820      0.020480
      5.61299      5.34488     17.31867         0.007095     -0.007093     -0.006594
      8.85733      4.59743     17.70144        -0.036307      0.025516     -0.018467
      6.75829      5.09791      9.71210        -0.011301      0.009948     -0.020829
      3.87676      3.21265     11.18637        -0.001725     -0.011240     -0.011228
      6.05512      5.30580     13.50054         0.016022     -0.030066      0.055325
      7.69462      7.59530     19.19451         0.000562      0.002834     -0.009885
      6.10724      2.64587     19.26247         0.008388     -0.001657     -0.000208
      7.77782      0.03978      7.99423        -0.022861     -0.015207     -0.002824
      8.86493      4.17335      8.24969         0.006519      0.018113      0.003524
      2.52779      4.10762      8.93363        -0.001659      0.004627      0.005312
      3.70314      8.27866      9.08895        -0.002247     -0.013003      0.012573
      6.00546      2.55174      9.76928         0.003481     -0.000848      0.001092
      7.41397      7.67258      9.64799         0.009273     -0.006910      0.004143
     10.82518      6.72416     10.79641         0.002203      0.001750      0.002282
      9.51801      1.63796     10.76840        -0.012300      0.026097     -0.013963
      4.65061      5.82626     11.34133         0.005268     -0.000471     -0.003845
      3.14199      0.60778     11.23486         0.015221     -0.001701     -0.009945
      8.20099      4.74082     12.00594         0.121733     -0.075649     -0.017469
      9.55805      9.70361     12.03301         0.118206      0.011839      0.154816
      1.82860      3.80589     12.75520        -0.096518      0.030771      0.072391
      3.22944      8.75037     12.84511        -0.047789      0.047880     -0.044508
      5.41015      2.69198     13.42825        -0.071095     -0.022144      0.004833
      6.78019      7.89939     13.44208         0.015842      0.020904     -0.049762
     10.20529      6.87323     14.23285        -0.064257      0.008824     -0.244322
      8.83735      1.83174     14.25394         0.014707      0.026721     -0.162152
      2.55097      0.87154     14.87452         0.075692     -0.003131      0.046307
      3.87300      5.93629     14.91407        -0.186519      0.050449      0.293465
      8.79212      9.88480     15.55160        -0.065878     -0.009014     -0.078374
      7.50644      4.96634     15.67588         0.090997     -0.027415     -0.029295
      1.21752      3.94101     16.24180         0.008010     -0.010010      0.006725
     12.17046      9.12815     16.47528        -0.020527      0.014263      0.009933
      4.83155      2.99227     16.85281         0.001252      0.004522      0.003622
      5.99509      7.95058     17.05096        -0.000418     -0.005150      0.013221
      8.32626      2.17138     17.72798        -0.003122     -0.010810     -0.000071
      9.76061      6.85754     17.70878        -0.000880     -0.007374     -0.011458
      3.44626      5.32377     19.07374         0.008543     -0.014407     -0.002148
      2.13270      1.30861     18.48504         0.004298      0.006234     -0.001554
      5.73759      0.06060     19.09062         0.005965      0.002628     -0.016259
      7.03009      5.08641     19.27311        -0.003360     -0.000521     -0.004346
     10.03636      7.01295      7.92688         0.000563     -0.000063     -0.000423
      1.62986      1.18361      8.47335        -0.004114      0.000569      0.001962
      8.08489      2.14283      8.57265        -0.000969     -0.007896     -0.007198
      3.14977      6.15657      9.50415         0.004004      0.000519      0.000201
     10.15172      9.99123     17.50124         0.021852     -0.008869     -0.004550
      2.68838      3.42379     18.24447        -0.000483      0.002554      0.013100
      5.56467      0.02340      9.66046        -0.004806      0.004324      0.003371
      3.39436      7.47205     17.96847        -0.014435      0.004515      0.013892
 -----------------------------------------------------------------------------------
    total drift:                               -0.018759      0.023063      0.027350
```

The whole job in r²SCAN+rVV10, with the crystal's run, took 37 minutes on a machine with 16 CPU cores. For each point the relaxation's driver returned the following. Its force is the largest on a free atom, after the crystal's are taken off.

| Point | Energy (eV) | Work added back (eV) | Largest force (eV/Å) | Surface energy (J/m²) | Expected further fall (J/m²) | Electronic cycles |
| --- | --- | --- | --- | --- | --- | --- |
| 1 | −485.6179 | 0.0094 | 0.072 | 0.3129 | 0.0017 | 18 |
| 2 | −485.6325 | 0.0072 | 0.044 | 0.3116 | 0.0004 | 12 |

At the lowest point, γ = (E_slab + W − N e_crystal)/2A = (−485.6325 + (0.0072) − 64 × (−7.64729))/(2 × 97.74) = 0.01945 eV/Å², or 0.312 J/m². PET-MAD gave 0.315. The largest force on a held atom is 0.35 eV/Å. The relaxation ends here, since a further step is expected to gain under 0.004 J/m².

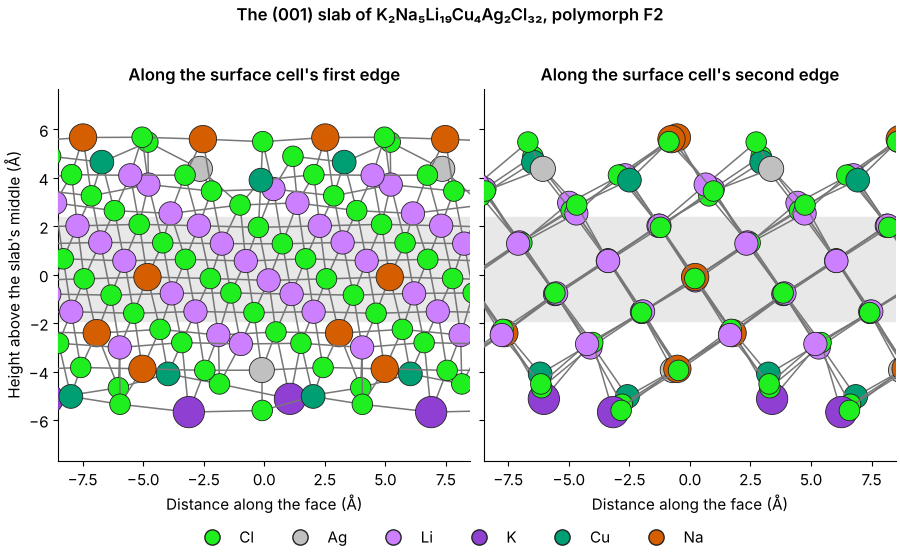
The (001) slab at its lowest point in DFT, seen edge on from two directions, with vacuum above and below. The grey band spans the atoms that were held where the crystal has them.

To test the thickness, the same cut is relaxed in PET-MAD with more repeats and a deeper skin of free atoms, in the cut's own symmetry. It returned:

| Atoms | Thickness (Å) | Energy (eV) | Crystal's energy per atom (eV) | γ (J/m²) |
| --- | --- | --- | --- | --- |
| 64 | 11.63 | −248.6504 | −3.945282 | 0.3153 |
| 128 | 23.81 | −501.2509 | −3.945282 | 0.3070 |
| 192 | 35.98 | −753.7561 | −3.945282 | 0.3064 |

Once relaxed it has Cl and Na outermost on top and K and Cl below. The atom that moved most is Ag 64, by 1.37 Å. The atoms are numbered in the order of VASP's output. In the table x and y lie in the face and z is the height above the slab's middle, all in Å. The move is from the atom's place in the crystal, and a positive outward move is away from the middle. Neighbours are counted out to the bonds' cutoffs.

| Atom | x | y | z | Move | Outward | Neighbours in the crystal, as cut and relaxed |
| --- | --- | --- | --- | --- | --- | --- |
| Li 1 | 11.736 | 9.162 | −2.859 | 0.077 | −0.015 | 6, 6, 5 |
| Li 2 | 10.222 | 4.163 | −3.002 | 0.219 | +0.163 | 5, 5, 6 |
| Li 3 | 5.363 | 8.232 | −2.489 | 0.167 | +0.163 | 6, 6, 6 |
| Li 4 | 7.470 | 2.161 | −1.528 | held |  | 6, 6, 6 |
| Li 5 | 8.828 | 7.288 | −1.518 | held |  | 6, 6, 6 |
| Li 6 | 1.169 | 1.253 | −0.797 | held |  | 6, 6, 6 |
| Li 7 | 2.508 | 6.310 | −0.770 | held |  | 6, 6, 6 |
| Li 8 | 4.670 | 0.305 | −0.234 | held |  | 6, 6, 6 |
| Li 9 | 10.891 | 9.366 | 0.567 | held |  | 6, 6, 6 |
| Li 10 | 9.529 | 4.352 | 0.575 | held |  | 6, 6, 6 |
| Li 11 | 4.702 | 8.377 | 1.284 | held |  | 6, 6, 6 |
| Li 12 | 3.272 | 3.359 | 1.332 | held |  | 6, 6, 6 |
| Li 13 | 6.829 | 2.416 | 2.018 | held |  | 6, 6, 6 |
| Li 14 | 8.165 | 7.427 | 2.024 | held |  | 6, 6, 6 |
| Li 15 | 0.629 | 1.494 | 2.966 | 0.237 | +0.218 | 6, 6, 6 |
| Li 16 | 1.631 | 6.260 | 2.530 | 0.338 | −0.221 | 6, 6, 5 |
| Li 17 | 3.988 | 0.505 | 3.538 | 0.228 | +0.220 | 6, 6, 6 |
| Li 18 | 5.613 | 5.345 | 3.721 | 0.399 | +0.296 | 6, 6, 6 |
| Li 19 | 8.857 | 4.597 | 4.104 | 0.092 | −0.045 | 6, 5, 5 |
| Na 20 | 6.758 | 5.098 | −3.885 | 0.116 | −0.106 | 6, 5, 5 |
| Na 21 | 3.877 | 3.213 | −2.411 | 0.081 | −0.003 | 6, 6, 6 |
| Na 22 | 6.055 | 5.306 | −0.097 | held |  | 6, 6, 6 |
| Na 23 | 7.695 | 7.595 | 5.597 | 0.253 | −0.142 | 6, 4, 4 |
| Na 24 | 6.107 | 2.646 | 5.665 | 0.341 | −0.152 | 6, 4, 4 |
| Cl 25 | 10.519 | 10.043 | −5.603 | 0.144 | +0.056 | 6, 4, 3 |
| Cl 26 | 8.865 | 4.173 | −5.348 | 0.337 | +0.132 | 6, 5, 4 |
| Cl 27 | 2.528 | 4.108 | −4.664 | 0.335 | −0.175 | 5, 3, 4 |
| Cl 28 | 3.703 | 8.279 | −4.508 | 0.179 | +0.053 | 5, 4, 4 |
| Cl 29 | 6.005 | 2.552 | −3.828 | 0.162 | −0.121 | 6, 5, 5 |
| Cl 30 | 7.414 | 7.673 | −3.949 | 0.183 | +0.170 | 6, 5, 5 |
| Cl 31 | 10.825 | 6.724 | −2.801 | 0.095 | −0.034 | 6, 6, 6 |
| Cl 32 | 9.518 | 1.638 | −2.829 | 0.131 | +0.127 | 5, 5, 6 |
| Cl 33 | 4.651 | 5.826 | −2.256 | 0.017 | −0.012 | 6, 6, 6 |
| Cl 34 | 3.142 | 0.608 | −2.362 | 0.132 | +0.116 | 6, 6, 6 |
| Cl 35 | 8.201 | 4.741 | −1.591 | held |  | 6, 6, 6 |
| Cl 36 | 9.558 | 9.704 | −1.564 | held |  | 6, 6, 6 |
| Cl 37 | 1.829 | 3.806 | −0.842 | held |  | 6, 6, 6 |
| Cl 38 | 3.229 | 8.750 | −0.752 | held |  | 6, 6, 6 |
| Cl 39 | 5.410 | 2.692 | −0.169 | held |  | 6, 6, 6 |
| Cl 40 | 6.780 | 7.899 | −0.155 | held |  | 6, 6, 6 |
| Cl 41 | 10.205 | 6.873 | 0.636 | held |  | 6, 6, 6 |
| Cl 42 | 8.837 | 1.832 | 0.657 | held |  | 6, 6, 6 |
| Cl 43 | 2.551 | 0.872 | 1.277 | held |  | 6, 6, 6 |
| Cl 44 | 3.873 | 5.936 | 1.317 | held |  | 6, 6, 6 |
| Cl 45 | 8.792 | 9.885 | 1.954 | held |  | 6, 6, 6 |
| Cl 46 | 7.506 | 4.966 | 2.079 | held |  | 6, 6, 6 |
| Cl 47 | 1.218 | 3.941 | 2.645 | 0.075 | +0.026 | 6, 6, 6 |
| Cl 48 | 12.170 | 9.128 | 2.878 | 0.112 | −0.032 | 6, 6, 6 |
| Cl 49 | 4.832 | 2.992 | 3.256 | 0.061 | −0.008 | 5, 5, 6 |
| Cl 50 | 5.995 | 7.951 | 3.454 | 0.102 | +0.056 | 6, 6, 6 |
| Cl 51 | 8.326 | 2.171 | 4.131 | 0.074 | +0.026 | 6, 5, 5 |
| Cl 52 | 9.761 | 6.858 | 4.112 | 0.179 | −0.101 | 5, 4, 4 |
| Cl 53 | 3.446 | 5.324 | 5.477 | 0.942 | +0.826 | 5, 4, 3 |
| Cl 54 | 2.133 | 1.309 | 4.888 | 0.145 | +0.144 | 5, 4, 3 |
| Cl 55 | 8.479 | 10.064 | 5.493 | 0.206 | −0.067 | 5, 4, 4 |
| Cl 56 | 7.030 | 5.086 | 5.676 | 0.253 | +0.034 | 6, 4, 4 |
| K 57 | 10.036 | 7.013 | −5.670 | 0.348 | +0.122 | 6, 4, 4 |
| K 58 | 1.630 | 1.184 | −5.124 | 0.324 | +0.296 | 7, 5, 4 |
| Cu 59 | 8.085 | 2.143 | −5.025 | 0.818 | −0.793 | 4, 3, 4 |
| Cu 60 | 3.150 | 6.157 | −4.093 | 0.113 | −0.044 | 4, 4, 4 |
| Cu 61 | 10.152 | 9.991 | 3.904 | 0.185 | −0.010 | 4, 4, 4 |
| Cu 62 | 2.688 | 3.424 | 4.647 | 0.629 | −0.187 | 4, 3, 4 |
| Ag 63 | 5.565 | 0.023 | −3.937 | 0.222 | −0.116 | 6, 5, 5 |
| Ag 64 | 3.394 | 7.472 | 4.371 | 1.366 | −0.663 | 6, 4, 3 |

These are the cut slab's bonds that have an atom within 2 Å of the outermost ones, with the same pairs of atoms after relaxing.

| Bond | Count | Mean and range as cut (Å) | Relaxed (Å) |
| --- | --- | --- | --- |
| Ag–Cl | 9 | 2.780 (2.56 to 2.96) | 2.812 (2.42 to 4.15) |
| Li–Cl | 26 | 2.607 (2.43 to 2.99) | 2.649 (2.36 to 3.58) |
| Cu–Cl | 14 | 2.376 (2.24 to 2.62) | 2.331 (2.20 to 2.54) |
| K–Cl | 9 | 3.082 (2.90 to 3.58) | 3.180 (2.99 to 3.93) |
| Na–Cl | 15 | 2.747 (2.62 to 3.01) | 2.684 (2.59 to 2.77) |

The surface stress f is the face's pull on the crystal along it. VASP printed these stresses for the slab's lowest point and then for the crystal, where a negative one is tension. x and y are those of the coordinates above, in which the surface cell's edges are (9.771, 0.000) and (2.741, 10.004) Å.

```
  Direction    XX          YY          ZZ          XY          YZ          ZX
  in kB      -2.40457    -2.73296    -1.17848    -0.60463    -0.05875     0.11767

  Direction    XX          YY          ZZ          XY          YZ          ZX
  in kB      -0.94286    -0.97081    -1.01415     0.00247    -0.00471     0.03666
```

With the slab's cell of 2658.1 Å³, and the 1189.8 Å³ that its atoms fill in the crystal, f = −0.01 (σ_slab V_slab − σ_crystal V_crystal)/2A in N/m. So f_xx = −0.01 × (−2.405 × 2658.1 − (−0.943) × 1189.8)/(2 × 97.74) = 0.27 N/m, and likewise f_yy = 0.31 and f_xy = 0.08. Its principal values are 0.21 and 0.38 N/m. A positive value means that the face would shrink, and each is the mean of the slab's two sides.

At point 1, one step from the lowest, the slab's stress was:

```
  Direction    XX          YY          ZZ          XY          YZ          ZX
  in kB      -2.07263    -2.58453    -1.00320    -0.55742     0.02574     0.16584
```

That step changes a principal value by at most 0.03 N/m.

The error bar of this face's principal stresses, in N/m, is 0.035 for the last step and 0.001 for the mesh, as tested on (010), which combine as √(0.035² + 0.001²) = 0.035. It leaves out the thickness and the held atoms.

By Tersoff and Hamann's rule, an STM's current follows the density of the states between the Fermi level and the bias, at the tip. The tip is set to follow the density that those states have on average 2.5 Å above the outermost atom, or 8 times their largest near 5 Å if that is more. From VASP's partial densities the program returned:

| States | Window on the slab's zero (eV) | Levels in it | Density followed (e/Å³) | Lowest and highest tip (Å) | Corrugation (Å) |
| --- | --- | --- | --- | --- | --- |
| filled | −1.27 to −0.76 | 12 | 2.33e−05 | −0.60 and 3.14 | at least 3.74 |
| empty | 1.51 to 2.02 | 8 | 2.30e−04 | −1.10 and 3.27 | at least 4.37 |

The tip is kept between −2.0 and 5 Å. An image that rests on few levels depends on the k-mesh. A crystal with a gap would have to be doped, or be a thin film on a conductor, to be imaged.

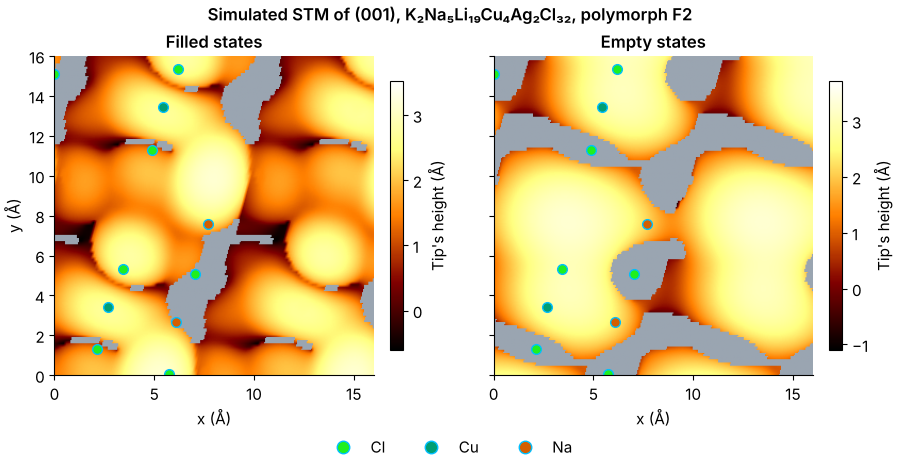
The (001) slab's upper side in a simulated constant-current STM, from its filled and empty states within 0.5 eV of the gap. Heights are from the outermost atom, and the atoms within 1.2 Å of that are marked in the left half. In the grey areas the tip came within 1.5 Å of an atom, or within 0.15 Å of its lowest allowed height, before it reached that current, and gaps of under about 1 Å between such areas are grey too.

#### The (010) face

The slab has 64 atoms in 1 repeat of the crystal, and as cut is 8.5 Å thick between its outermost atoms, with 15.6 Å of vacuum. Its surface cell is 9.771 by 13.228 Å at 101.7°, with an area of 126.58 Å², and its k-mesh is 2×2×1. The cut breaks 2 Cu–Cl bonds, 4 Na–Cl bonds, 1 Ag–Cl bond, 14 Li–Cl bonds and 3 K–Cl bonds in each surface cell. For speed the projectors are applied in real space, here and in the crystal's run. Its two sides differ, so a dipole correction is applied, and the energy is the mean of the two. The 24 atoms nearest the middle are held.

The crystal itself is calculated first, in a cell with the same surface vectors and a 2×2×2 mesh, so that errors of the mesh cancel. VASP printed:

```
  FREE ENERGIE OF THE ION-ELECTRON SYSTEM (eV)
  ---------------------------------------------------
  free  energy   TOTEN  =      -489.42632330 eV

  energy  without entropy=     -489.42632330  energy(sigma->0) =     -489.42632330

 POSITION                                       TOTAL-FORCE (eV/Angst)
 -----------------------------------------------------------------------------------
      1.47689      6.72090      5.45618        -0.010470     -0.008380      0.003371
      7.77465      6.92934      6.55218        -0.001302      0.006856     -0.010141
      4.29265      7.30835      7.64409        -0.010460      0.000211      0.005583
      6.24971      4.57233      8.92942         0.003607      0.014022      0.014706
      0.73499      7.62987      8.76453         0.001880     -0.007273      0.002892
      0.06904      8.39828      0.53979         0.015293      0.013149      0.004474
      6.32535      8.67285      1.75521        -0.006333     -0.009921     -0.011279
      2.88676      9.01130      2.95151         0.004118     -0.000035      0.017615
     -0.57576      9.38152      4.09752         0.033470      0.013092      0.007519
      5.61344      9.71692      5.27177        -0.015877      0.003626     -0.009397
      7.60629     -2.22799      8.61820        -0.006037      0.000703     -0.004256
      4.25097     11.42535      0.55807         0.002454     -0.002906      0.011134
      2.13336     10.14660      6.43098        -0.010463      0.016307      0.011002
      9.67420     -0.93620      2.85827         0.020718      0.004742     -0.014839
     11.07691     -2.60400      7.51528        -0.019823     -0.015747     -0.005183
      7.49689      1.77067      1.47059         0.008701     -0.002173      0.010172
      9.08016      0.04548      6.30964        -0.008438      0.006230     -0.014818
      6.22321     -0.56871      4.03288        -0.004575      0.003306      0.012371
      2.72594     -0.13790      5.21076         0.008434      0.005626     -0.017728
      2.20876      5.45705      1.85201        -0.006129      0.013966      0.002358
      4.18243      2.49274      2.85558         0.006614      0.006008     -0.018932
      3.27672      3.68779      6.48285        -0.001572     -0.006062      0.005883
      1.35246      1.66493      0.51978         0.014052     -0.004114      0.006166
      0.77726     11.72973      1.68374        -0.003891     -0.012237     -0.007545
      5.59619      0.37233      1.66437        -0.012093     -0.006683     -0.004864
      1.50233     10.89705      4.14072        -0.020956     -0.021195     -0.004082
      2.05171      0.64028      2.90644         0.005266      0.005344      0.004964
      2.22858      9.80192      0.62030         0.004281     -0.004225     -0.007408
      8.29158      0.88048      3.90317         0.001283      0.002297      0.004230
      6.95325     -1.35154      6.31822         0.006168      0.008965     -0.000885
      4.75205      1.41251      5.20277         0.010350      0.009130      0.000424
      4.92743     10.50522      2.90589         0.004655     -0.005195     -0.001592
      1.23510      1.81742      6.06488        -0.000788     -0.002402     -0.013746
      9.62711     -0.94001      8.51277        -0.002880     -0.002542      0.024587
      7.96532      2.31600      7.88517        -0.007137      0.001836      0.006188
     10.39563     -1.78837      5.14461        -0.002035     -0.001252      0.006610
      4.24670      3.00492      8.87138        -0.004110     -0.002961      0.001923
      0.20496      3.62377      2.22506        -0.005412      0.000735      0.001692
      7.76564      7.11922      0.46973        -0.015200     -0.009304     -0.002239
      3.32845     -1.03439      7.43964         0.015335      0.012501      0.003830
      4.33536      7.15463      1.65392        -0.009609      0.009346      0.012612
      3.37014      4.81896      4.12689         0.008121      0.012779      0.007291
      0.77214      7.51930      3.03431        -0.001320     -0.017859     -0.005071
      3.50022      3.32243      0.45431        -0.001123      0.001542     -0.002874
      6.88087      7.63258      4.14619        -0.019935     -0.021213      0.003904
      5.72045      5.43140      6.70067        -0.010638      0.002163     -0.017458
      3.51426      8.23544      5.28429         0.001836     -0.004458      0.000151
      6.52558      4.02705      2.22165         0.001976     -0.003836     -0.004360
      0.01443      8.53273      6.44649         0.003152      0.010189     -0.000120
      8.38303      6.21695      8.88394        -0.001131      0.004388     -0.007576
      6.30082      8.78722      7.56109         0.001998      0.000031      0.003367
      9.38402      5.12333      5.67672         0.004521     -0.004254      0.001340
      2.87362      9.26865      8.65196        -0.004512     -0.006997     -0.002134
     -1.40486     10.18578      1.79240         0.002383      0.003203      0.005137
      8.99479     -0.01172      0.52947         0.003943     -0.000779     -0.001278
      2.27754      5.95990      7.70508        -0.008868     -0.007566     -0.000523
      7.10664      3.31982      5.13352         0.000285      0.002230      0.000996
      1.81036      1.16478      8.94516        -0.000262     -0.000284     -0.000340
      4.94551      6.41558      4.55407         0.019216      0.010394     -0.006516
      9.36564      4.23993      7.83792         0.002350     -0.001669     -0.002110
      5.29042      5.20796      0.73609         0.007274     -0.016745     -0.012304
      0.58257      2.24679      3.95727         0.004319      0.004828      0.005325
      8.44863      5.80627      2.95439         0.000563      0.003750      0.003274
      5.53964      0.84274      7.56587         0.004766     -0.003226     -0.001495
 -----------------------------------------------------------------------------------
    total drift:                                0.027094      0.007288      0.000010
```

Its 64 atoms have −489.4263 eV, or −7.64729 eV each, and its largest force is 0.037 eV/Å. Those leftover forces are taken off the slab's, and the work that they do is added back to its energy, so that only the face moves the atoms.

The slab's point 1:

```
       N       E                     dE             d eps       ncg     rms          rms(c)
DAV:   1    -0.483963004178E+03   -0.48396E+03   -0.44994E-04  3384   0.915E-02    0.262E-02
DAV:   2    -0.483963047096E+03   -0.42918E-04   -0.15217E-04  2960   0.344E-02    0.373E-02
DAV:   3    -0.483963038616E+03    0.84807E-05   -0.51670E-06  1800   0.120E-02    0.395E-02
DAV:   4    -0.483963169843E+03   -0.13123E-03   -0.13908E-05  1640   0.353E-02    0.233E-02
DAV:   5    -0.483963347644E+03   -0.17780E-03   -0.14924E-04  2784   0.306E-02    0.136E-02
DAV:   6    -0.483963337084E+03    0.10560E-04   -0.13575E-05  1936   0.181E-02
   1 F= -.48396334E+03 E0= -.48396334E+03  d E =-.364016E-12

  FREE ENERGIE OF THE ION-ELECTRON SYSTEM (eV)
  ---------------------------------------------------
  free  energy   TOTEN  =      -483.96333708 eV

  energy  without entropy=     -483.96333708  energy(sigma->0) =     -483.96333708

 dipolmoment           0.000000      0.000000     -0.417516 electrons x Angstroem

 POSITION                                       TOTAL-FORCE (eV/Angst)
 -----------------------------------------------------------------------------------
      0.00778      8.49970      8.27973        -0.024223      0.010691     -0.057092
      3.97428     11.35868      8.24311         0.024896      0.034990     -0.054922
      7.53645      1.58660      9.04297         0.023123      0.013484     -0.048242
      6.64704      8.18725      9.06928        -0.015226     -0.041014     -0.034549
      6.95878     12.06981      9.95044         0.006794      0.010298     -0.024402
      2.88676      9.01130     10.27720         0.008368     -0.001523     -0.158331
      3.55015     12.38640     11.35857        -0.080698      0.066048     -0.101204
     -0.57576      9.38152     11.42321        -0.036480      0.050534      0.048453
      0.05288     12.81721     12.53644        -0.005272      0.018736      0.023231
      5.61344      9.71692     12.59746         0.098247     -0.088185     -0.141457
      1.47689      6.72090     12.78186         0.005852     -0.167959     -0.001181
      9.08016      0.04548     13.63533         0.101416     -0.018641      0.001376
      2.13336     10.14660     13.75666        -0.123705     -0.025492      0.173065
      7.87929      6.93455     14.17580        -0.010848      0.003810     -0.017060
     -1.50831     10.49356     14.70119        -0.001940     -0.021234     -0.010523
      4.19423      7.40226     14.83614         0.001569     -0.017414      0.009077
      4.98546     10.44692     15.66744         0.005477      0.020091      0.015357
      1.05444      7.52821     15.77249        -0.031900      0.006484      0.010251
      6.23233      3.83284     15.92767         0.008888     -0.017770      0.003925
      1.19323      2.02723      7.85665         0.017140     -0.016509     -0.045167
      0.70874     11.67364      9.00100         0.005522      0.006059     -0.047040
      2.13112      5.57193      9.10356         0.000331     -0.046508     -0.032961
      4.10811      2.46923     10.04797        -0.010205     -0.010332     -0.038061
      3.39292      3.59424     13.84429         0.016920     -0.001403     -0.006441
      3.38942      3.68305      7.72198        -0.003099     -0.017838      0.075519
      8.16681      6.88653      7.81264         0.006502      0.006477      0.074674
      8.93319      0.18013      7.80680        -0.024683     -0.044119      0.061220
      2.12762      9.78270      7.91555         0.022705     -0.029753      0.030111
      4.38832      7.24134      8.76418        -0.026963      0.087013     -0.009117
      5.53755      0.31501      9.01265        -0.016327     -0.008749      0.021274
     -1.47870     10.11722      9.18149        -0.000490     -0.020258      0.016343
      6.54901      3.75461      9.52840         0.063778     -0.052591      0.029703
      0.20099      3.71028      9.65816        -0.027577      0.041488      0.050842
      4.89861     10.52098     10.24182         0.017995     -0.023286      0.005690
      2.00160      0.64997     10.09980         0.009500     -0.009399      0.025843
      0.77214      7.51930     10.36000         0.338708      0.191864      0.249554
      8.29158      0.88048     11.22885         0.003993     -0.126254      0.209136
      3.37014      4.81896     11.45257         0.178731      0.186258      0.072262
      1.50233     10.89705     11.46641        -0.078605     -0.011312      0.105556
      6.88087      7.63258     11.47188        -0.216907     -0.234965      0.112566
     -2.04842     11.16674     12.47030        -0.082395      0.123493     -0.049520
      4.75205      1.41251     12.52845        -0.017380      0.015761     -0.199455
      3.51426      8.23544     12.60998         0.008682      0.009818     -0.093697
     -0.38697      5.12333     13.00240        -0.068588      0.190075     -0.187088
      1.23510      1.81742     13.39056         0.001125     -0.114291     -0.012561
      4.28019     11.60357     13.64391        -0.205263      0.204847      0.125018
      0.01443      8.53273     13.77217         0.084310      0.056590      0.046945
      5.77786      5.38671     14.22154         0.009736      0.026042      0.025738
      0.53951     11.88357     14.84605         0.016882     -0.010346     -0.005641
      6.33360      8.75831     14.77699        -0.001638      0.008361      0.025446
      2.39794      5.83189     14.97329        -0.039107      0.001274      0.021576
      8.07835      2.48618     15.41297        -0.009797     -0.048256     -0.014448
      6.79708     12.00317     15.91033        -0.037739      0.004146      0.011225
      2.94063      9.19991     15.98593        -0.005214     -0.002205     -0.020231
      4.40589      2.47633     16.23172         0.003702     -0.037994     -0.022183
     -0.96559      6.31844     16.43207         0.023565      0.062368      0.008684
      7.10664      3.31982     12.45921         0.014554      0.007901      0.024042
      1.53083      1.33827     16.37256         0.006695     -0.019963      0.013610
      5.11127      5.20674      8.80624        -0.011726     -0.011058      0.017421
      0.58257      2.24679     11.28296         0.062673      0.051790      0.056006
      4.94551      6.41558     11.87976         0.072499     -0.092685     -0.196785
     -0.86829      4.52143     15.16405         0.057263     -0.001526     -0.011778
      8.44863      5.80627     10.28007        -0.168744     -0.156841     -0.158452
      5.35275      0.45996     14.92195         0.054599      0.030883     -0.001152
 -----------------------------------------------------------------------------------
    total drift:                                0.017537     -0.054375     -0.094093
```

The slab's point 2, which is its lowest:

```
       N       E                     dE             d eps       ncg     rms          rms(c)
DAV:   1    -0.468417109600E+03   -0.46842E+03   -0.39939E+03  2784   0.126E+02    0.374E+01
DAV:   2    -0.483067248373E+03   -0.14650E+02   -0.14834E+02  3032   0.289E+01    0.710E+00
DAV:   3    -0.484001998989E+03   -0.93475E+00   -0.10408E+01  3976   0.861E+00    0.629E+00
DAV:   4    -0.484034576167E+03   -0.32577E-01   -0.55878E-01  3680   0.194E+00    0.569E+00
DAV:   5    -0.484020395173E+03    0.14181E-01   -0.39914E-02  3792   0.596E-01    0.480E+00
DAV:   6    -0.484001491191E+03    0.18904E-01   -0.87555E-02  3120   0.933E-01    0.199E+00
DAV:   7    -0.484006226197E+03   -0.47350E-02   -0.38845E-02  3600   0.423E-01    0.102E+00
DAV:   8    -0.484006812848E+03   -0.58665E-03   -0.27557E-03  3624   0.164E-01    0.625E-01
DAV:   9    -0.484006586415E+03    0.22643E-03   -0.15767E-03  3096   0.166E-01    0.237E-01
DAV:  10    -0.484006565478E+03    0.20937E-04   -0.19689E-03  3504   0.116E-01    0.150E-01
DAV:  11    -0.484006710374E+03   -0.14490E-03   -0.32416E-04  3056   0.620E-02    0.101E-01
DAV:  12    -0.484006931923E+03   -0.22155E-03   -0.13373E-04  2400   0.347E-02    0.632E-02
DAV:  13    -0.484007296089E+03   -0.36417E-03   -0.13016E-04  2168   0.330E-02    0.232E-02
DAV:  14    -0.484007530807E+03   -0.23472E-03   -0.89358E-05  2336   0.238E-02    0.168E-02
DAV:  15    -0.484007741355E+03   -0.21055E-03   -0.40792E-05  1888   0.217E-02    0.166E-02
DAV:  16    -0.484007916406E+03   -0.17505E-03   -0.47790E-05  2128   0.182E-02    0.153E-02
DAV:  17    -0.484007996891E+03   -0.80485E-04   -0.16436E-05  1928   0.180E-02    0.108E-02
DAV:  18    -0.484008043877E+03   -0.46986E-04   -0.10502E-05  1816   0.133E-02    0.843E-03
DAV:  19    -0.484008082032E+03   -0.38155E-04   -0.95277E-06  1896   0.115E-02    0.653E-03
DAV:  20    -0.484008190876E+03   -0.10884E-03   -0.25758E-05  1920   0.133E-02    0.445E-03
DAV:  21    -0.484008199921E+03   -0.90441E-05   -0.57094E-06  1976   0.103E-02
   1 F= -.48400820E+03 E0= -.48400820E+03  d E =-.130385E-78

  FREE ENERGIE OF THE ION-ELECTRON SYSTEM (eV)
  ---------------------------------------------------
  free  energy   TOTEN  =      -484.00819992 eV

  energy  without entropy=     -484.00819992  energy(sigma->0) =     -484.00819992

 dipolmoment           0.000000      0.000000     -0.417527 electrons x Angstroem

 POSITION                                       TOTAL-FORCE (eV/Angst)
 -----------------------------------------------------------------------------------
      0.00678      8.49570      8.25970         0.016721      0.015894      0.028746
      4.06705     11.42354      8.21776         0.012963      0.008858      0.014940
      7.53184      1.55781      9.03170        -0.011828      0.007788     -0.012584
      6.63556      8.23086      9.07502        -0.010541      0.010340     -0.011976
      6.95634     12.03388      9.99753         0.011270      0.006218     -0.029416
      2.88676      9.01130     10.27720        -0.018332      0.025516     -0.165050
      3.55015     12.38640     11.35857        -0.092727      0.057487     -0.099700
     -0.57576      9.38152     11.42321        -0.004577      0.044239      0.041210
      0.05288     12.81721     12.53644         0.009834      0.017287      0.019545
      5.61344      9.71692     12.59746         0.101525     -0.094036     -0.124629
      1.47689      6.72090     12.78186        -0.001104     -0.168168     -0.010050
      9.08016      0.04548     13.63533         0.109133     -0.002082      0.002950
      2.13336     10.14660     13.75666        -0.127922     -0.022838      0.161194
      7.87577      6.93034     14.18425         0.010217      0.010792     -0.016512
     -1.49199     10.49091     14.69743        -0.028882     -0.024301     -0.015105
      4.19866      7.39087     14.84692        -0.002349      0.012770     -0.002715
      4.98824     10.45149     15.67948        -0.016073      0.003962     -0.014582
      1.04646      7.54177     15.77742        -0.001351     -0.028044      0.003460
      6.27078      3.81508     15.93317        -0.001271     -0.004893     -0.008452
      1.13385      1.95492      7.84279        -0.003528      0.018737      0.009808
      0.72087     11.67539      8.97789        -0.014074      0.002381      0.015032
      2.15439      5.50155      9.05934        -0.007673      0.023921      0.012149
      4.06434      2.44920     10.01654         0.006027      0.021619     -0.018769
      3.41120      3.59512     13.84581        -0.011786     -0.010945      0.002451
      3.27479      3.53844      7.71126        -0.007351     -0.014507      0.015711
      8.12821      6.89077      7.84241         0.008239     -0.010561     -0.000831
      8.86876      0.07031      7.82897        -0.002771     -0.011453      0.004915
      2.15365      9.77795      7.93330         0.013747     -0.009382     -0.001229
      4.37443      7.27454      8.72123        -0.040411      0.013544     -0.011287
      5.53616      0.30561      9.04232        -0.012548     -0.000997      0.001050
     -1.47043     10.10785      9.18154         0.004429      0.005968      0.009679
      6.52511      3.71657      9.53831        -0.023733     -0.035129     -0.017762
      0.16544      3.70230      9.66644        -0.015899     -0.006044      0.006505
      4.91076     10.50272     10.25125         0.011316     -0.011323      0.005607
      1.97144      0.61426     10.10970         0.003314     -0.005473      0.009399
      0.77214      7.51930     10.36000         0.383126      0.106950      0.186325
      8.29158      0.88048     11.22885        -0.023579     -0.144909      0.209630
      3.37014      4.81896     11.45257         0.191664      0.200118      0.066122
      1.50233     10.89705     11.46641        -0.077386     -0.017167      0.102190
      6.88087      7.63258     11.47188        -0.234404     -0.220466      0.149515
     -2.04842     11.16674     12.47030        -0.089364      0.106157     -0.040964
      4.75205      1.41251     12.52845        -0.035562      0.031880     -0.230894
      3.51426      8.23544     12.60998         0.031402     -0.026791     -0.080247
     -0.38697      5.12333     13.00240        -0.062712      0.202560     -0.195847
      1.23510      1.81742     13.39056         0.030197     -0.113283     -0.013279
      4.28019     11.60357     13.64391        -0.183792      0.189402      0.113911
      0.01443      8.53273     13.77217         0.076172      0.056454      0.043639
      5.78896      5.39342     14.25057        -0.009712      0.002008     -0.017741
      0.55630     11.88057     14.83967         0.016064      0.007942      0.002013
      6.33509      8.76316     14.78688         0.002101     -0.002992      0.003739
      2.38781      5.82951     14.98452        -0.008206     -0.009005     -0.002599
      8.11556      2.48377     15.40068        -0.000593      0.002452     -0.002387
      6.78820     12.00710     15.90389        -0.001672     -0.003423      0.019585
      2.94165      9.20190     15.97910        -0.003886     -0.008186     -0.005311
      4.44751      2.44375     16.21796         0.000321     -0.009482     -0.007051
     -0.94840      6.33085     16.43887         0.004807      0.008705     -0.002410
      7.10664      3.31982     12.45921         0.019736      0.012570      0.062231
      1.58511      1.28284     16.36861         0.007744     -0.005855      0.001233
      5.31127      5.38787      9.00624         0.077160      0.011378      0.120184
      0.58257      2.24679     11.28296         0.077412      0.042561      0.073047
      4.94551      6.41558     11.87976         0.084209     -0.111513     -0.242040
     -0.81408      4.52613     15.17434         0.007084     -0.007103     -0.000763
      8.44863      5.80627     10.28007        -0.152148     -0.142440     -0.126123
      5.42019      0.46079     14.90523         0.011810     -0.005665      0.010584
 -----------------------------------------------------------------------------------
    total drift:                               -0.077900      0.037735     -0.068699
```

The whole job in r²SCAN+rVV10, with the crystal's run, took 44 minutes on a machine with 16 CPU cores. For each point the relaxation's driver returned the following. Its force is the largest on a free atom, after the crystal's are taken off.

| Point | Energy (eV) | Work added back (eV) | Largest force (eV/Å) | Surface energy (J/m²) | Expected further fall (J/m²) | Electronic cycles |
| --- | --- | --- | --- | --- | --- | --- |
| 1 | −483.9633 | −0.0024 | 0.087 | 0.3456 | 0.0019 | 6 |
| 2 | −484.0082 | −0.0045 | 0.137 | 0.3426 | 0.0029 | 21 |

At the lowest point, γ = (E_slab + W − N e_crystal)/2A = (−484.0082 + (−0.0045) − 64 × (−7.64729))/(2 × 126.58) = 0.02138 eV/Å², or 0.343 J/m². PET-MAD gave 0.354. The largest force on a held atom is 0.44 eV/Å. The relaxation ends here, since a further step is expected to gain under 0.004 J/m².

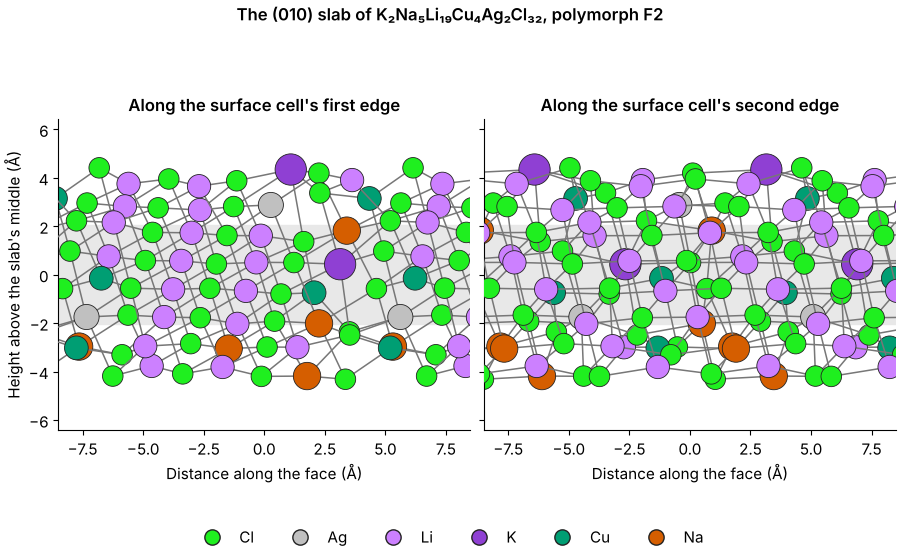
The (010) slab at its lowest point in DFT, seen edge on from two directions, with vacuum above and below. The grey band spans the atoms that were held where the crystal has them.

To test the thickness, the same cut is relaxed in PET-MAD with more repeats and a deeper skin of free atoms, in the cut's own symmetry. It returned:

| Atoms | Thickness (Å) | Energy (eV) | Crystal's energy per atom (eV) | γ (J/m²) |
| --- | --- | --- | --- | --- |
| 64 | 8.49 | −246.8992 | −3.945165 | 0.3538 |
| 128 | 17.89 | −499.7003 | −3.945165 | 0.3342 |
| 192 | 27.29 | −752.2327 | −3.945165 | 0.3315 |

To test the mesh, the first point is run again on 3×3×1, with the crystal on 3×3×3. The crystal's energy and then the slab's:

```
  FREE ENERGIE OF THE ION-ELECTRON SYSTEM (eV)
  ---------------------------------------------------
  free  energy   TOTEN  =      -489.42714897 eV

  energy  without entropy=     -489.42714897  energy(sigma->0) =     -489.42714897

  FREE ENERGIE OF THE ION-ELECTRON SYSTEM (eV)
  ---------------------------------------------------
  free  energy   TOTEN  =      -483.96423268 eV

  energy  without entropy=     -483.96423268  energy(sigma->0) =     -483.96423268
```

With −0.0025 eV of work added back, they give 0.3456 J/m² against 0.3456, a change of 0.0000.

Once relaxed it has Cl, K and Li outermost on top and Cl, Na and Li below. The atom that moved most is Cu 59, by 0.96 Å. The atoms are numbered in the order of VASP's output. In the table x and y lie in the face and z is the height above the slab's middle, all in Å. The move is from the atom's place in the crystal, and a positive outward move is away from the middle. Neighbours are counted out to the bonds' cutoffs.

| Atom | x | y | z | Move | Outward | Neighbours in the crystal, as cut and relaxed |
| --- | --- | --- | --- | --- | --- | --- |
| Li 1 | 0.007 | 8.496 | −3.766 | 0.411 | −0.394 | 6, 4, 4 |
| Li 2 | 4.067 | 11.424 | −3.808 | 0.381 | −0.334 | 6, 4, 4 |
| Li 3 | 7.532 | 1.558 | −2.994 | 0.319 | −0.235 | 5, 4, 4 |
| Li 4 | 6.636 | 8.231 | −2.950 | 0.540 | +0.006 | 6, 5, 5 |
| Li 5 | 6.956 | 12.034 | −2.028 | 0.192 | +0.186 | 6, 6, 6 |
| Li 6 | 2.887 | 9.011 | −1.748 | held |  | 6, 6, 6 |
| Li 7 | 3.550 | 12.386 | −0.667 | held |  | 6, 6, 6 |
| Li 8 | −0.576 | 9.382 | −0.602 | held |  | 6, 6, 6 |
| Li 9 | 0.053 | 12.817 | 0.511 | held |  | 6, 6, 6 |
| Li 10 | 5.613 | 9.717 | 0.572 | held |  | 6, 6, 6 |
| Li 11 | 1.477 | 6.721 | 0.756 | held |  | 6, 6, 6 |
| Li 12 | 9.080 | 0.045 | 1.610 | held |  | 6, 6, 5 |
| Li 13 | 2.133 | 10.147 | 1.731 | held |  | 6, 6, 6 |
| Li 14 | 7.876 | 6.930 | 2.159 | 0.323 | +0.306 | 6, 6, 6 |
| Li 15 | −1.492 | 10.491 | 2.672 | 0.236 | −0.144 | 6, 5, 5 |
| Li 16 | 4.199 | 7.391 | 2.821 | 0.175 | −0.123 | 6, 5, 5 |
| Li 17 | 4.988 | 10.451 | 3.654 | 0.386 | −0.264 | 6, 4, 4 |
| Li 18 | 1.046 | 7.542 | 3.752 | 0.450 | −0.313 | 6, 4, 4 |
| Li 19 | 6.271 | 3.815 | 3.908 | 0.823 | −0.322 | 6, 4, 3 |
| Na 20 | 1.134 | 1.955 | −4.183 | 0.363 | +0.003 | 6, 4, 4 |
| Na 21 | 0.721 | 11.675 | −3.048 | 0.084 | +0.032 | 6, 5, 5 |
| Na 22 | 2.154 | 5.502 | −2.966 | 0.138 | +0.118 | 6, 5, 5 |
| Na 23 | 4.064 | 2.449 | −2.009 | 0.207 | +0.165 | 6, 6, 6 |
| Na 24 | 3.411 | 3.595 | 1.820 | 0.168 | +0.037 | 6, 6, 6 |
| Cl 25 | 3.275 | 3.538 | −4.314 | 0.320 | +0.069 | 6, 4, 3 |
| Cl 26 | 8.128 | 6.891 | −4.183 | 0.431 | −0.047 | 5, 3, 3 |
| Cl 27 | 6.196 | 13.025 | −4.196 | 0.153 | +0.026 | 6, 4, 4 |
| Cl 28 | 2.154 | 9.778 | −4.092 | 0.080 | +0.013 | 6, 4, 4 |
| Cl 29 | 4.374 | 7.275 | −3.304 | 0.288 | +0.258 | 5, 4, 4 |
| Cl 30 | 5.536 | 0.306 | −2.983 | 0.104 | −0.052 | 6, 5, 5 |
| Cl 31 | −1.470 | 10.108 | −2.844 | 0.120 | −0.063 | 6, 5, 5 |
| Cl 32 | 6.525 | 3.717 | −2.487 | 0.311 | +0.009 | 6, 5, 5 |
| Cl 33 | 0.165 | 3.702 | −2.359 | 0.145 | −0.116 | 5, 4, 4 |
| Cl 34 | 4.911 | 10.503 | −1.774 | 0.026 | −0.020 | 6, 6, 6 |
| Cl 35 | 1.971 | 0.614 | −1.916 | 0.149 | +0.122 | 6, 6, 6 |
| Cl 36 | 0.772 | 7.519 | −1.665 | held |  | 6, 6, 6 |
| Cl 37 | 8.292 | 0.880 | −0.797 | held |  | 6, 6, 6 |
| Cl 38 | 3.370 | 4.819 | −0.573 | held |  | 5, 5, 5 |
| Cl 39 | 1.502 | 10.897 | −0.559 | held |  | 6, 6, 6 |
| Cl 40 | 6.881 | 7.633 | −0.554 | held |  | 6, 6, 6 |
| Cl 41 | −2.048 | 11.167 | 0.445 | held |  | 6, 6, 6 |
| Cl 42 | 4.752 | 1.413 | 0.503 | held |  | 6, 6, 6 |
| Cl 43 | 3.514 | 8.235 | 0.585 | held |  | 6, 6, 6 |
| Cl 44 | −0.387 | 5.123 | 0.977 | held |  | 5, 5, 5 |
| Cl 45 | 1.235 | 1.817 | 1.365 | held |  | 5, 5, 5 |
| Cl 46 | 4.280 | 11.604 | 1.618 | held |  | 6, 6, 6 |
| Cl 47 | 0.014 | 8.533 | 1.747 | held |  | 6, 6, 6 |
| Cl 48 | 5.789 | 5.393 | 2.225 | 0.238 | +0.224 | 6, 6, 6 |
| Cl 49 | 0.556 | 11.881 | 2.814 | 0.130 | +0.074 | 6, 5, 5 |
| Cl 50 | 6.335 | 8.763 | 2.761 | 0.108 | −0.100 | 6, 5, 5 |
| Cl 51 | 2.388 | 5.830 | 2.959 | 0.177 | −0.046 | 5, 4, 4 |
| Cl 52 | 8.116 | 2.484 | 3.375 | 0.295 | +0.190 | 6, 5, 4 |
| Cl 53 | 6.788 | 12.007 | 3.878 | 0.178 | +0.065 | 5, 4, 4 |
| Cl 54 | 2.942 | 9.202 | 3.954 | 0.095 | +0.001 | 6, 4, 4 |
| Cl 55 | 4.448 | 2.444 | 4.193 | 0.596 | +0.021 | 6, 4, 4 |
| Cl 56 | 8.823 | 6.331 | 4.413 | 0.509 | +0.229 | 6, 4, 3 |
| K 57 | 7.107 | 3.320 | 0.434 | held |  | 6, 6, 6 |
| K 58 | 1.585 | 1.283 | 4.343 | 0.272 | +0.098 | 7, 4, 5 |
| Cu 59 | 5.311 | 5.388 | −3.019 | 0.962 | −0.944 | 4, 3, 2 |
| Cu 60 | 0.583 | 2.247 | −0.742 | held |  | 4, 4, 4 |
| Cu 61 | 4.946 | 6.416 | −0.146 | held |  | 4, 4, 4 |
| Cu 62 | −0.814 | 4.526 | 3.149 | 0.499 | +0.011 | 4, 3, 3 |
| Ag 63 | 8.449 | 5.806 | −1.745 | held |  | 6, 6, 6 |
| Ag 64 | 5.420 | 0.461 | 2.880 | 0.400 | +0.014 | 6, 5, 4 |

These are the cut slab's bonds that have an atom within 2 Å of the outermost ones, with the same pairs of atoms after relaxing.

| Bond | Count | Mean and range as cut (Å) | Relaxed (Å) |
| --- | --- | --- | --- |
| Ag–Cl | 8 | 2.802 (2.56 to 2.90) | 2.782 (2.57 to 3.41) |
| Li–Cl | 54 | 2.572 (2.37 to 3.02) | 2.516 (2.30 to 3.62) |
| Cu–Cl | 7 | 2.377 (2.24 to 2.62) | 2.319 (2.13 to 3.04) |
| K–Cl | 6 | 3.023 (2.90 to 3.07) | 3.097 (2.96 to 3.26) |
| Na–Cl | 19 | 2.724 (2.63 to 2.87) | 2.726 (2.60 to 2.86) |

The surface stress f is the face's pull on the crystal along it. VASP printed these stresses for the slab's lowest point and then for the crystal, where a negative one is tension. x and y are those of the coordinates above, in which the surface cell's edges are (9.771, 0.000) and (−2.673, 12.955) Å.

```
  Direction    XX          YY          ZZ          XY          YZ          ZX
  in kB      -3.45466    -2.40292    -0.79046    -2.09185     0.04367    -0.28349

  Direction    XX          YY          ZZ          XY          YZ          ZX
  in kB      -0.91168    -0.96347    -1.01672    -0.01775    -0.01704    -0.02956
```

With the slab's cell of 3044.5 Å³, and the 1189.8 Å³ that its atoms fill in the crystal, f = −0.01 (σ_slab V_slab − σ_crystal V_crystal)/2A in N/m. So f_xx = −0.01 × (−3.455 × 3044.5 − (−0.912) × 1189.8)/(2 × 126.58) = 0.37 N/m, and likewise f_yy = 0.24 and f_xy = 0.25. Its principal values are 0.05 and 0.57 N/m. A positive value means that the face would shrink, and each is the mean of the slab's two sides.

At point 1, one step from the lowest, the slab's stress was:

```
  Direction    XX          YY          ZZ          XY          YZ          ZX
  in kB      -3.44942    -2.52008    -0.79061    -2.23056     0.17462    -0.18531
```

That step changes a principal value by at most 0.02 N/m.

At the starting geometry the slab's stress and the crystal's on the finer mesh were:

```
  Direction    XX          YY          ZZ          XY          YZ          ZX
  in kB      -3.44356    -2.51386    -0.73444    -2.22894     0.17686    -0.18649

  Direction    XX          YY          ZZ          XY          YZ          ZX
  in kB      -0.92448    -0.97356    -1.03507    -0.01507    -0.01688    -0.02984
```

There f_xx, f_yy and f_xy are 0.37, 0.26 and 0.27 N/m on the usual mesh, and 0.37, 0.26 and 0.27 on the finer. The largest change of a principal value is 0.00 N/m.

The error bar of this face's principal stresses, in N/m, is 0.021 for the last step and 0.001 for the mesh, which combine as √(0.021² + 0.001²) = 0.021. It leaves out the thickness and the held atoms.

By Tersoff and Hamann's rule, an STM's current follows the density of the states between the Fermi level and the bias, at the tip. The tip is set to follow the density that those states have on average 2.5 Å above the outermost atom, or 8 times their largest near 5 Å if that is more. From VASP's partial densities the program returned:

| States | Window on the slab's zero (eV) | Levels in it | Density followed (e/Å³) | Lowest and highest tip (Å) | Corrugation (Å) |
| --- | --- | --- | --- | --- | --- |
| filled | −2.27 to −1.76 | 24 | 2.60e−05 | −1.75 and 3.18 | at least 4.93 |
| empty | 0.80 to 1.31 | 4 | 1.65e−04 | −0.37 and 3.34 | at least 3.71 |

The tip is kept between −2.0 and 5 Å. An image that rests on few levels depends on the k-mesh. A crystal with a gap would have to be doped, or be a thin film on a conductor, to be imaged.

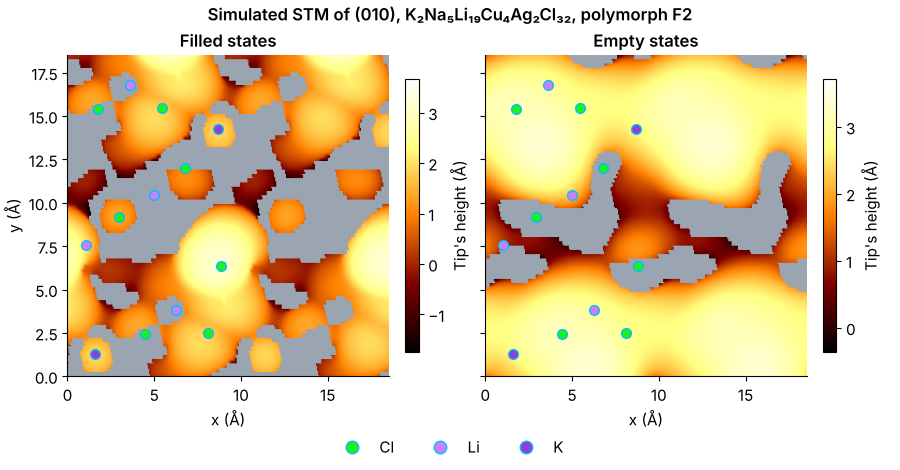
The (010) slab's upper side in a simulated constant-current STM, from its filled and empty states within 0.5 eV of the gap. Heights are from the outermost atom, and the atoms within 1.2 Å of that are marked in the left half. In the grey areas the tip came within 1.5 Å of an atom, or within 0.15 Å of its lowest allowed height, before it reached that current, and gaps of under about 1 Å between such areas are grey too.

### What the slabs give

| Face | DFT (J/m²) | PET-MAD (J/m²) | Ratio | 2γ in DFT (meV/Å²) |
| --- | --- | --- | --- | --- |
| (102) | 0.264 | 0.281 | 0.94 | 32.9 |
| (001) | 0.312 | 0.315 | 0.99 | 38.9 |
| (010) | 0.343 | 0.354 | 0.97 | 42.8 |

The errors of (102) in J/m² are 0.001 for further relaxation, 0.002 for the thickness and 0.000 for the mesh, which combine as √(0.001² + 0.002² + 0.000²) = 0.002 (rounded up to 0.01). The errors of (001) in J/m² are 0.000 for further relaxation, 0.009 for the thickness and 0.000 for the mesh, which combine as √(0.000² + 0.009² + 0.000²) = 0.009. The errors of (010) in J/m² are 0.003 for further relaxation, 0.022 for the thickness and 0.000 for the mesh, which combine as √(0.003² + 0.022² + 0.000²) = 0.022. The mesh's was found on (010), and is taken for every face. The error bars cover further relaxation, the thickness and the mesh. They don't cover the functional's own error.

The least work that parts the crystal along (102) is that of making two faces, 2γ = 0.528 J/m². A real crack takes more.

### Other orderings of this polymorph

Each of these is ranked in the same way, and the faces below are calculated in DFT. Its indices refer to its own conventional cell, so they needn't name the same plane.

#### F2-1

It stands for 25% of the weight, and its P1 cell has a = 9.729, b = 10.345 and c = 13.326 Å, α = 68.0°, β = 78.9° and γ = 74.9°. In PET-MAD its faces have (102) 0.281, (1 0 −1) 0.302, (001) 0.317, (101) 0.341, (100) 0.358, (010) 0.368, (110) 0.398, (011) 0.424, (111) 0.430, (0 1 −1) 0.449, (012) 0.573 and (1 −1 0) 0.583 J/m².

##### The (102) face of F2-1

The slab has 128 atoms in 2 repeats of the crystal, and as cut is 9.0 Å thick between its outermost atoms, with 15.6 Å of vacuum. Its surface cell is 10.345 by 21.352 Å at 90.2°, with an area of 220.88 Å², and its k-mesh is 2×1×1. The cut breaks 2 Cu–Cl bonds, 2 Ag–Cl bonds, 2 K–Cl bonds, 5 Na–Cl bonds and 19 Li–Cl bonds in each surface cell. For speed the projectors are applied in real space, here and in the crystal's run. Its two sides differ, so a dipole correction is applied, and the energy is the mean of the two. The 64 atoms nearest the middle are held.

The crystal itself is calculated first, in a cell with the same surface vectors and a 2×1×4 mesh, so that errors of the mesh cancel. VASP printed:

```
  FREE ENERGIE OF THE ION-ELECTRON SYSTEM (eV)
  ---------------------------------------------------
  free  energy   TOTEN  =      -489.63342955 eV

  energy  without entropy=     -489.63342955  energy(sigma->0) =     -489.63342955

 POSITION                                       TOTAL-FORCE (eV/Angst)
 -----------------------------------------------------------------------------------
      9.61102      0.81955      1.34613         0.008338     -0.001739     -0.007548
      1.85992     -1.64116      1.29362        -0.001968     -0.014735      0.008420
      4.34287     14.60275      4.15894         0.012834      0.003579     -0.010225
      4.35528     17.16213      1.40024         0.007735      0.015400     -0.014665
      6.99163     -4.18324      4.03605         0.009099      0.000615      0.001276
      6.93708     11.93260      4.23862         0.004092      0.001969     -0.005358
      7.01693     -1.62488      1.37624         0.002102     -0.006276     -0.009750
      6.84431     14.71543      1.60236        -0.003341     -0.000767      0.014196
      9.49769     14.62136      4.18757         0.000700     -0.001012      0.009878
      9.53272     17.19470      1.44897         0.005314     -0.013722      0.001113
     12.08164     11.93368      4.24306         0.006150      0.020299      0.010177
      9.61360     -1.58327      3.93025        -0.002305     -0.000356      0.005465
     12.19513     -4.15349      4.03605        -0.006467      0.006356     -0.015446
      4.45932     -1.62890      3.96167         0.006927      0.008286     -0.004522
      6.94297      3.55413      1.21615         0.007751     -0.000507     -0.003987
      1.87020      0.95743      3.76428         0.001783     -0.012392      0.020655
      6.99567      0.96082      3.82829        -0.004874      0.015817     -0.006727
      1.98861      3.53172      1.21709         0.006058      0.013441     -0.009922
      4.46801      0.91205      1.26997        -0.004859      0.000409      0.005684
      1.77055     14.52633      1.54586         0.007010      0.004398     -0.001291
      4.35844      9.24969      4.07356        -0.001017     -0.011659      0.004125
      7.08545      8.86735      1.39102         0.007988      0.009070     -0.024253
      9.50586      9.21795      4.10607        -0.016268     -0.009955      0.005851
      9.60414      3.72833      4.01374        -0.002530     -0.001158      0.006103
      9.73433      8.25054      1.43747         0.000878      0.006269      0.001329
      1.34601     11.78267      1.55824        -0.010530     -0.007089     -0.002864
      1.90015      3.41834      3.81083        -0.010346     -0.001620     -0.003130
      9.51350     12.03807      4.29275         0.005084     -0.001376      0.010454
      2.21271      6.04940      1.09279        -0.019617      0.014469     -0.005513
      4.34588      8.89125      1.26614        -0.002304     -0.002594      0.007986
      4.43114      0.85001      3.82009        -0.004833      0.003491      0.015146
     12.10330      9.44024      4.28428        -0.000573     -0.004351     -0.007088
      4.46808      3.34038      1.08635         0.000524     -0.001290      0.006541
      6.67975      6.13095      1.30663         0.005852     -0.004090      0.000245
      7.06547     -1.56901      3.87064        -0.000045      0.004396     -0.005621
      4.81732      6.47855      4.28969        -0.005860     -0.001995      0.006286
      7.09282      0.94933      1.30504        -0.003963      0.001413     -0.002425
      9.63378      3.86473      1.25533        -0.003503     -0.012269      0.008667
      9.61778     -4.13170      4.08534        -0.001889      0.001025     -0.001828
      6.95976      3.43349      3.70479        -0.006896      0.000416      0.010252
      9.62765     -1.64252      1.38994        -0.002849      0.003384     -0.001015
      1.80869      0.94580      1.28289         0.002279      0.001499     -0.003539
     12.06057     14.61228      4.24817        -0.001614     -0.002732     -0.003293
      9.61413      0.95323      3.95517        -0.000123     -0.001085      0.002816
      1.75504     17.21421      1.48961         0.000012      0.000625     -0.002355
      4.43982     -1.64787      1.36039        -0.001866      0.005097      0.003711
      4.30991     12.03729      4.18699        -0.007167     -0.000688     -0.002329
      1.82446     -1.55361      3.91834         0.001631      0.001897      0.003056
      4.42194     14.77734      1.76127        -0.000570     -0.002464     -0.004098
      6.96925     17.16921      1.50840        -0.003950     -0.000742     -0.000700
      6.93232      9.46514      4.19028        -0.001185      0.001019     -0.001506
      4.39885     -4.11929      4.09155        -0.002631      0.000399      0.001698
      7.38858     11.59034      1.39457        -0.004284     -0.004172     -0.009521
      9.39333     14.61043      1.59813        -0.000589      0.020249     -0.002890
      9.04080      6.43308      4.48608         0.007063      0.000137      0.003422
      6.95258     14.48802      4.10432         0.000566     -0.004859     -0.000841
      4.37307     11.93378      1.13998        -0.000107     -0.003049     -0.001104
     12.07301      6.43855      3.98628         0.002611     -0.008746     -0.000528
      6.99537      6.37241      3.62437        -0.003695     -0.006474      0.000240
      9.49191     12.19131      1.86087         0.006883     -0.012526     -0.003307
      9.84215      6.07205      0.96335         0.002851      0.004129     -0.002418
      4.44984      6.42672      0.91856        -0.004583      0.001119      0.008204
      1.76265      9.22951      1.00431        -0.001235     -0.002734     -0.004914
      4.40104      3.85161      3.80740         0.020319     -0.009448      0.003528
 -----------------------------------------------------------------------------------
    total drift:                                0.037844      0.048499      0.003889
```

Its 64 atoms have −489.6334 eV, or −7.65052 eV each, and its largest force is 0.027 eV/Å. Those leftover forces are taken off the slab's, and the work that they do is added back to its energy, so that only the face moves the atoms.

The slab's point 1:

```
       N       E                     dE             d eps       ncg     rms          rms(c)
DAV:   1    -0.971932122033E+03   -0.97193E+03   -0.23389E+01  2385   0.105E+01    0.970E+00
DAV:   2    -0.971749853037E+03    0.18227E+00   -0.17376E+00  3195   0.541E+00    0.706E+00
DAV:   3    -0.971795619884E+03   -0.45767E-01   -0.67269E-01  3930   0.171E+00    0.515E+00
DAV:   4    -0.971819769595E+03   -0.24150E-01   -0.27736E-01  3615   0.207E+00    0.133E+00
DAV:   5    -0.971817140706E+03    0.26289E-02   -0.64554E-02  3840   0.840E-01    0.754E-01
DAV:   6    -0.971815560278E+03    0.15804E-02   -0.66374E-03  3840   0.258E-01    0.678E-01
DAV:   7    -0.971812328202E+03    0.32321E-02   -0.94579E-03  3615   0.411E-01    0.341E-01
DAV:   8    -0.971811473394E+03    0.85481E-03   -0.58205E-03  3765   0.235E-01    0.130E-01
DAV:   9    -0.971811446505E+03    0.26890E-04   -0.51227E-04  3195   0.758E-02    0.102E-01
DAV:  10    -0.971811406058E+03    0.40447E-04   -0.20799E-04  2445   0.568E-02    0.574E-02
DAV:  11    -0.971811533087E+03   -0.12703E-03   -0.27535E-04  2595   0.429E-02    0.250E-02
DAV:  12    -0.971811662344E+03   -0.12926E-03   -0.11380E-04  2190   0.308E-02    0.218E-02
DAV:  13    -0.971811847073E+03   -0.18473E-03   -0.60250E-05  1935   0.246E-02    0.162E-02
DAV:  14    -0.971812164623E+03   -0.31755E-03   -0.11073E-04  2145   0.298E-02    0.972E-03
DAV:  15    -0.971812345779E+03   -0.18116E-03   -0.72197E-05  2160   0.220E-02    0.112E-02
DAV:  16    -0.971812482911E+03   -0.13713E-03   -0.41306E-05  1920   0.188E-02    0.955E-03
DAV:  17    -0.971812585240E+03   -0.10233E-03   -0.28156E-05  1875   0.152E-02    0.651E-03
DAV:  18    -0.971812682089E+03   -0.96849E-04   -0.42574E-05  1950   0.163E-02    0.539E-03
DAV:  19    -0.971812715295E+03   -0.33207E-04   -0.19697E-05  1905   0.140E-02
   1 F= -.97181272E+03 E0= -.97181272E+03  d E =-.930672E-29

  FREE ENERGIE OF THE ION-ELECTRON SYSTEM (eV)
  ---------------------------------------------------
  free  energy   TOTEN  =      -971.81271530 eV

  energy  without entropy=     -971.81271530  energy(sigma->0) =     -971.81271530

 dipolmoment           0.000000      0.000000      1.081371 electrons x Angstroem

 POSITION                                       TOTAL-FORCE (eV/Angst)
 -----------------------------------------------------------------------------------
      1.82984      0.85703      8.28592        -0.009947     -0.002099     -0.010167
      6.93095      0.89395      8.26269         0.018926      0.010099      0.001488
      9.50952     19.73902      8.36873        -0.002055      0.027825      0.006518
      4.40121     19.62179      8.26934         0.012059      0.010225      0.018709
      1.72923     17.17194      8.40419         0.020594      0.006716     -0.022724
      6.95365     17.15869      8.31118        -0.013074     -0.009554      0.003703
      4.33740     14.63899      8.43955         0.001518      0.008601      0.033013
      9.51083     14.63860      8.46591        -0.001406      0.018276      0.014937
      6.94667     12.19497      8.51908        -0.023900     -0.027742      0.013458
      1.73689     12.16847      8.52543        -0.012474     -0.019712      0.020513
      9.39960     17.22361     10.77642        -0.021679     -0.020855      0.076490
      4.44524     17.20121     10.77735         0.035033     -0.070149      0.056594
      6.92463     14.58153     10.83023        -0.012298      0.031210      0.113671
      4.31655     12.02832     10.85388         0.006732      0.066833      0.130208
      1.72289     14.48904     10.90640         0.000399      0.045299      0.080179
      9.47356     12.04461     10.93650         0.012566      0.078832      0.005290
      6.88802      9.47935     10.96050        -0.008521      0.198817      0.143031
      1.72071      9.51192     11.00924         0.008364      0.006203      0.071635
      9.37706      7.03265     11.16263         0.175658      0.004366      0.040581
      4.32683     14.62692     13.32454         0.010689     -0.082887      0.188416
      9.45230     14.63030     13.38855        -0.025053     -0.019369      0.300101
      1.72547     12.08621     13.49052        -0.022680      0.025281      0.279736
      6.91595     12.04059     13.52194         0.004421      0.089302      0.274365
      4.30700      9.51599     13.59631        -0.021995      0.139363      0.220524
      9.44825      9.48624     13.59632         0.024939      0.112138      0.263038
      6.87562      6.91997     13.71921        -0.035607      0.071108      0.351229
      1.68568      6.93858     13.74783         0.007078      0.063373      0.194635
      9.46983      4.24982     13.79888         0.004142      0.011160      0.167851
      4.26963      4.25090     13.80332        -0.005126      0.039384      0.212356
      1.55097      9.55057     16.07250         0.019185      0.044413      0.063497
      7.01453      9.49786     16.06601        -0.003175      0.111716      0.040159
      9.43270      6.85999     16.10386        -0.006968      0.054545      0.032045
      6.83985      4.37828     16.17472        -0.029082     -0.014187      0.014207
      4.27463      6.82328     16.18049         0.014964      0.028299      0.027311
      1.67325      4.42995     16.26017         0.014211     -0.004419      0.055189
      9.40365      1.78847     16.25421         0.000264     -0.034045      0.055524
      4.25612      1.90440     16.24966         0.003931     -0.078108      0.059340
      1.46569     20.90618     16.43709         0.001657     -0.082934      0.054435
      9.52983      3.61938      8.17529        -0.002123      0.005456      0.012535
      4.34469      9.44698      8.29665         0.021788     -0.011469      0.022737
      9.51029      9.43726      8.33477         0.027400     -0.016686      0.029543
      9.61819      1.18456     10.95128        -0.005075     -0.033974      0.101254
      4.30330      6.84355     11.10612        -0.085096      0.014414      0.005871
      1.71601     17.39782     13.57401        -0.020929     -0.116294      0.209795
      6.89119      1.56691     13.63382        -0.006153     -0.068642      0.173441
      1.69385      1.53516     13.66634        -0.002306      0.040584      0.093674
      1.75503     14.62316     16.29660        -0.005173      0.010369      0.034639
      6.75950     20.52748     16.61728        -0.014937     -0.097877      0.037900
      6.84451      3.30856      7.79700         0.012923     -0.007062     -0.007532
      1.90553      3.38746      7.80695         0.008229     -0.010863      0.016776
      4.35230      0.69041      7.98537        -0.004919      0.045395     -0.001128
      6.99689     19.75432      7.98626        -0.011064     -0.021612     -0.029477
      1.69044     19.71548      8.06993         0.011605     -0.018178     -0.012892
      9.62130      0.90238      8.23108        -0.001540      0.023818     -0.010107
      9.52344     17.19447      8.25288         0.006441     -0.018065     -0.033680
      4.31965     17.16064      8.17018        -0.010072     -0.006213     -0.019143
      6.92430     14.58088      8.21132         0.012132      0.009025     -0.039091
      4.30413     12.14738      8.30596        -0.006028      0.011264     -0.042030
      6.92936      9.54683      8.36305         0.007262      0.010848     -0.024281
      1.73460     14.66372      8.35169        -0.006084      0.008051     -0.021816
      1.75245      9.45909      8.31090        -0.009151      0.011946     -0.011652
      4.82244      6.57992      8.38105        -0.027676     -0.034821     -0.022784
      9.52621     12.13854      8.32000         0.004256      0.011567     -0.011205
      9.08479      6.53167      8.53997         0.040819     -0.005648     -0.031583
      6.92471     17.00986     10.64662        -0.049899      0.058016      0.093832
      4.66934     19.71888     10.65305        -0.034535     -0.058609      0.079681
      1.74565     17.53422     10.81559         0.028902     -0.039808      0.119575
      6.87862      1.20847     10.82641        -0.034929     -0.012054      0.029751
      4.26532     14.61528     10.84315        -0.011653      0.044592      0.007691
      9.54945     14.61882     10.86530         0.016027     -0.010185     -0.026653
      9.13638     19.80043     10.86690        -0.000364     -0.024261      0.034773
      6.89645     12.02161     10.92066         0.023643      0.001918     -0.070918
      1.73953     12.02697     10.95020        -0.025445     -0.043381     -0.118063
      9.92133      3.90756     10.95484        -0.033201      0.066846     -0.125933
      1.92233      0.56776     10.99773        -0.008839      0.029170     -0.050080
      4.28778      9.53143     11.04988         0.012396     -0.050343     -0.105576
      9.50200      9.48642     11.06866        -0.030388     -0.058740     -0.086390
      3.87875      4.09988     11.11850        -0.012264      0.035146     -0.093605
      1.58132      6.92765     11.15840         0.007649      0.002611     -0.132652
      6.95469      7.09456     11.32154         0.034833     -0.007709     -0.275886
      9.41639     17.10298     13.26505         0.018051      0.192767     -0.008843
      4.35678     17.08783     13.37109        -0.053055      0.065968     -0.160458
      6.88776     14.51949     13.38036        -0.044065      0.015794     -0.233708
      9.52210     12.10047     13.43090        -0.066130     -0.094068     -0.333090
      4.28109     12.11587     13.47861         0.019907     -0.075006     -0.249849
      1.72600     14.62271     13.51544         0.055326     -0.017463     -0.267410
      1.72966      9.53778     13.64560        -0.028663     -0.144955     -0.304703
      6.85548      9.55019     13.65182         0.055076     -0.097638     -0.297997
      9.48533      6.80523     13.66458        -0.031602     -0.042498     -0.296667
      6.84266      4.35451     13.74726        -0.006237      0.032887     -0.257180
      9.46506      1.78235     13.75054         0.013012     -0.007341     -0.120408
      4.24856      6.92950     13.80844         0.032799     -0.053182     -0.358168
      4.29130      1.75746     13.84454        -0.003046      0.010079     -0.288278
      7.27395     20.14803     13.84995         0.072280      0.097082      0.067247
      1.70149      4.35529     13.85301         0.015868      0.047241     -0.262901
      1.15268     20.10256     14.04635        -0.070114      0.033388      0.022775
      9.45591      9.24381     16.12470         0.003143     -0.133860     -0.015982
      7.24711     11.96697     16.17773        -0.056293     -0.052675     -0.020291
      4.30812      9.77381     16.21898        -0.022104     -0.162504     -0.031908
      9.37145     14.88146     16.11915        -0.012388      0.018733     -0.065043
      6.79475      6.94666     16.25682         0.011101     -0.052776     -0.003822
      1.77016      6.96339     16.31271        -0.011047     -0.048617     -0.012004
      1.29918     11.97896     16.24941         0.055729     -0.055574     -0.029248
      9.43310      4.36973     16.32100        -0.008959      0.025889      0.007882
      4.28297      4.37251     16.35116        -0.003592      0.015102      0.006708
      2.10435     17.35306     16.39217        -0.093538      0.005389     -0.061302
      4.40363     14.11287     16.45224        -0.003805      0.079202     -0.035849
      6.80844      1.86099     16.43904         0.010750      0.047578     -0.012234
      1.72748      1.90478     16.44401        -0.019619      0.052604     -0.011842
      6.31697     17.69841     16.50396         0.078533      0.004707     -0.028845
      3.94399     20.51622     16.59605        -0.004025      0.125147     -0.039541
      9.48944     20.81430     17.05813        -0.006836      0.054357     -0.032791
      1.80518      6.39438      8.12565        -0.010749      0.009824      0.013578
      6.90582      4.25100     10.70025         0.017226     -0.125657     -0.111244
      4.18488     20.10803     13.54654         0.041975     -0.034558      0.158045
      9.40926     17.90105     16.23729        -0.004966     -0.032783      0.083148
      6.94845      7.17135      8.66841        -0.001447     -0.002520      0.003397
      6.90647     20.09620     10.47882         0.011688     -0.093045     -0.104135
      1.95402     19.74153     10.52362        -0.016894     -0.013870     -0.131550
      1.67990      4.50853     11.42114        -0.011290      0.017154      0.079348
      9.45200     20.04189     13.18464        -0.039073     -0.076024      0.127369
      9.44758     12.12665     15.96229         0.011817      0.081988      0.076096
      4.49113     11.95869     16.06317         0.015816      0.022104      0.037005
      4.16603     18.03926     16.44521         0.034121     -0.031877     -0.013137
      4.38341      3.53455      8.21938         0.005022     -0.005245     -0.004186
      4.29540      1.54672     10.56457         0.040405     -0.063484     -0.074365
      6.85767     17.52109     13.36766         0.041567     -0.069722      0.177602
      6.80830     14.89231     16.07323         0.009574      0.026092      0.068381
 -----------------------------------------------------------------------------------
    total drift:                               -0.096087      0.060085      0.123577
```

The slab's point 2, which is its lowest:

```
       N       E                     dE             d eps       ncg     rms          rms(c)
DAV:   1    -0.969852182708E+03   -0.96985E+03   -0.67385E+02  2760   0.315E+01    0.430E+00
DAV:   2    -0.971769011477E+03   -0.19168E+01   -0.17728E+01  3000   0.818E+00    0.133E+00
DAV:   3    -0.971862925026E+03   -0.93914E-01   -0.98920E-01  3855   0.215E+00    0.103E+00
DAV:   4    -0.971860871577E+03    0.20534E-02   -0.41058E-02  3570   0.491E-01    0.867E-01
DAV:   5    -0.971851432286E+03    0.94393E-02   -0.19483E-02  3645   0.333E-01    0.444E-01
DAV:   6    -0.971850401732E+03    0.10306E-02   -0.19196E-02  3570   0.268E-01    0.216E-01
DAV:   7    -0.971850322840E+03    0.78892E-04   -0.41053E-03  3555   0.122E-01    0.190E-01
DAV:   8    -0.971850143264E+03    0.17958E-03   -0.37128E-04  3270   0.491E-02    0.158E-01
DAV:   9    -0.971849054505E+03    0.10888E-02   -0.13885E-03  3225   0.117E-01    0.645E-02
DAV:  10    -0.971848755654E+03    0.29885E-03   -0.94396E-04  3570   0.662E-02    0.603E-02
DAV:  11    -0.971848730762E+03    0.24892E-04   -0.41870E-04  2925   0.341E-02    0.406E-02
DAV:  12    -0.971848706144E+03    0.24618E-04   -0.18768E-05  1785   0.205E-02
   1 F= -.97184871E+03 E0= -.97184871E+03  d E =-.410829E-40

  FREE ENERGIE OF THE ION-ELECTRON SYSTEM (eV)
  ---------------------------------------------------
  free  energy   TOTEN  =      -971.84870614 eV

  energy  without entropy=     -971.84870614  energy(sigma->0) =     -971.84870614

 dipolmoment           0.000000      0.000000      0.960768 electrons x Angstroem

 POSITION                                       TOTAL-FORCE (eV/Angst)
 -----------------------------------------------------------------------------------
      1.83341      0.86436      8.26937        -0.000650     -0.018229      0.016525
      6.97046      0.89526      8.26105        -0.016291      0.010102     -0.002957
      9.51207     19.74747      8.36550         0.025984     -0.014514      0.023141
      4.41194     19.63711      8.27511        -0.010352      0.021727     -0.032702
      1.75131     17.17114      8.39136        -0.016755      0.014847      0.004817
      6.93299     17.13548      8.30481         0.026036      0.002788      0.022178
      4.31576     14.63875      8.45118         0.005848      0.024774     -0.020498
      9.50763     14.65779      8.46176        -0.001799     -0.011027      0.012571
      6.90626     12.18515      8.51767         0.018457     -0.009105      0.026449
      1.70822     12.14277      8.52585         0.025513     -0.015889     -0.008249
      9.39960     17.22361     10.77642        -0.015668     -0.017130      0.054663
      4.44524     17.20121     10.77735         0.032655     -0.059502      0.042522
      6.92463     14.58153     10.83023        -0.004155      0.032748      0.099140
      4.31655     12.02832     10.85388         0.002288      0.064234      0.123465
      1.72289     14.48904     10.90640        -0.008757      0.046847      0.067417
      9.47356     12.04461     10.93650         0.009837      0.086920     -0.001336
      6.88802      9.47935     10.96050        -0.002339      0.192080      0.140954
      1.72071      9.51192     11.00924         0.010783      0.002969      0.088689
      9.37706      7.03265     11.16263         0.177037     -0.004004      0.053767
      4.32683     14.62692     13.32454         0.009371     -0.091144      0.192076
      9.45230     14.63030     13.38855        -0.021888     -0.019832      0.251206
      1.72547     12.08621     13.49052        -0.027677      0.011299      0.269469
      6.91595     12.04059     13.52194         0.010569      0.081821      0.252057
      4.30700      9.51599     13.59631        -0.026628      0.119551      0.216488
      9.44825      9.48624     13.59632         0.031846      0.098876      0.273188
      6.87562      6.91997     13.71921        -0.034585      0.061597      0.362237
      1.68568      6.93858     13.74783         0.003893      0.050256      0.209249
      9.46983      4.24982     13.79888         0.010533      0.006362      0.187509
      4.26963      4.25090     13.80332        -0.015156      0.031787      0.220105
      1.53874      9.54614     16.10726         0.018697     -0.004827     -0.034791
      7.03465      9.54621     16.08947        -0.010055      0.004280      0.005022
      9.39823      6.85131     16.12245         0.008494     -0.023306     -0.008394
      6.80550      4.36933     16.18023         0.048273     -0.016377      0.016740
      4.28429      6.82764     16.19738        -0.009237      0.014756     -0.047187
      1.68637      4.43007     16.29621        -0.026556     -0.012071     -0.011960
      9.39235      1.77695     16.29598         0.018914     -0.004267     -0.022038
      4.24647      1.84039     16.27866        -0.000862     -0.044241     -0.018846
      1.46394     20.87579     16.45293         0.024937      0.007538     -0.003955
      9.54077      3.63475      8.18297         0.004541     -0.020851      0.004525
      4.36224      9.44583      8.30615        -0.036251     -0.009546      0.008733
      9.52865      9.44033      8.34772        -0.032698     -0.003644     -0.000779
      9.61819      1.18456     10.95128        -0.001008     -0.026608      0.106483
      4.30330      6.84355     11.10612        -0.082326     -0.000099      0.003029
      1.71601     17.39782     13.57401        -0.039472     -0.106855      0.174326
      6.89119      1.56691     13.63382        -0.001358     -0.063195      0.182857
      1.69385      1.53516     13.66634        -0.009627      0.051357      0.105982
      1.76272     14.61895     16.32011         0.005063      0.029508     -0.003112
      6.74844     20.49214     16.63685         0.015387      0.019432      0.006565
      6.86667      3.30713      7.78672        -0.004879      0.000663      0.017942
      1.91682      3.39319      7.83624        -0.011937      0.000119      0.000399
      4.35832      0.70992      7.97834        -0.002422      0.005342      0.019770
      6.99380     19.74678      7.98016         0.000092      0.002712     -0.003898
      1.70012     19.71557      8.06441        -0.000353      0.000023      0.006797
      9.62342      0.91052      8.22213         0.000355      0.000611      0.009872
      9.52911     17.19166      8.24088        -0.000933     -0.001214     -0.000254
      4.31734     17.16099      8.16340        -0.002394     -0.000580      0.003252
      6.92459     14.58469      8.19628         0.000922     -0.007021     -0.001274
      4.31131     12.14926      8.29121        -0.011321      0.000381      0.000038
      6.94267      9.54193      8.34984        -0.000278      0.005940      0.004160
      1.73725     14.66321      8.34829        -0.004104     -0.006814     -0.003361
      1.76495      9.47539      8.30767        -0.002477     -0.001390     -0.002672
      4.82888      6.56305      8.36720        -0.005938     -0.003538      0.014486
      9.52519     12.14398      8.31402         0.003343      0.002441      0.010022
      9.09648      6.53771      8.51550         0.008953      0.000575      0.011452
      6.92471     17.00986     10.64662        -0.054167      0.053034      0.084137
      4.66934     19.71888     10.65305        -0.029414     -0.057271      0.082425
      1.74565     17.53422     10.81559         0.034524     -0.036662      0.106788
      6.87862      1.20847     10.82641        -0.027643     -0.015832      0.021562
      4.26532     14.61528     10.84315        -0.008463      0.042776      0.020411
      9.54945     14.61882     10.86530         0.014352     -0.006804     -0.029867
      9.13638     19.80043     10.86690        -0.003193     -0.021425      0.020856
      6.89645     12.02161     10.92066         0.013976     -0.000409     -0.076491
      1.73953     12.02697     10.95020        -0.019192     -0.042414     -0.116948
      9.92133      3.90756     10.95484        -0.043589      0.077782     -0.126326
      1.92233      0.56776     10.99773        -0.008427      0.020777     -0.054892
      4.28778      9.53143     11.04988         0.020594     -0.048562     -0.109141
      9.50200      9.48642     11.06866        -0.026578     -0.056688     -0.082236
      3.87875      4.09988     11.11850        -0.002286      0.040269     -0.089440
      1.58132      6.92765     11.15840         0.006246      0.016978     -0.137040
      6.95469      7.09456     11.32154         0.042352     -0.005975     -0.306356
      9.41639     17.10298     13.26505         0.016118      0.201190      0.037455
      4.35678     17.08783     13.37109        -0.052539      0.069529     -0.140064
      6.88776     14.51949     13.38036        -0.045843      0.017914     -0.194408
      9.52210     12.10047     13.43090        -0.072861     -0.098165     -0.283641
      4.28109     12.11587     13.47861         0.024400     -0.085306     -0.237365
      1.72600     14.62271     13.51544         0.057423     -0.016734     -0.239435
      1.72966      9.53778     13.64560        -0.033843     -0.145420     -0.272059
      6.85548      9.55019     13.65182         0.062881     -0.087910     -0.257408
      9.48533      6.80523     13.66458        -0.035437     -0.054264     -0.300325
      6.84266      4.35451     13.74726        -0.015568      0.023479     -0.252037
      9.46506      1.78235     13.75054         0.007012     -0.013594     -0.105723
      4.24856      6.92950     13.80844         0.039657     -0.063334     -0.341913
      4.29130      1.75746     13.84454        -0.003860      0.004635     -0.263076
      7.27395     20.14803     13.84995         0.060761      0.087192      0.079333
      1.70149      4.35529     13.85301         0.016120      0.043412     -0.229468
      1.15268     20.10256     14.04635        -0.066515      0.032597      0.029489
      9.45638      9.20045     16.12770         0.001180      0.001709      0.011805
      7.25527     11.96537     16.18941        -0.016521     -0.001001     -0.007778
      4.30847      9.74619     16.20655         0.000478     -0.018651      0.009065
      9.37390     14.86743     16.08593        -0.004763     -0.012758      0.002604
      6.79066      6.91924     16.26127         0.009491      0.006133      0.001564
      1.78206      6.94177     16.31899        -0.014142      0.001060      0.002854
      1.30779     11.97236     16.24807         0.000003     -0.025897     -0.006835
      9.42810      4.36962     16.32810        -0.002330      0.011136      0.007962
      4.27893      4.35375     16.36113        -0.000335      0.009886      0.004271
      2.09661     17.36870     16.37016         0.006785      0.011222     -0.012965
      4.40646     14.12279     16.41446        -0.001104     -0.018249     -0.004997
      6.81476      1.84958     16.44392        -0.003134      0.018814     -0.002381
      1.70788      1.89731     16.44980        -0.003624      0.020379      0.000038
      6.33584     17.69399     16.49495        -0.017320      0.009084     -0.006614
      3.94931     20.54398     16.58146         0.002740      0.039632     -0.004982
      9.48138     20.80170     17.06157        -0.002190      0.019238     -0.007386
      1.80701      6.40781      8.13286         0.003018     -0.011960      0.004115
      6.90582      4.25100     10.70025         0.014153     -0.138075     -0.112557
      4.18488     20.10803     13.54654         0.040592     -0.003254      0.120879
      9.41230     17.88135     16.28436         0.000910     -0.000367      0.004291
      6.95385      7.16296      8.66048        -0.002605     -0.002573     -0.002236
      6.90647     20.09620     10.47882         0.013586     -0.088104     -0.110739
      1.95402     19.74153     10.52362        -0.019457     -0.006987     -0.136392
      1.67990      4.50853     11.42114        -0.007444      0.009187      0.093959
      9.45200     20.04189     13.18464        -0.038704     -0.066815      0.132083
      9.45777     12.25184     16.00041         0.003937      0.015885      0.016971
      4.50189     11.94507     16.06944         0.004333      0.017567      0.007156
      4.18043     18.00335     16.40670        -0.002818     -0.030155      0.007897
      4.40206      3.54011      8.21501         0.005566     -0.009208      0.003245
      4.29540      1.54672     10.56457         0.037855     -0.055457     -0.079211
      6.85767     17.52109     13.36766         0.061617     -0.054462      0.147509
      6.80773     14.91032     16.09418         0.003817     -0.012198     -0.014066
 -----------------------------------------------------------------------------------
    total drift:                               -0.087146     -0.004522     -0.151463
```

The whole job in r²SCAN+rVV10, with the crystal's run, took 111 minutes on a machine with 60 CPU cores. For each point the relaxation's driver returned the following. Its force is the largest on a free atom, after the crystal's are taken off.

| Point | Energy (eV) | Work added back (eV) | Largest force (eV/Å) | Surface energy (J/m²) | Expected further fall (J/m²) | Electronic cycles |
| --- | --- | --- | --- | --- | --- | --- |
| 1 | −971.8127 | 0.0026 | 0.157 | 0.2704 | 0.0016 | 19 |
| 2 | −971.8487 | 0.0011 | 0.051 | 0.2691 | 0.0004 | 12 |

At the lowest point, γ = (E_slab + W − N e_crystal)/2A = (−971.8487 + (0.0011) − 128 × (−7.65052))/(2 × 220.88) = 0.01679 eV/Å², or 0.269 J/m². PET-MAD gave 0.281. The largest force on a held atom is 0.37 eV/Å. The relaxation ends here, since a further step is expected to gain under 0.004 J/m².

To test the thickness, the same cut is relaxed in PET-MAD with more repeats and a deeper skin of free atoms, in the cut's own symmetry. It returned:

| Atoms | Thickness (Å) | Energy (eV) | Crystal's energy per atom (eV) | γ (J/m²) |
| --- | --- | --- | --- | --- |
| 128 | 9.05 | −497.6684 | −3.948558 | 0.2810 |
| 192 | 14.45 | −750.3652 | −3.948558 | 0.2814 |

Once relaxed it has Cl and Na outermost on top and Cl, K, Na, Ag and Li below. The atom that moved most is Cu 117, by 1.18 Å. The atoms are numbered in the order of VASP's output. In the table x and y lie in the face and z is the height above the slab's middle, all in Å. The move is from the atom's place in the crystal, and a positive outward move is away from the middle. Neighbours are counted out to the bonds' cutoffs.

| Atom | x | y | z | Move | Outward | Neighbours in the crystal, as cut and relaxed |
| --- | --- | --- | --- | --- | --- | --- |
| Li 1 | 1.833 | 0.864 | −4.034 | 0.364 | −0.349 | 6, 5, 5 |
| Li 2 | 6.970 | 0.895 | −4.042 | 0.286 | −0.277 | 6, 5, 5 |
| Li 3 | 9.512 | 19.747 | −3.937 | 0.282 | −0.280 | 6, 5, 5 |
| Li 4 | 4.412 | 19.637 | −4.028 | 0.182 | −0.158 | 6, 5, 5 |
| Li 5 | 1.751 | 17.171 | −3.912 | 0.203 | −0.200 | 6, 5, 5 |
| Li 6 | 6.933 | 17.135 | −3.998 | 0.119 | −0.113 | 6, 5, 5 |
| Li 7 | 4.316 | 14.639 | −3.852 | 0.144 | −0.137 | 6, 5, 5 |
| Li 8 | 9.508 | 14.658 | −3.841 | 0.124 | −0.119 | 6, 5, 5 |
| Li 9 | 6.906 | 12.185 | −3.785 | 0.283 | −0.123 | 6, 5, 5 |
| Li 10 | 1.708 | 12.143 | −3.777 | 0.246 | −0.127 | 6, 5, 5 |
| Li 11 | 9.400 | 17.224 | −1.526 | held |  | 6, 6, 6 |
| Li 12 | 4.445 | 17.201 | −1.526 | held |  | 6, 6, 6 |
| Li 13 | 6.925 | 14.582 | −1.473 | held |  | 6, 6, 6 |
| Li 14 | 4.317 | 12.028 | −1.449 | held |  | 6, 6, 6 |
| Li 15 | 1.723 | 14.489 | −1.396 | held |  | 6, 6, 6 |
| Li 16 | 9.474 | 12.045 | −1.366 | held |  | 6, 6, 6 |
| Li 17 | 6.888 | 9.479 | −1.342 | held |  | 6, 6, 6 |
| Li 18 | 1.721 | 9.512 | −1.294 | held |  | 6, 6, 6 |
| Li 19 | 9.377 | 7.033 | −1.140 | held |  | 6, 6, 6 |
| Li 20 | 4.327 | 14.627 | 1.022 | held |  | 6, 6, 6 |
| Li 21 | 9.452 | 14.630 | 1.086 | held |  | 6, 6, 6 |
| Li 22 | 1.725 | 12.086 | 1.188 | held |  | 6, 6, 6 |
| Li 23 | 6.916 | 12.041 | 1.219 | held |  | 6, 6, 6 |
| Li 24 | 4.307 | 9.516 | 1.293 | held |  | 6, 6, 6 |
| Li 25 | 9.448 | 9.486 | 1.293 | held |  | 6, 6, 6 |
| Li 26 | 6.876 | 6.920 | 1.416 | held |  | 6, 6, 6 |
| Li 27 | 1.686 | 6.939 | 1.445 | held |  | 6, 6, 6 |
| Li 28 | 9.470 | 4.250 | 1.496 | held |  | 6, 6, 6 |
| Li 29 | 4.270 | 4.251 | 1.500 | held |  | 6, 6, 6 |
| Li 30 | 1.539 | 9.546 | 3.804 | 0.089 | −0.074 | 6, 5, 5 |
| Li 31 | 7.035 | 9.546 | 3.787 | 0.112 | −0.093 | 6, 5, 5 |
| Li 32 | 9.398 | 6.851 | 3.820 | 0.136 | −0.112 | 6, 5, 5 |
| Li 33 | 6.806 | 4.369 | 3.877 | 0.093 | −0.078 | 6, 5, 5 |
| Li 34 | 4.284 | 6.828 | 3.894 | 0.119 | −0.114 | 6, 5, 5 |
| Li 35 | 1.686 | 4.430 | 3.993 | 0.085 | −0.045 | 6, 5, 5 |
| Li 36 | 9.392 | 1.777 | 3.993 | 0.077 | −0.069 | 6, 5, 5 |
| Li 37 | 4.246 | 1.840 | 3.976 | 0.136 | −0.135 | 6, 5, 5 |
| Li 38 | 1.464 | 20.876 | 4.150 | 0.209 | −0.114 | 6, 5, 4 |
| Na 39 | 9.541 | 3.635 | −4.120 | 0.114 | −0.014 | 6, 5, 5 |
| Na 40 | 4.362 | 9.446 | −3.997 | 0.211 | −0.077 | 6, 5, 5 |
| Na 41 | 9.529 | 9.440 | −3.955 | 0.240 | −0.086 | 6, 5, 5 |
| Na 42 | 9.618 | 1.185 | −1.352 | held |  | 6, 6, 6 |
| Na 43 | 4.303 | 6.844 | −1.197 | held |  | 6, 6, 6 |
| Na 44 | 1.716 | 17.398 | 1.271 | held |  | 6, 6, 6 |
| Na 45 | 6.891 | 1.567 | 1.331 | held |  | 6, 6, 6 |
| Na 46 | 1.694 | 1.535 | 1.363 | held |  | 6, 6, 6 |
| Na 47 | 1.763 | 14.619 | 4.017 | 0.240 | −0.036 | 6, 5, 5 |
| Na 48 | 6.748 | 20.492 | 4.334 | 0.128 | +0.126 | 6, 5, 5 |
| Cl 49 | 6.867 | 3.307 | −4.516 | 0.173 | +0.074 | 5, 4, 4 |
| Cl 50 | 1.917 | 3.393 | −4.467 | 0.134 | +0.130 | 5, 4, 4 |
| Cl 51 | 4.358 | 0.710 | −4.325 | 0.158 | −0.003 | 6, 5, 5 |
| Cl 52 | 6.994 | 19.747 | −4.323 | 0.059 | +0.046 | 6, 5, 5 |
| Cl 53 | 1.700 | 19.716 | −4.238 | 0.097 | +0.010 | 6, 5, 5 |
| Cl 54 | 9.623 | 0.911 | −4.081 | 0.120 | −0.111 | 6, 5, 5 |
| Cl 55 | 9.529 | 17.192 | −4.062 | 0.032 | 0.000 | 6, 5, 5 |
| Cl 56 | 4.317 | 17.161 | −4.139 | 0.111 | +0.084 | 6, 5, 5 |
| Cl 57 | 6.925 | 14.585 | −4.107 | 0.119 | +0.064 | 6, 5, 5 |
| Cl 58 | 4.311 | 12.149 | −4.012 | 0.123 | +0.051 | 6, 5, 5 |
| Cl 59 | 6.943 | 9.542 | −3.953 | 0.078 | −0.004 | 5, 4, 5 |
| Cl 60 | 1.737 | 14.663 | −3.955 | 0.078 | +0.056 | 6, 5, 5 |
| Cl 61 | 1.765 | 9.475 | −3.995 | 0.137 | +0.132 | 6, 5, 5 |
| Cl 62 | 4.829 | 6.563 | −3.936 | 0.116 | +0.078 | 5, 5, 5 |
| Cl 63 | 9.525 | 12.144 | −3.989 | 0.171 | +0.134 | 6, 5, 5 |
| Cl 64 | 9.096 | 6.538 | −3.787 | 0.173 | +0.126 | 5, 5, 5 |
| Cl 65 | 6.925 | 17.010 | −1.656 | held |  | 5, 5, 5 |
| Cl 66 | 4.669 | 19.719 | −1.650 | held |  | 6, 6, 6 |
| Cl 67 | 1.746 | 17.534 | −1.487 | held |  | 6, 6, 6 |
| Cl 68 | 6.879 | 1.208 | −1.476 | held |  | 6, 6, 6 |
| Cl 69 | 4.265 | 14.615 | −1.460 | held |  | 6, 6, 6 |
| Cl 70 | 9.549 | 14.619 | −1.438 | held |  | 6, 6, 6 |
| Cl 71 | 9.136 | 19.800 | −1.436 | held |  | 5, 5, 5 |
| Cl 72 | 6.896 | 12.022 | −1.382 | held |  | 6, 6, 6 |
| Cl 73 | 1.740 | 12.027 | −1.353 | held |  | 6, 6, 6 |
| Cl 74 | 9.921 | 3.908 | −1.348 | held |  | 6, 6, 6 |
| Cl 75 | 1.922 | 0.568 | −1.305 | held |  | 5, 5, 5 |
| Cl 76 | 4.288 | 9.531 | −1.253 | held |  | 6, 6, 6 |
| Cl 77 | 9.502 | 9.486 | −1.234 | held |  | 6, 6, 6 |
| Cl 78 | 3.879 | 4.100 | −1.184 | held |  | 6, 6, 6 |
| Cl 79 | 1.581 | 6.928 | −1.144 | held |  | 6, 6, 6 |
| Cl 80 | 6.955 | 7.095 | −0.981 | held |  | 5, 5, 6 |
| Cl 81 | 9.416 | 17.103 | 0.962 | held |  | 5, 5, 5 |
| Cl 82 | 4.357 | 17.088 | 1.068 | held |  | 5, 5, 5 |
| Cl 83 | 6.888 | 14.519 | 1.077 | held |  | 6, 6, 6 |
| Cl 84 | 9.522 | 12.100 | 1.128 | held |  | 6, 6, 6 |
| Cl 85 | 4.281 | 12.116 | 1.176 | held |  | 6, 6, 6 |
| Cl 86 | 1.726 | 14.623 | 1.213 | held |  | 6, 6, 6 |
| Cl 87 | 1.730 | 9.538 | 1.343 | held |  | 6, 6, 6 |
| Cl 88 | 6.855 | 9.550 | 1.349 | held |  | 6, 6, 6 |
| Cl 89 | 9.485 | 6.805 | 1.362 | held |  | 6, 6, 6 |
| Cl 90 | 6.843 | 4.355 | 1.444 | held |  | 6, 6, 6 |
| Cl 91 | 9.465 | 1.782 | 1.448 | held |  | 5, 5, 5 |
| Cl 92 | 4.249 | 6.929 | 1.506 | held |  | 6, 6, 6 |
| Cl 93 | 4.291 | 1.757 | 1.542 | held |  | 6, 6, 6 |
| Cl 94 | 7.274 | 20.148 | 1.547 | held |  | 5, 5, 5 |
| Cl 95 | 1.701 | 4.355 | 1.550 | held |  | 6, 6, 6 |
| Cl 96 | 1.153 | 20.103 | 1.743 | held |  | 5, 5, 5 |
| Cl 97 | 9.456 | 9.200 | 3.825 | 0.148 | +0.076 | 5, 4, 4 |
| Cl 98 | 7.255 | 11.965 | 3.887 | 0.159 | +0.132 | 6, 5, 5 |
| Cl 99 | 4.308 | 9.746 | 3.904 | 0.110 | −0.014 | 6, 5, 5 |
| Cl 100 | 9.374 | 14.867 | 3.783 | 0.151 | −0.145 | 6, 5, 5 |
| Cl 101 | 6.791 | 6.919 | 3.958 | 0.020 | +0.013 | 6, 5, 5 |
| Cl 102 | 1.782 | 6.942 | 4.016 | 0.067 | +0.049 | 6, 5, 5 |
| Cl 103 | 1.308 | 11.972 | 3.945 | 0.148 | −0.023 | 5, 4, 4 |
| Cl 104 | 9.428 | 4.370 | 4.025 | 0.031 | +0.003 | 6, 5, 5 |
| Cl 105 | 4.279 | 4.354 | 4.058 | 0.013 | +0.006 | 6, 5, 5 |
| Cl 106 | 2.097 | 17.369 | 4.067 | 0.218 | +0.011 | 6, 5, 4 |
| Cl 107 | 4.406 | 14.123 | 4.112 | 0.118 | +0.012 | 5, 4, 4 |
| Cl 108 | 6.815 | 1.850 | 4.141 | 0.012 | −0.011 | 6, 5, 5 |
| Cl 109 | 1.708 | 1.897 | 4.147 | 0.098 | −0.023 | 6, 5, 5 |
| Cl 110 | 6.336 | 17.694 | 4.192 | 0.080 | −0.028 | 6, 5, 5 |
| Cl 111 | 3.949 | 20.544 | 4.279 | 0.105 | +0.018 | 6, 5, 5 |
| Cl 112 | 9.481 | 20.802 | 4.759 | 0.345 | +0.335 | 5, 4, 4 |
| K 113 | 1.807 | 6.408 | −4.170 | 0.085 | +0.009 | 6, 5, 5 |
| K 114 | 6.906 | 4.251 | −1.603 | held |  | 6, 6, 6 |
| K 115 | 4.185 | 20.108 | 1.244 | held |  | 6, 6, 6 |
| K 116 | 9.412 | 17.881 | 3.981 | 0.190 | +0.179 | 6, 5, 5 |
| Cu 117 | 6.954 | 7.163 | −3.642 | 1.184 | −0.880 | 3, 2, 4 |
| Cu 118 | 6.906 | 20.096 | −1.824 | held |  | 4, 4, 4 |
| Cu 119 | 1.954 | 19.742 | −1.779 | held |  | 4, 4, 4 |
| Cu 120 | 1.680 | 4.509 | −0.882 | held |  | 4, 4, 4 |
| Cu 121 | 9.452 | 20.042 | 0.882 | held |  | 3, 3, 3 |
| Cu 122 | 9.458 | 12.252 | 3.698 | 0.200 | +0.117 | 4, 4, 4 |
| Cu 123 | 4.502 | 11.945 | 3.767 | 0.182 | +0.141 | 4, 4, 4 |
| Cu 124 | 4.180 | 18.003 | 4.104 | 0.456 | −0.419 | 4, 3, 3 |
| Ag 125 | 4.402 | 3.540 | −4.088 | 0.401 | −0.252 | 6, 5, 5 |
| Ag 126 | 4.295 | 1.547 | −1.738 | held |  | 6, 6, 6 |
| Ag 127 | 6.858 | 17.521 | 1.065 | held |  | 6, 6, 6 |
| Ag 128 | 6.808 | 14.910 | 3.791 | 0.335 | +0.125 | 6, 5, 5 |

These are the cut slab's bonds that have an atom within 2 Å of the outermost ones, with the same pairs of atoms after relaxing.

| Bond | Count | Mean and range as cut (Å) | Relaxed (Å) |
| --- | --- | --- | --- |
| Ag–Cl | 12 | 2.809 (2.54 to 3.21) | 2.793 (2.51 to 3.18) |
| Li–Cl | 114 | 2.589 (2.41 to 3.18) | 2.569 (2.35 to 3.56) |
| Cu–Cl | 15 | 2.369 (2.22 to 2.72) | 2.387 (2.18 to 2.76) |
| K–Cl | 12 | 3.026 (2.91 to 3.10) | 3.063 (3.02 to 3.12) |
| Na–Cl | 30 | 2.751 (2.59 to 2.85) | 2.758 (2.58 to 2.96) |

Over the orderings F2-210 and F2-1, which stand for 100% of the weight at 300 K, the lowest face in DFT averages 0.27 J/m², with a spread of 0.00. The weighted mean is (0.753 × 0.264 + 0.246 × 0.269)/0.999 = 0.265 J/m².

### Result

Of the 3 faces calculated in r²SCAN+rVV10, the lowest is (102) at 0.26 ± 0.01 J/m², with Cl, K, Na, Li and Ag outermost on top and K, Cl, Na, Li and Cu below. Its cut breaks 1 Cu–Cl bond, 3 K–Cl bonds, 19 Li–Cl bonds, 5 Na–Cl bonds and 2 Ag–Cl bonds in each surface cell. Making two such faces takes 2γ = 0.53 J/m², or 33 meV/Å². Next come (001) at 0.31 ± 0.01 and (010) at 0.34 ± 0.02 J/m². PET-MAD gives 0.28, 0.32 and 0.35 for these. The error bars cover further relaxation, the thickness and the mesh. They don't cover the functional's own error. In PET-MAD the 12 faces run from 0.28 to 0.56 J/m².

By PET-MAD's energies the equilibrium crystal has the most area on (1 0 −1) (23% of its area), (102) (21%) and (010) (19%), with a mean of 0.33 J/m².

### Limits

The faces are clean, in vacuum and at 0 K, and have the crystal's own composition. A rearrangement that one shake missed, a reconstruction in a larger cell, another termination or adsorbed molecules could lower them. The two sides of (102) differ, so its energy is their mean. The two sides of (001) differ, so its energy is their mean. The two sides of (010) differ, so its energy is their mean. The shape lacks (3 0 −2) and (142), which gave no usable slab and might take a share of it. In PET-MAD an atom moves over 2 Å on (110), (111), (012) and (322), which may be a reaction. DFT didn't check that, and the ranking depends on it.

Further known sources of error: the slab's atoms that were held still.

## Band edges against the vacuum of K₂Na₅Li₁₉Cu₄Ag₂Cl₃₂, polymorph F2

### Set-up

The slabs are cut from F2-210, the ordering of polymorph F2 that stands for the most weight at 300 K, 75%. The slabs are those of the surface energies, with the same indices.

A crystal's levels have no zero of their own, so a slab ties them to the vacuum. A thin slab's own levels are moved by its faces and by confinement, so the crystal's edges are carried into it instead, by the potential at the cores of the atoms in its middle. The ionisation energy runs from the valence top to the vacuum, and the electron affinity from the conduction bottom. Both depend on the face, through its dipole.

### The crystal

In r²SCAN+rVV10 on a 3×3×2 mesh, VASP printed the potential at each atom's core, and the levels at the k-points of the two edges:

```
 average (electrostatic) potential at core
       1 -42.9633       2 -42.9149       3 -42.7944       4 -42.8540       5 -43.0790
       6 -42.9337       7 -42.8376       8 -43.0448       9 -43.1437      10 -43.0267
      11 -42.9271      12 -43.0107      13 -42.8841      14 -42.9410      15 -42.7836
      16 -43.0941      17 -43.1497      18 -43.0482      19 -42.9439      20 -50.6424
      21 -50.8268      22 -50.7949      23 -50.7225      24 -50.4872      25-150.7367
      26-150.6730      27-150.8029      28-150.6904      29-150.7989      30-150.6722
      31-150.8470      32-150.6651      33-150.8522      34-150.4118      35-151.0585
      36-150.6920      37-150.6783      38-151.1319      39-150.6885      40-150.5967
      41-150.7443      42-150.7251      43-150.8091      44-150.8727      45-151.1078
      46-150.6618      47-150.8306      48-151.0134      49-150.6770      50-150.7795
      51-150.6020      52-150.7017      53-150.6339      54-150.6549      55-150.6971
      56-150.4458      57 -83.0448      58 -83.0184      59 -59.8656      60 -59.8700
      61 -59.8876      62 -60.0767      63 -95.4816      64 -95.3557

 k-point     6 :       0.0000    0.0000    0.5000
  band No.  band energies     occupation 
    206       2.9956      2.00000
    207       3.0850      2.00000
    208       3.1107      2.00000
    209       5.7267      0.00000
    210       6.5168      0.00000
    211       7.0796      0.00000

 k-point     1 :       0.0000    0.0000    0.0000
  band No.  band energies     occupation 
    206       2.9949      2.00000
    207       3.0829      2.00000
    208       3.1106      2.00000
    209       5.6104      0.00000
    210       6.5296      0.00000
    211       7.0412      0.00000
```

The highest filled level is 3.111 eV and the lowest empty one 5.610, on the crystal's own zero. The band structure of this state, which has more k-points and is given with its DFT results, found its top 0.000 eV above the mesh's, so at 3.111 eV, and a gap of 2.500.

### The (102) face

The slab has 128 atoms in 2 repeats of the crystal, and as cut is 9.0 Å thick. No thicker one was run in DFT.

This is VASP's electrostatic energy of an electron, averaged over planes, on the slab's own zero. Each pair is a height above the slab's middle in Å and the energy in eV.

```
−11.76 3.076; −11.26 3.077; −10.76 3.077; −10.26 3.077; −9.76 3.078; −9.26 3.078; −8.76 3.079; −8.26 3.079; −7.76 3.079; −7.26 3.079; −6.76 3.073; −6.26 3.041; −5.76 2.879; −5.26 2.050; −4.76 −2.117; −4.26 −12.417; −3.76 −9.920; −3.26 −0.860; −2.76 1.454; −2.26 −0.394; −1.76 −8.973; −1.26 −13.851; −0.76 −3.870; −0.26 1.433; 0.24 1.428; 0.74 −3.698; 1.24 −13.029; 1.74 −7.763; 2.24 0.388; 2.74 1.974; 3.24 −0.807; 3.74 −10.477; 4.24 −12.005; 4.74 −1.705; 5.24 2.557; 5.74 3.435; 6.24 3.613; 6.74 3.651; 7.24 3.661; 7.74 3.664; 8.24 3.666; 8.74 3.667; 9.24 3.668; 9.74 3.669; 10.24 3.670; 10.74 3.670; 11.24 3.671; 11.74 3.671
```

The vacuum level, read 1.5 Å from the cell's edge, is 3.077 eV below the slab and 3.670 above it. It changes by 0.001 eV over the next 0.7 Å inward.

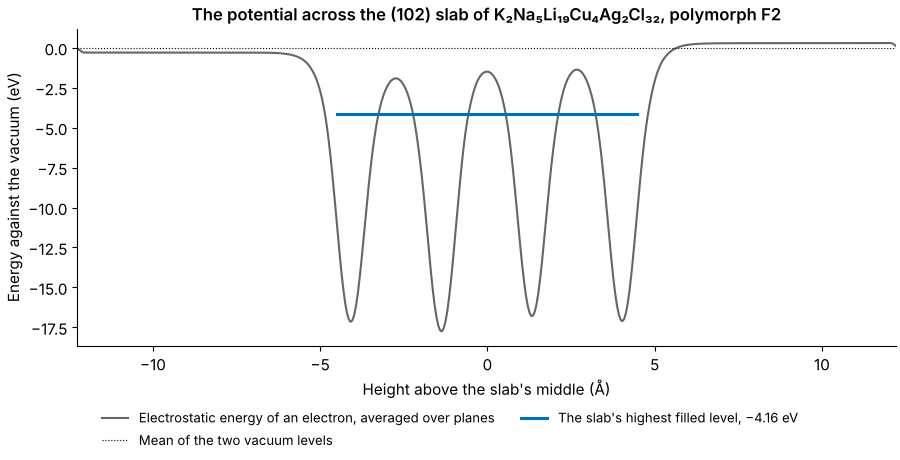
The potential across the (102) slab in r²SCAN+rVV10, with the slab's own highest filled level. The step at the cell's edge is the dipole correction.

VASP printed the potential at each atom's core, and the levels at the k-points of the slab's highest filled one and its lowest empty one:

```
 average (electrostatic) potential at core
       1 -47.3743       2 -47.3420       3 -47.4238       4 -47.4192       5 -47.4965
       6 -47.5225       7 -47.4579       8 -47.4450       9 -47.6937      10 -47.6902
      11 -47.3920      12 -47.3213      13 -47.4135      14 -47.2399      15 -47.4855
      16 -47.3629      17 -47.5546      18 -47.5061      19 -47.4820      20 -46.8975
      21 -47.1845      22 -47.1673      23 -47.1823      24 -47.3774      25 -47.3095
      26 -47.3113      27 -47.2208      28 -47.3359      29 -47.3673      30 -46.9915
      31 -47.0187      32 -47.1590      33 -46.8890      34 -47.1893      35 -47.2465
      36 -47.0947      37 -47.1856      38 -47.0148      39 -55.6246      40 -55.5277
      41 -55.2220      42 -55.3622      43 -55.1406      44 -54.9737      45 -54.7317
      46 -54.7867      47 -55.2127      48 -54.9971      49-154.9544      50-154.8188
      51-155.1128      52-154.7554      53-154.8954      54-155.0187      55-155.5140
      56-155.3133      57-154.9539      58-155.4306      59-154.8860      60-154.9580
      61-154.9716      62-155.2748      63-155.1762      64-154.9270      65-155.1902
      66-155.2084      67-154.9357      68-155.2492      69-155.3067      70-154.9594
      71-155.1788      72-155.3790      73-155.2697      74-155.1853      75-155.6815
      76-155.4357      77-155.0925      78-155.2780      79-155.3290      80-155.4961
      81-154.9024      82-154.7820      83-154.8098      84-155.0159      85-154.9879
      86-154.7497      87-155.2122      88-155.3061      89-155.0327      90-154.8843
      91-154.9759      92-155.0496      93-154.9979      94-155.1934      95-155.0962
      96-154.7077      97-154.5840      98-154.6685      99-154.2373     100-154.6426
     101-154.4780     102-154.4541     103-154.5104     104-154.4552     105-154.6003
     106-154.5148     107-154.8118     108-154.7756     109-154.3535     110-154.6159
     111-154.4953     112-154.8833     113 -88.0709     114 -87.5523     115 -87.2929
     116 -87.4769     117 -64.6942     118 -64.4037     119 -64.3744     120 -64.3704
     121 -64.0177     122 -64.2917     123 -63.7520     124 -63.7503     125 -99.8920
     126 -99.8571     127 -99.4430     128 -99.4090

 k-point     1 :       0.0000    0.0000    0.0000
  band No.  band energies     occupation 
    414      -1.0597      2.00000
    415      -0.8811      2.00000
    416      -0.7900      2.00000
    417       1.2874      0.00000
    418       1.6648      0.00000
    419       1.8362      0.00000
```

The potential at each atom's core, in eV, is compared with that at the same site of the crystal. The atoms marked as inner give the shift between the two zeros, and the others show how far the face's influence reaches.

| Atom | Height (Å) | In the slab | In the crystal | Shift | Inner |
| --- | --- | --- | --- | --- | --- |
| K 113 | −4.43 | −88.071 | −83.018 | −5.052 |  |
| Cl 49 | −4.32 | −154.954 | −150.780 | −4.175 |  |
| Cl 50 | −4.30 | −154.819 | −150.662 | −4.157 |  |
| Cl 51 | −4.24 | −155.113 | −150.678 | −4.434 |  |
| Cl 52 | −4.23 | −154.755 | −150.655 | −4.101 |  |
| Cl 53 | −4.16 | −154.895 | −150.677 | −4.218 |  |
| Cl 56 | −4.15 | −155.313 | −151.132 | −4.181 |  |
| Cl 54 | −4.13 | −155.019 | −150.744 | −4.274 |  |
| Cl 55 | −4.13 | −155.514 | −151.108 | −4.406 |  |
| Cl 59 | −4.13 | −154.886 | −150.634 | −4.252 |  |
| Na 41 | −4.11 | −55.222 | −50.487 | −4.735 |  |
| Na 40 | −4.10 | −55.528 | −50.642 | −4.885 |  |
| Cl 57 | −4.08 | −154.954 | −150.673 | −4.281 |  |
| Na 39 | −4.08 | −55.625 | −50.795 | −4.830 |  |
| Li 2 | −4.04 | −47.342 | −42.838 | −4.504 |  |
| Cu 117 | −4.02 | −64.694 | −59.866 | −4.829 |  |
| Cl 58 | −4.02 | −155.431 | −150.725 | −4.706 |  |
| Cl 62 | −4.02 | −155.275 | −150.852 | −4.423 |  |
| Li 3 | −3.99 | −47.424 | −42.915 | −4.509 |  |
| Cl 60 | −3.95 | −154.958 | −150.737 | −4.221 |  |
| Li 6 | −3.93 | −47.523 | −43.079 | −4.444 |  |
| Cl 61 | −3.93 | −154.972 | −150.672 | −4.299 |  |
| Li 1 | −3.92 | −47.374 | −42.854 | −4.520 |  |
| Li 4 | −3.92 | −47.419 | −42.884 | −4.535 |  |
| Li 5 | −3.90 | −47.496 | −43.144 | −4.353 |  |
| Cl 64 | −3.87 | −154.927 | −150.412 | −4.515 |  |
| Cl 63 | −3.86 | −155.176 | −150.799 | −4.377 |  |
| Li 8 | −3.74 | −47.445 | −42.927 | −4.518 |  |
| Li 7 | −3.73 | −47.458 | −43.048 | −4.410 |  |
| Li 9 | −3.68 | −47.694 | −43.094 | −4.600 |  |
| Cu 118 | −3.66 | −64.404 | −60.077 | −4.327 |  |
| Li 10 | −3.64 | −47.690 | −43.150 | −4.540 |  |
| Cu 119 | −1.87 | −64.374 | −59.870 | −4.504 | yes |
| Cu 120 | −1.81 | −64.370 | −59.888 | −4.483 | yes |
| Cl 65 | −1.71 | −155.190 | −150.689 | −4.502 | yes |
| Li 11 | −1.61 | −47.392 | −42.963 | −4.429 | yes |
| Cl 66 | −1.58 | −155.208 | −150.702 | −4.507 | yes |
| Cl 67 | −1.57 | −154.936 | −150.446 | −4.490 | yes |
| Cl 68 | −1.55 | −155.249 | −150.809 | −4.440 | yes |
| Li 12 | −1.51 | −47.321 | −42.934 | −4.388 | yes |
| Cl 69 | −1.50 | −155.307 | −150.831 | −4.476 | yes |
| Ag 125 | −1.44 | −99.892 | −95.482 | −4.410 | yes |
| Ag 126 | −1.42 | −99.857 | −95.356 | −4.501 | yes |
| Li 13 | −1.42 | −47.413 | −43.045 | −4.369 | yes |
| Li 14 | −1.40 | −47.240 | −42.794 | −4.445 | yes |
| Li 15 | −1.40 | −47.486 | −43.027 | −4.459 | yes |
| Li 16 | −1.39 | −47.363 | −43.011 | −4.352 | yes |
| Na 42 | −1.37 | −55.362 | −50.827 | −4.535 | yes |
| Cl 70 | −1.36 | −154.959 | −150.690 | −4.269 | yes |
| Na 43 | −1.35 | −55.141 | −50.722 | −4.418 | yes |
| Cl 71 | −1.34 | −155.179 | −150.665 | −4.514 | yes |
| Cl 72 | −1.33 | −155.379 | −150.873 | −4.506 | yes |
| Cl 73 | −1.32 | −155.270 | −150.697 | −4.573 | yes |
| Cl 74 | −1.32 | −155.185 | −150.602 | −4.583 | yes |
| K 114 | −1.31 | −87.552 | −83.045 | −4.508 | yes |
| Cl 75 | −1.28 | −155.681 | −151.059 | −4.623 | yes |
| Li 17 | −1.28 | −47.555 | −42.944 | −4.611 | yes |
| Cl 76 | −1.27 | −155.436 | −150.847 | −4.589 | yes |
| Li 18 | −1.27 | −47.506 | −42.941 | −4.565 | yes |
| Li 19 | −1.26 | −47.482 | −42.784 | −4.698 | yes |
| Cl 77 | −1.24 | −155.093 | −150.597 | −4.496 | yes |
| Cl 78 | −1.23 | −155.278 | −150.803 | −4.475 | yes |
| Cl 79 | −1.22 | −155.329 | −150.692 | −4.637 | yes |
| Cl 80 | −0.91 | −155.496 | −151.013 | −4.483 | yes |
| Cu 121 | 0.91 | −64.018 | −59.866 | −4.152 | yes |
| K 115 | 1.10 | −87.293 | −83.018 | −4.275 | yes |
| Li 20 | 1.10 | −46.898 | −42.854 | −4.044 | yes |
| Cl 81 | 1.12 | −154.902 | −150.780 | −4.123 | yes |
| Na 44 | 1.13 | −54.974 | −50.795 | −4.179 | yes |
| Cl 82 | 1.14 | −154.782 | −150.662 | −4.120 | yes |
| Cl 83 | 1.15 | −154.810 | −150.678 | −4.131 | yes |
| Na 45 | 1.23 | −54.732 | −50.642 | −4.089 | yes |
| Li 21 | 1.23 | −47.184 | −42.838 | −4.347 | yes |
| Cl 84 | 1.26 | −155.016 | −150.655 | −4.361 | yes |
| Li 22 | 1.26 | −47.167 | −42.915 | −4.252 | yes |
| Cl 85 | 1.26 | −154.988 | −150.677 | −4.311 | yes |
| Cl 86 | 1.27 | −154.750 | −150.744 | −4.005 | yes |
| Cl 87 | 1.28 | −155.212 | −151.108 | −4.104 | yes |
| Li 23 | 1.28 | −47.182 | −42.884 | −4.298 | yes |
| Cl 88 | 1.28 | −155.306 | −151.132 | −4.174 | yes |
| Li 24 | 1.32 | −47.377 | −43.144 | −4.234 | yes |
| Li 25 | 1.33 | −47.309 | −43.079 | −4.230 | yes |
| Cl 89 | 1.36 | −155.033 | −150.673 | −4.360 | yes |
| Cl 90 | 1.37 | −154.884 | −150.725 | −4.159 | yes |
| Cl 91 | 1.38 | −154.976 | −150.634 | −4.342 | yes |
| Na 46 | 1.40 | −54.787 | −50.487 | −4.300 | yes |
| Cl 92 | 1.44 | −155.050 | −150.737 | −4.313 | yes |
| Cl 93 | 1.46 | −154.998 | −150.672 | −4.326 | yes |
| Li 26 | 1.46 | −47.311 | −43.048 | −4.263 | yes |
| Li 27 | 1.48 | −47.221 | −42.927 | −4.294 | yes |
| Cl 94 | 1.53 | −155.193 | −150.852 | −4.341 | yes |
| Li 28 | 1.57 | −47.336 | −43.094 | −4.242 | yes |
| Cl 95 | 1.62 | −155.096 | −150.799 | −4.297 | yes |
| Li 29 | 1.63 | −47.367 | −43.150 | −4.218 | yes |
| Cl 96 | 1.71 | −154.708 | −150.412 | −4.296 | yes |
| Cu 122 | 1.75 | −64.292 | −60.077 | −4.215 | yes |
| Cu 123 | 3.58 | −63.752 | −59.870 | −3.882 |  |
| Cu 124 | 3.67 | −63.750 | −59.888 | −3.863 |  |
| Li 30 | 3.71 | −46.992 | −42.963 | −4.028 |  |
| Li 31 | 3.77 | −47.019 | −42.934 | −4.085 |  |
| Cl 99 | 3.81 | −154.237 | −150.446 | −3.792 |  |
| Cl 100 | 3.82 | −154.643 | −150.809 | −3.833 |  |
| Li 32 | 3.84 | −47.159 | −43.045 | −4.114 |  |
| Li 33 | 3.84 | −46.889 | −42.794 | −4.095 |  |
| Cl 98 | 3.85 | −154.668 | −150.702 | −3.967 |  |
| Cl 97 | 3.88 | −154.584 | −150.689 | −3.895 |  |
| Ag 128 | 3.90 | −99.409 | −95.356 | −4.053 |  |
| Li 35 | 3.91 | −47.246 | −43.011 | −4.236 |  |
| Li 34 | 3.92 | −47.189 | −43.027 | −4.163 |  |
| Cl 101 | 3.94 | −154.478 | −150.831 | −3.647 |  |
| Cl 107 | 3.97 | −154.812 | −151.059 | −3.753 |  |
| Ag 127 | 3.97 | −99.443 | −95.482 | −3.961 |  |
| Li 36 | 3.98 | −47.095 | −42.944 | −4.151 |  |
| Li 37 | 4.02 | −47.186 | −42.941 | −4.245 |  |
| Na 47 | 4.02 | −55.213 | −50.827 | −4.386 |  |
| Cl 103 | 4.03 | −154.510 | −150.665 | −3.845 |  |
| Li 38 | 4.04 | −47.015 | −42.784 | −4.231 |  |
| Cl 104 | 4.07 | −154.455 | −150.873 | −3.582 |  |
| Cl 105 | 4.08 | −154.600 | −150.697 | −3.903 |  |
| Cl 108 | 4.08 | −154.776 | −150.847 | −3.929 |  |
| Cl 102 | 4.09 | −154.454 | −150.690 | −3.764 |  |
| Cl 106 | 4.11 | −154.515 | −150.602 | −3.913 |  |
| Cl 111 | 4.14 | −154.495 | −150.692 | −3.803 |  |
| Na 48 | 4.21 | −54.997 | −50.722 | −4.275 |  |
| Cl 109 | 4.23 | −154.353 | −150.597 | −3.757 |  |
| K 116 | 4.27 | −87.477 | −83.045 | −4.432 |  |
| Cl 110 | 4.28 | −154.616 | −150.803 | −3.813 |  |
| Cl 112 | 4.52 | −154.883 | −151.013 | −3.870 |  |

The 64 inner atoms' mean shift is −4.363 eV, with a scatter of 0.099 about a slope that, if it went on, would drop 0.41 eV from the middle to a side.

No band edges are taken from this face, since its two sides differ, and its middle holds a field of about 0.09 V/Å, in a slab 9 Å thick. Its own highest filled level lies 3.87 and 4.46 eV under the vacuum below and above.

### The (001) face

The slab has 64 atoms in 1 repeat of the crystal, and as cut is 11.6 Å thick. No thicker one was run in DFT.

This is VASP's electrostatic energy of an electron, averaged over planes, on the slab's own zero. Each pair is a height above the slab's middle in Å and the energy in eV.

```
−13.10 2.845; −12.60 2.845; −12.10 2.845; −11.60 2.845; −11.10 2.845; −10.60 2.845; −10.10 2.846; −9.60 2.846; −9.10 2.846; −8.60 2.845; −8.10 2.841; −7.60 2.827; −7.10 2.758; −6.60 2.399; −6.10 0.438; −5.60 −3.806; −5.10 −4.450; −4.60 −4.814; −4.10 −5.362; −3.60 −3.513; −3.10 −3.007; −2.60 −5.383; −2.10 −4.033; −1.60 −3.508; −1.10 −3.427; −0.60 −4.388; −0.10 −3.890; 0.40 −3.429; 0.90 −4.146; 1.40 −3.809; 1.90 −3.615; 2.40 −3.541; 2.90 −4.177; 3.40 −4.384; 3.90 −4.946; 4.40 −4.279; 4.90 −2.747; 5.40 −4.179; 5.90 −1.431; 6.40 2.532; 6.90 3.436; 7.40 3.612; 7.90 3.647; 8.40 3.653; 8.90 3.654; 9.40 3.654; 9.90 3.653; 10.40 3.652; 10.90 3.651; 11.40 3.651; 11.90 3.651; 12.40 3.651; 12.90 3.650
```

The vacuum level, read 1.5 Å from the cell's edge, is 2.845 eV below the slab and 3.651 above it. It changes by 0.000 eV over the next 0.7 Å inward.

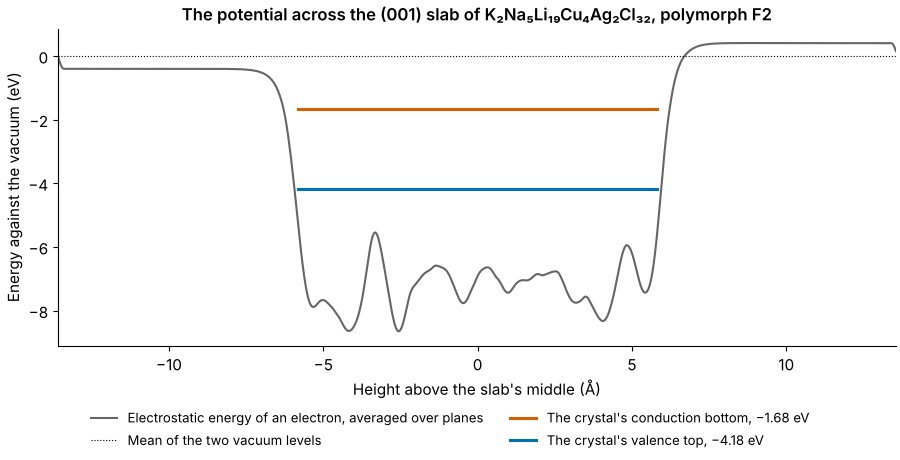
The potential across the (001) slab in r²SCAN+rVV10, with the crystal's band edges placed on it. The step at the cell's edge is the dipole correction.

VASP printed the potential at each atom's core, and the levels at the k-points of the slab's highest filled one and its lowest empty one:

```
 average (electrostatic) potential at core
       1 -47.2147       2 -47.2451       3 -47.0782       4 -47.0299       5 -47.0895
       6 -46.9403       7 -47.0482       8 -46.9780       9 -47.0795      10 -47.0999
      11 -47.1792      12 -47.0995      13 -46.8416      14 -47.0312      15 -46.7163
      16 -46.7591      17 -46.9558      18 -47.1161      19 -46.7051      20 -55.0172
      21 -54.6048      22 -54.5102      23 -54.9672      24 -55.0790      25-154.7811
      26-154.8282      27-154.7984      28-154.8205      29-154.8784      30-154.7907
      31-154.8483      32-154.7757      33-154.9467      34-154.6014      35-154.6934
      36-154.8655      37-154.6933      38-154.7182      39-154.6126      40-154.6873
      41-154.8442      42-154.5121      43-154.5643      44-154.7276      45-154.7984
      46-154.7097      47-154.8653      48-155.2504      49-154.7536      50-154.8161
      51-154.4580      52-154.1670      53-154.9799      54-154.2946      55-154.5018
      56-154.1947      57 -88.0741      58 -88.0579      59 -64.1985      60 -64.3168
      61 -63.7171      62 -64.0083      63 -99.5195      64-100.0607

 k-point     1 :       0.0000    0.0000    0.0000
  band No.  band energies     occupation 
    206      -1.1242      2.00000
    207      -1.0927      2.00000
    208      -0.7676      2.00000
    209       1.5168      0.00000
    210       1.5912      0.00000
    211       2.5891      0.00000
```

The potential at each atom's core, in eV, is compared with that at the same site of the crystal. The atoms marked as inner give the shift between the two zeros, and the others show how far the face's influence reaches.

| Atom | Height (Å) | In the slab | In the crystal | Shift | Inner |
| --- | --- | --- | --- | --- | --- |
| K 57 | −5.67 | −88.074 | −83.045 | −5.029 |  |
| Cl 25 | −5.60 | −154.781 | −151.059 | −3.723 |  |
| Cl 26 | −5.35 | −154.828 | −151.013 | −3.815 |  |
| K 58 | −5.12 | −88.058 | −83.018 | −5.040 |  |
| Cu 59 | −5.02 | −64.198 | −59.888 | −4.311 |  |
| Cl 27 | −4.66 | −154.798 | −151.132 | −3.666 |  |
| Cl 28 | −4.51 | −154.821 | −150.852 | −3.968 |  |
| Cu 60 | −4.09 | −64.317 | −60.077 | −4.240 |  |
| Cl 30 | −3.95 | −154.791 | −150.847 | −3.944 |  |
| Ag 63 | −3.94 | −99.519 | −95.356 | −4.164 |  |
| Na 20 | −3.89 | −55.017 | −50.827 | −4.190 |  |
| Cl 29 | −3.83 | −154.878 | −150.873 | −4.006 |  |
| Li 2 | −3.00 | −47.245 | −43.094 | −4.151 |  |
| Li 1 | −2.86 | −47.215 | −43.150 | −4.065 |  |
| Cl 32 | −2.83 | −154.776 | −150.412 | −4.364 |  |
| Cl 31 | −2.80 | −154.848 | −150.799 | −4.049 |  |
| Li 3 | −2.49 | −47.078 | −42.944 | −4.134 |  |
| Na 21 | −2.41 | −54.605 | −50.722 | −3.882 |  |
| Cl 34 | −2.36 | −154.601 | −150.597 | −4.005 |  |
| Cl 33 | −2.26 | −154.947 | −150.803 | −4.144 |  |
| Cl 35 | −1.59 | −154.693 | −150.737 | −3.957 | yes |
| Cl 36 | −1.56 | −154.865 | −150.672 | −4.193 | yes |
| Li 4 | −1.53 | −47.030 | −42.927 | −4.103 | yes |
| Li 5 | −1.52 | −47.090 | −43.048 | −4.041 | yes |
| Cl 37 | −0.84 | −154.693 | −150.697 | −3.996 | yes |
| Li 6 | −0.80 | −46.940 | −42.784 | −4.157 | yes |
| Li 7 | −0.77 | −47.048 | −42.941 | −4.107 | yes |
| Cl 38 | −0.75 | −154.718 | −150.692 | −4.026 | yes |
| Li 8 | −0.23 | −46.978 | −42.884 | −4.094 | yes |
| Cl 39 | −0.17 | −154.613 | −150.634 | −3.979 | yes |
| Cl 40 | −0.16 | −154.687 | −150.673 | −4.014 | yes |
| Na 22 | −0.10 | −54.510 | −50.487 | −4.023 | yes |
| Li 9 | 0.57 | −47.080 | −43.027 | −4.053 | yes |
| Li 10 | 0.57 | −47.100 | −43.011 | −4.089 | yes |
| Cl 41 | 0.64 | −154.844 | −150.665 | −4.179 | yes |
| Cl 42 | 0.66 | −154.512 | −150.602 | −3.910 | yes |
| Cl 43 | 1.28 | −154.564 | −150.677 | −3.887 | yes |
| Li 11 | 1.28 | −47.179 | −43.144 | −4.035 | yes |
| Cl 44 | 1.32 | −154.728 | −150.655 | −4.073 | yes |
| Li 12 | 1.33 | −47.099 | −43.079 | −4.020 | yes |
| Cl 45 | 1.95 | −154.798 | −150.831 | −3.968 | yes |
| Li 13 | 2.02 | −46.842 | −42.794 | −4.047 | yes |
| Li 14 | 2.02 | −47.031 | −43.045 | −3.986 | yes |
| Cl 46 | 2.08 | −154.710 | −150.690 | −4.019 | yes |
| Li 16 | 2.53 | −46.759 | −42.838 | −3.921 |  |
| Cl 47 | 2.64 | −154.865 | −150.780 | −4.086 |  |
| Cl 48 | 2.88 | −155.250 | −151.108 | −4.143 |  |
| Li 15 | 2.97 | −46.716 | −42.915 | −3.801 |  |
| Cl 49 | 3.26 | −154.754 | −150.446 | −4.308 |  |
| Cl 50 | 3.45 | −154.816 | −150.809 | −4.007 |  |
| Li 17 | 3.54 | −46.956 | −42.963 | −3.993 |  |
| Li 18 | 3.72 | −47.116 | −42.934 | −4.182 |  |
| Cu 61 | 3.90 | −63.717 | −59.866 | −3.852 |  |
| Li 19 | 4.10 | −46.705 | −42.854 | −3.851 |  |
| Cl 52 | 4.11 | −154.167 | −150.744 | −3.423 |  |
| Cl 51 | 4.13 | −154.458 | −150.662 | −3.796 |  |
| Ag 64 | 4.37 | −100.061 | −95.482 | −4.579 |  |
| Cu 62 | 4.65 | −64.008 | −59.870 | −4.138 |  |
| Cl 54 | 4.89 | −154.295 | −150.702 | −3.593 |  |
| Cl 53 | 5.48 | −154.980 | −150.689 | −4.291 |  |
| Cl 55 | 5.49 | −154.502 | −150.725 | −3.777 |  |
| Na 23 | 5.60 | −54.967 | −50.642 | −4.325 |  |
| Na 24 | 5.67 | −55.079 | −50.795 | −4.284 |  |
| Cl 56 | 5.68 | −154.195 | −150.678 | −3.516 |  |

The 24 inner atoms' mean shift is −4.040 eV, with a scatter of 0.071 about a slope that, if it went on, would drop 0.12 eV from the middle to a side.

So the crystal's valence top lies at 3.111 + (−4.040) = −0.929 eV on the slab's zero. The ionisation energy is 3.248 − (−0.929) = 4.177 eV, as the mean of 3.77 below and 4.58 above. The electron affinity is that less the gap, 4.177 − 2.500 = 1.677 eV.

At each point of the relaxation the driver returned the mean vacuum level and the held cores' mean potential, in eV.

| Point | Vacuum | Cores | Difference |
| --- | --- | --- | --- |
| 1 | 3.255 | −101.202 | 104.457 |
| 2 | 3.248 | −101.181 | 104.429 |

For both energies the error in eV is 0.071 for the inner cores' scatter, 0.118 for the field inside, 0.028 for the last step of the relaxation and 0.014 for the mesh, which combine as √(0.071² + 0.118² + 0.028² + 0.014²) = 0.141, with the mesh's taken from (010). The slab's highest filled level lies 0.16 eV above the crystal's valence top. Within the atoms' spheres it is 90% Cu d and 8% Cl p, with 97% on the 44% of the atoms that lie within 2.5 Å of the outermost. The slab's lowest empty level lies 0.05 eV below the crystal's conduction bottom. Within the atoms' spheres it is 23% Ag s, 21% Cl s and 16% Cl p, with 85% on the 44% of the atoms that lie within 2.5 Å of the outermost.

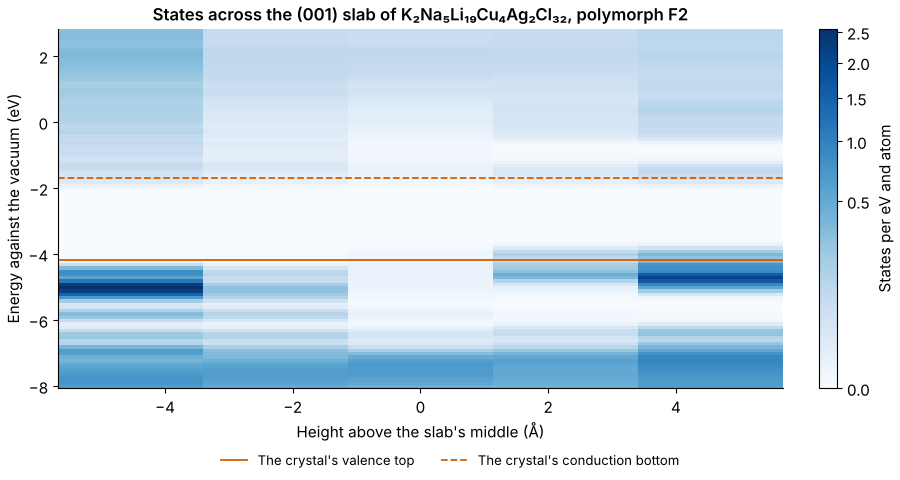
The density of states in slices across the (001) slab in r²SCAN+rVV10, counting only what lies within the atoms' spheres, with each atom shared between its two nearest slices. It comes from a 2×2×1 mesh with each level broadened by a Gaussian of 0.1 eV, so edges are blurred and a wide band can show false dips. The colour scale is stretched at its low end, so that faint states show.

These are the states per eV and atom near the edges, by slices of height in Å. Energies are in eV from the crystal's valence top.

| Energy | −5.7 to −3.4 | −3.4 to −1.1 | −1.1 to 1.1 | 1.1 to 3.4 | 3.4 to 5.7 |
| --- | --- | --- | --- | --- | --- |
| −2.44 | 0.114 | 0.061 | 0.014 | 0.022 | 0.100 |
| −2.24 | 0.226 | 0.125 | 0.028 | 0.070 | 0.266 |
| −2.04 | 0.011 | 0.007 | 0.003 | 0.023 | 0.092 |
| −1.84 | 0.068 | 0.027 | 0.001 | 0.000 | 0.001 |
| −1.64 | 0.320 | 0.129 | 0.004 | 0.001 | 0.000 |
| −1.44 | 0.030 | 0.012 | 0.000 | 0.000 | 0.000 |
| −1.24 | 0.195 | 0.045 | 0.000 | 0.000 | 0.000 |
| −1.04 | 1.468 | 0.223 | 0.001 | 0.000 | 0.028 |
| −0.84 | 2.562 | 0.290 | 0.002 | 0.007 | 0.552 |
| −0.64 | 1.170 | 0.076 | 0.003 | 0.138 | 1.619 |
| −0.44 | 0.821 | 0.123 | 0.004 | 0.450 | 1.626 |
| −0.24 | 0.358 | 0.031 | 0.004 | 0.204 | 0.796 |
| −0.04 | 0.004 | 0.000 | 0.002 | 0.088 | 0.367 |
| 0.16 | 0.000 | 0.000 | 0.002 | 0.153 | 0.352 |
| 0.36 | 0.000 | 0.000 | 0.000 | 0.019 | 0.043 |
| 0.56 | 0.000 | 0.000 | 0.000 | 0.000 | 0.000 |
| 0.76 | 0.000 | 0.000 | 0.000 | 0.000 | 0.000 |
| 0.96 | 0.000 | 0.000 | 0.000 | 0.000 | 0.000 |
| 1.16 | 0.000 | 0.000 | 0.000 | 0.000 | 0.000 |
| 1.36 | 0.000 | 0.000 | 0.000 | 0.000 | 0.000 |
| 1.56 | 0.000 | 0.000 | 0.000 | 0.000 | 0.000 |
| 1.76 | 0.000 | 0.000 | 0.000 | 0.000 | 0.000 |
| 1.96 | 0.000 | 0.000 | 0.000 | 0.000 | 0.000 |
| 2.16 | 0.000 | 0.000 | 0.000 | 0.000 | 0.000 |
| 2.36 | 0.019 | 0.004 | 0.001 | 0.005 | 0.018 |
| 2.56 | 0.033 | 0.008 | 0.002 | 0.018 | 0.066 |
| 2.76 | 0.070 | 0.021 | 0.003 | 0.022 | 0.083 |
| 2.96 | 0.055 | 0.017 | 0.001 | 0.002 | 0.009 |
| 3.16 | 0.062 | 0.007 | 0.000 | 0.000 | 0.000 |
| 3.36 | 0.064 | 0.009 | 0.000 | 0.000 | 0.000 |
| 3.56 | 0.095 | 0.014 | 0.001 | 0.001 | 0.003 |
| 3.76 | 0.091 | 0.013 | 0.002 | 0.014 | 0.047 |
| 3.96 | 0.115 | 0.017 | 0.005 | 0.023 | 0.075 |
| 4.16 | 0.128 | 0.017 | 0.009 | 0.032 | 0.093 |
| 4.36 | 0.143 | 0.019 | 0.009 | 0.031 | 0.094 |
| 4.56 | 0.165 | 0.027 | 0.012 | 0.039 | 0.129 |
| 4.76 | 0.147 | 0.034 | 0.016 | 0.033 | 0.111 |
| 4.96 | 0.186 | 0.053 | 0.032 | 0.031 | 0.072 |

### The (010) face

The slab has 64 atoms in 1 repeat of the crystal, and as cut is 8.5 Å thick. No thicker one was run in DFT.

This is VASP's electrostatic energy of an electron, averaged over planes, on the slab's own zero. Each pair is a height above the slab's middle in Å and the energy in eV.

```
−11.53 3.315; −11.03 3.315; −10.53 3.315; −10.03 3.315; −9.53 3.315; −9.03 3.315; −8.53 3.315; −8.03 3.316; −7.53 3.316; −7.03 3.314; −6.53 3.307; −6.03 3.270; −5.53 3.084; −5.03 2.164; −4.53 −1.956; −4.03 −4.370; −3.53 −3.098; −3.03 −5.298; −2.53 −5.684; −2.03 −5.757; −1.53 −4.142; −1.03 −3.503; −0.53 −5.573; −0.03 −3.498; 0.47 −5.792; 0.97 −4.593; 1.47 −4.498; 1.97 −3.947; 2.47 −4.662; 2.97 −5.916; 3.47 −4.363; 3.97 −5.095; 4.47 −2.748; 4.97 1.249; 5.47 2.446; 5.97 2.666; 6.47 2.707; 6.97 2.716; 7.47 2.717; 7.97 2.718; 8.47 2.718; 8.97 2.718; 9.47 2.718; 9.97 2.717; 10.47 2.717; 10.97 2.717; 11.47 2.717
```

The vacuum level, read 1.5 Å from the cell's edge, is 3.315 eV below the slab and 2.717 above it. It changes by 0.001 eV over the next 0.7 Å inward.

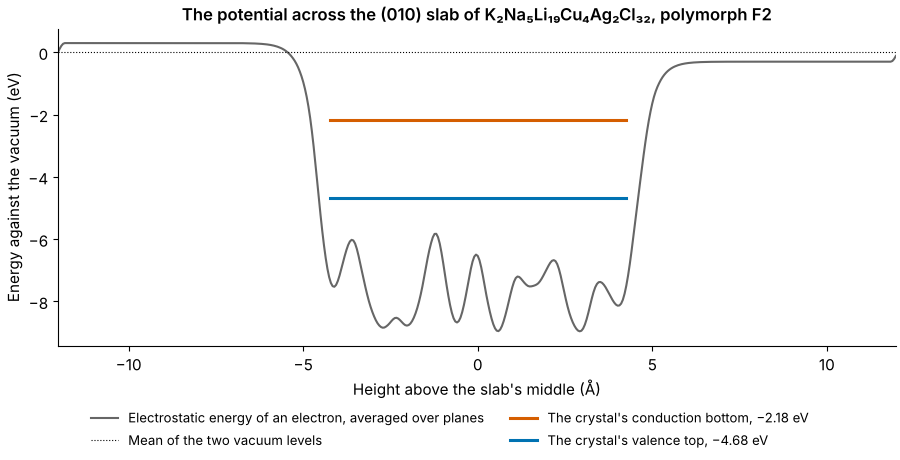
The potential across the (010) slab in r²SCAN+rVV10, with the crystal's band edges placed on it. The step at the cell's edge is the dipole correction.

VASP printed the potential at each atom's core, and the levels at the k-points of the slab's highest filled one and its lowest empty one:

```
 average (electrostatic) potential at core
       1 -47.4459       2 -47.9107       3 -47.4723       4 -47.4964       5 -47.5897
       6 -47.7411       7 -47.7478       8 -47.8548       9 -47.7245      10 -47.8498
      11 -47.7132      12 -48.0490      13 -47.7199      14 -47.6427      15 -47.6217
      16 -47.5420      17 -47.6371      18 -47.5672      19 -47.9172      20 -55.8559
      21 -55.4249      22 -55.4614      23 -55.2537      24 -55.5778      25-154.2102
      26-154.5662      27-154.9296      28-154.8260      29-155.5165      30-155.2360
      31-155.2829      32-155.7162      33-155.4702      34-155.3914      35-155.5031
      36-155.5595      37-155.6002      38-155.5062      39-155.4007      40-155.8668
      41-155.4713      42-155.3782      43-155.7713      44-155.2995      45-155.5676
      46-155.9473      47-155.5117      48-155.5213      49-155.1667      50-155.3123
      51-154.9225      52-155.6711      53-154.9954      54-154.9993      55-155.4721
      56-155.2018      57 -87.8023      58 -88.6082      59 -65.1763      60 -64.7070
      61 -64.9135      62 -65.0103      63 -99.8981      64-100.3120

 k-point     4 :       0.5000    0.5000    0.0000
  band No.  band energies     occupation 
    206      -1.9733      2.00000
    207      -1.9278      2.00000
    208      -1.7721      2.00000
    209       1.0161      0.00000
    210       1.5463      0.00000
    211       1.8730      0.00000

 k-point     1 :       0.0000    0.0000    0.0000
  band No.  band energies     occupation 
    206      -1.9731      2.00000
    207      -1.9185      2.00000
    208      -1.7764      2.00000
    209       0.8104      0.00000
    210       1.3395      0.00000
    211       2.0662      0.00000
```

The potential at each atom's core, in eV, is compared with that at the same site of the crystal. The atoms marked as inner give the shift between the two zeros, and the others show how far the face's influence reaches.

| Atom | Height (Å) | In the slab | In the crystal | Shift | Inner |
| --- | --- | --- | --- | --- | --- |
| Cl 25 | −4.31 | −154.210 | −150.873 | −3.337 |  |
| Cl 27 | −4.20 | −154.930 | −150.697 | −4.232 |  |
| Cl 26 | −4.18 | −154.566 | −150.689 | −3.878 |  |
| Na 20 | −4.18 | −55.856 | −50.722 | −5.133 |  |
| Cl 28 | −4.09 | −154.826 | −150.690 | −4.136 |  |
| Li 2 | −3.81 | −47.911 | −43.011 | −4.900 |  |
| Li 1 | −3.77 | −47.446 | −42.934 | −4.512 |  |
| Cl 29 | −3.30 | −155.517 | −150.744 | −4.772 |  |
| Na 21 | −3.05 | −55.425 | −50.487 | −4.938 |  |
| Cu 59 | −3.02 | −65.176 | −59.888 | −5.289 |  |
| Li 3 | −2.99 | −47.472 | −43.094 | −4.378 |  |
| Cl 30 | −2.98 | −155.236 | −150.737 | −4.499 |  |
| Na 22 | −2.97 | −55.461 | −50.642 | −4.819 |  |
| Li 4 | −2.95 | −47.496 | −42.838 | −4.659 |  |
| Cl 31 | −2.84 | −155.283 | −150.655 | −4.628 |  |
| Cl 32 | −2.49 | −155.716 | −151.013 | −4.703 |  |
| Cl 33 | −2.36 | −155.470 | −151.132 | −4.338 |  |
| Li 5 | −2.03 | −47.590 | −42.941 | −4.649 |  |
| Na 23 | −2.01 | −55.254 | −50.827 | −4.427 |  |
| Cl 35 | −1.92 | −155.503 | −150.803 | −4.700 |  |
| Cl 34 | −1.77 | −155.391 | −150.665 | −4.726 |  |
| Li 6 | −1.75 | −47.741 | −43.045 | −4.696 | yes |
| Ag 63 | −1.75 | −99.898 | −95.482 | −4.416 | yes |
| Cl 36 | −1.67 | −155.560 | −150.809 | −4.750 | yes |
| Cl 37 | −0.80 | −155.600 | −150.799 | −4.801 | yes |
| Cu 60 | −0.74 | −64.707 | −60.077 | −4.630 | yes |
| Li 7 | −0.67 | −47.748 | −43.048 | −4.700 | yes |
| Li 8 | −0.60 | −47.855 | −43.144 | −4.711 | yes |
| Cl 38 | −0.57 | −155.506 | −150.725 | −4.781 | yes |
| Cl 39 | −0.56 | −155.401 | −150.673 | −4.728 | yes |
| Cl 40 | −0.55 | −155.867 | −151.108 | −4.759 | yes |
| Cu 61 | −0.15 | −64.913 | −59.866 | −5.048 | yes |
| K 57 | 0.43 | −87.802 | −83.045 | −4.758 | yes |
| Cl 41 | 0.44 | −155.471 | −150.692 | −4.779 | yes |
| Cl 42 | 0.50 | −155.378 | −150.847 | −4.531 | yes |
| Li 9 | 0.51 | −47.724 | −42.944 | −4.781 | yes |
| Li 10 | 0.57 | −47.850 | −43.027 | −4.823 | yes |
| Cl 43 | 0.58 | −155.771 | −150.831 | −4.941 | yes |
| Li 11 | 0.76 | −47.713 | −42.963 | −4.750 | yes |
| Cl 44 | 0.98 | −155.299 | −150.702 | −4.598 | yes |
| Cl 45 | 1.37 | −155.568 | −150.852 | −4.715 | yes |
| Li 12 | 1.61 | −48.049 | −43.150 | −4.899 | yes |
| Cl 46 | 1.62 | −155.947 | −150.672 | −5.275 | yes |
| Li 13 | 1.73 | −47.720 | −42.884 | −4.836 | yes |
| Cl 47 | 1.75 | −155.512 | −150.677 | −4.835 | yes |
| Na 24 | 1.82 | −55.578 | −50.795 | −4.783 |  |
| Li 14 | 2.16 | −47.643 | −42.915 | −4.728 |  |
| Cl 48 | 2.23 | −155.521 | −150.662 | −4.859 |  |
| Li 15 | 2.67 | −47.622 | −42.784 | −4.838 |  |
| Cl 50 | 2.76 | −155.312 | −150.602 | −4.710 |  |
| Cl 49 | 2.81 | −155.167 | −150.597 | −4.570 |  |
| Li 16 | 2.82 | −47.542 | −42.794 | −4.748 |  |
| Ag 64 | 2.88 | −100.312 | −95.356 | −4.956 |  |
| Cl 51 | 2.96 | −154.923 | −150.446 | −4.477 |  |
| Cu 62 | 3.15 | −65.010 | −59.870 | −5.140 |  |
| Cl 52 | 3.38 | −155.671 | −151.059 | −4.613 |  |
| Li 17 | 3.65 | −47.637 | −42.927 | −4.710 |  |
| Li 18 | 3.75 | −47.567 | −43.079 | −4.488 |  |
| Cl 53 | 3.88 | −154.995 | −150.412 | −4.584 |  |
| Li 19 | 3.91 | −47.917 | −42.854 | −5.063 |  |
| Cl 54 | 3.95 | −154.999 | −150.634 | −4.365 |  |
| Cl 55 | 4.19 | −155.472 | −150.678 | −4.794 |  |
| K 58 | 4.34 | −88.608 | −83.018 | −5.590 |  |
| Cl 56 | 4.41 | −155.202 | −150.780 | −4.422 |  |

The 24 inner atoms' mean shift is −4.773 eV, with a scatter of 0.145 about a slope that, if it went on, would drop 0.30 eV from the middle to a side.

So the crystal's valence top lies at 3.111 + (−4.773) = −1.662 eV on the slab's zero. The ionisation energy is 3.016 − (−1.662) = 4.678 eV, as the mean of 4.98 below and 4.38 above. The electron affinity is that less the gap, 4.678 − 2.500 = 2.178 eV.

To test the mesh, the slab's starting geometry is run on 2×2×1 and on 3×3×1. The cores' potentials and the planar averages, on each in turn:

```
 average (electrostatic) potential at core
       1 -47.3769       2 -47.8898       3 -47.3445       4 -47.4472       5 -47.6002
       6 -47.7816       7 -47.7652       8 -47.8658       9 -47.7510      10 -47.8402
      11 -47.7129      12 -48.0533      13 -47.7408      14 -47.6345      15 -47.5970
      16 -47.5178      17 -47.6328      18 -47.5841      19 -47.9006      20 -55.9395
      21 -55.4319      22 -55.4751      23 -55.3470      24 -55.5520      25-154.6365
      26-154.4791      27-154.7709      28-154.8927      29-155.3317      30-155.2411
      31-155.2663      32-155.5582      33-155.4639      34-155.3990      35-155.5211
      36-155.6064      37-155.6010      38-155.4572      39-155.4437      40-155.8226
      41-155.4499      42-155.4049      43-155.7591      44-155.3023      45-155.5860
      46-155.9084      47-155.5118      48-155.5018      49-155.1948      50-155.3224
      51-154.9200      52-155.6908      53-154.9901      54-155.0009      55-155.4544
      56-155.2049      57 -87.7830      58 -88.6229      59 -64.7916      60 -64.7067
      61 -64.7961      62 -65.0378      63 -99.8538      64-100.3073

−10.53 3.308; −9.03 3.308; −7.53 3.309; −6.03 3.268; −4.53 −2.098; −3.03 −5.372; −1.53 −4.073; −0.03 −3.492; 1.47 −4.517; 2.97 −5.857; 4.47 −2.797; 5.97 2.667; 7.47 2.713; 8.97 2.711; 10.47 2.711

 average (electrostatic) potential at core
       1 -47.3818       2 -47.8938       3 -47.3509       4 -47.4536       5 -47.6071
       6 -47.7889       7 -47.7734       8 -47.8742       9 -47.7599      10 -47.8487
      11 -47.7226      12 -48.0613      13 -47.7489      14 -47.6431      15 -47.6044
      16 -47.5261      17 -47.6385      18 -47.5907      19 -47.9079      20 -55.9446
      21 -55.4376      22 -55.4829      23 -55.3550      24 -55.5620      25-154.6412
      26-154.4842      27-154.7747      28-154.8963      29-155.3386      30-155.2465
      31-155.2718      32-155.5670      33-155.4739      34-155.4042      35-155.5306
      36-155.6153      37-155.6079      38-155.4686      39-155.4506      40-155.8325
      41-155.4562      42-155.4149      43-155.7667      44-155.3123      45-155.5947
      46-155.9166      47-155.5185      48-155.5110      49-155.2024      50-155.3282
      51-154.9277      52-155.6982      53-154.9947      54-155.0057      55-155.4601
      56-155.2094      57 -87.7929      58 -88.6276      59 -64.7983      60 -64.7157
      61 -64.8053      62 -65.0454      63 -99.8596      64-100.3129

−10.53 3.314; −9.03 3.315; −7.53 3.317; −6.03 3.271; −4.53 −2.101; −3.03 −5.379; −1.53 −4.081; −0.03 −3.501; 1.47 −4.526; 2.97 −5.865; 4.47 −2.802; 5.97 2.669; 7.47 2.719; 8.97 2.718; 10.47 2.717
```

The vacuum level less the inner cores' mean is 3.010 − (−106.938) = 109.948 eV on the first, and 3.016 − (−106.946) = 109.962 on the second.

At each point of the relaxation the driver returned the mean vacuum level and the held cores' mean potential, in eV.

| Point | Vacuum | Cores | Difference |
| --- | --- | --- | --- |
| 1 | 3.010 | −106.938 | 109.948 |
| 2 | 3.016 | −106.942 | 109.958 |

For both energies the error in eV is 0.145 for the inner cores' scatter, 0.295 for the field inside, 0.010 for the last step of the relaxation and 0.014 for the mesh, which combine as √(0.145² + 0.295² + 0.010² + 0.014²) = 0.329. The slab's highest filled level lies 0.11 eV below the crystal's valence top. Within the atoms' spheres it is 87% Cu d and 9% Cl p, with 8% on the 59% of the atoms that lie within 2.5 Å of the outermost. The slab's lowest empty level lies 0.03 eV below the crystal's conduction bottom. Within the atoms' spheres it is 31% Ag s, 20% Cl s and 20% Cl p, with 73% on the 59% of the atoms that lie within 2.5 Å of the outermost.

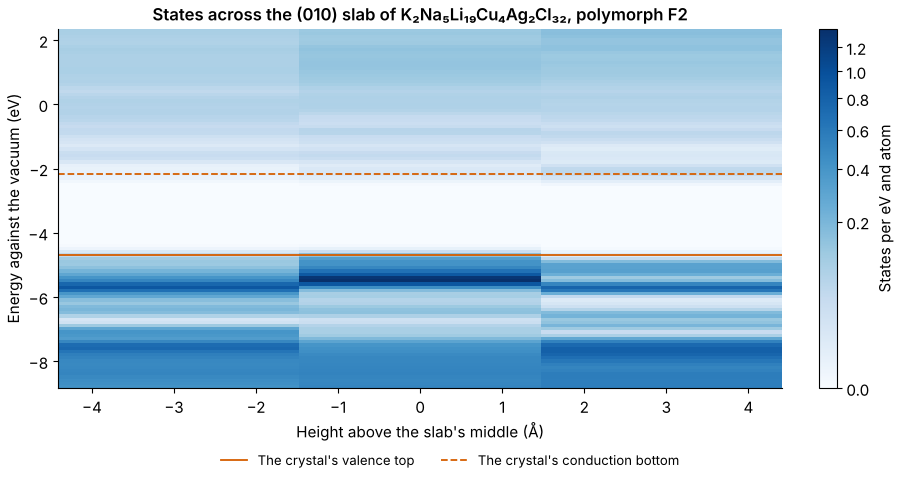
The density of states in slices across the (010) slab in r²SCAN+rVV10, counting only what lies within the atoms' spheres, with each atom shared between its two nearest slices. It comes from a 2×2×1 mesh with each level broadened by a Gaussian of 0.1 eV, so edges are blurred and a wide band can show false dips. The colour scale is stretched at its low end, so that faint states show.

These are the states per eV and atom near the edges, by slices of height in Å. Energies are in eV from the crystal's valence top.

| Energy | −4.4 to −1.5 | −1.5 to 1.5 | 1.5 to 4.4 |
| --- | --- | --- | --- |
| −2.31 | 0.292 | 0.093 | 0.118 |
| −2.11 | 0.023 | 0.034 | 0.145 |
| −1.91 | 0.078 | 0.086 | 0.216 |
| −1.71 | 0.200 | 0.150 | 0.069 |
| −1.51 | 0.129 | 0.075 | 0.015 |
| −1.31 | 0.281 | 0.100 | 0.048 |
| −1.11 | 0.670 | 0.173 | 0.614 |
| −0.91 | 0.755 | 0.929 | 0.508 |
| −0.71 | 0.404 | 1.288 | 0.115 |
| −0.51 | 0.211 | 0.660 | 0.324 |
| −0.31 | 0.124 | 0.415 | 0.310 |
| −0.11 | 0.106 | 0.337 | 0.048 |
| 0.09 | 0.011 | 0.033 | 0.001 |
| 0.29 | 0.000 | 0.000 | 0.000 |
| 0.49 | 0.000 | 0.000 | 0.000 |
| 0.69 | 0.000 | 0.000 | 0.000 |
| 0.89 | 0.000 | 0.000 | 0.000 |
| 1.09 | 0.000 | 0.000 | 0.000 |
| 1.29 | 0.000 | 0.000 | 0.000 |
| 1.49 | 0.000 | 0.000 | 0.000 |
| 1.69 | 0.000 | 0.000 | 0.000 |
| 1.89 | 0.000 | 0.000 | 0.000 |
| 2.09 | 0.000 | 0.000 | 0.000 |
| 2.29 | 0.000 | 0.001 | 0.004 |
| 2.49 | 0.003 | 0.011 | 0.044 |
| 2.69 | 0.002 | 0.011 | 0.051 |
| 2.89 | 0.013 | 0.016 | 0.009 |
| 3.09 | 0.039 | 0.047 | 0.014 |
| 3.29 | 0.018 | 0.023 | 0.007 |
| 3.49 | 0.016 | 0.029 | 0.025 |
| 3.69 | 0.028 | 0.039 | 0.051 |
| 3.89 | 0.049 | 0.066 | 0.042 |
| 4.09 | 0.050 | 0.033 | 0.037 |
| 4.29 | 0.067 | 0.044 | 0.056 |
| 4.49 | 0.076 | 0.074 | 0.071 |
| 4.69 | 0.076 | 0.083 | 0.070 |
| 4.89 | 0.071 | 0.082 | 0.082 |

### The hybrid's correction

A semilocal functional usually puts a crystal's filled levels too high and its gap too narrow. The effect of the hybrid HSE06 is found on a thin slab of 64 atoms cut on (1 0 −1) and relaxed in PET-MAD, and on the crystal. Each is run in both functionals at one geometry, cutoff (500 eV) and mesh, so that those errors cancel. The slab gives the move of the valence top against the vacuum, and the crystal the change of the gap.

The thin slab in r²SCAN+rVV10, with its cycles, its levels at the two edges and its planar average:

```
       N       E                     dE             d eps       ncg     rms          rms(c)
DAV:   1    -0.483689690234E+03   -0.48369E+03   -0.11685E-03  1485   0.191E-01    0.520E-02
DAV:   2    -0.483689709848E+03   -0.19614E-04   -0.77260E-04  1605   0.670E-02    0.394E-02
DAV:   3    -0.483689682455E+03    0.27393E-04   -0.16440E-05   915   0.291E-02    0.323E-02
DAV:   4    -0.483689633001E+03    0.49454E-04   -0.16126E-04  1350   0.613E-02    0.159E-02
DAV:   5    -0.483689645406E+03   -0.12405E-04   -0.73301E-05  1305   0.253E-02
   1 F= -.48368965E+03 E0= -.48368965E+03  d E =-.168401E-64

 k-point     2 :       0.5000    0.0000    0.0000
  band No.  band energies     occupation 
    206      -2.0941      2.00000
    207      -2.0419      2.00000
    208      -1.9962      2.00000
    209       0.9914      0.00000
    210       1.2016      0.00000
    211       1.6574      0.00000

 k-point     1 :       0.0000    0.0000    0.0000
  band No.  band energies     occupation 
    206      -2.0677      2.00000
    207      -2.0417      2.00000
    208      -2.0109      2.00000
    209       0.5888      0.00000
    210       1.0390      0.00000
    211       1.6095      0.00000

−10.50 2.321; −10.00 2.321; −9.50 2.322; −9.00 2.322; −8.50 2.322; −8.00 2.322; −7.50 2.322; −7.00 2.322; −6.50 2.321; −6.00 2.320; −5.50 2.314; −5.00 2.285; −4.50 2.142; −4.00 1.399; −3.50 −1.460; −3.00 −3.255; −2.50 −4.159; −2.00 −6.392; −1.50 −7.241; −1.00 −4.890; −0.50 −4.851; 0.00 −5.116; 0.50 −4.350; 1.00 −5.694; 1.50 −5.788; 2.00 −4.789; 2.50 −5.406; 3.00 −3.986; 3.50 −1.203; 4.00 1.564; 4.50 2.367; 5.00 2.533; 5.50 2.566; 6.00 2.573; 6.50 2.575; 7.00 2.575; 7.50 2.575; 8.00 2.575; 8.50 2.575; 9.00 2.575; 9.50 2.575; 10.00 2.575; 10.50 2.575
```

The crystal in r²SCAN+rVV10:

```
       N       E                     dE             d eps       ncg     rms          rms(c)
DAV:   1    -0.489309053198E+03   -0.48931E+03   -0.11589E+01  2280   0.108E+01    0.694E+00
DAV:   2    -0.489198170536E+03    0.11088E+00   -0.25725E+00  2970   0.964E+00    0.437E+00
DAV:   3    -0.489191984473E+03    0.61861E-02   -0.54186E-01  3135   0.357E+00    0.276E+00
DAV:   4    -0.489198222921E+03   -0.62384E-02   -0.68405E-02  3375   0.151E+00    0.565E-01
DAV:   5    -0.489198696368E+03   -0.47345E-03   -0.36045E-02  3495   0.753E-01    0.332E-01
DAV:   6    -0.489198292694E+03    0.40367E-03   -0.37331E-03  3765   0.262E-01    0.224E-01
DAV:   7    -0.489197895498E+03    0.39720E-03   -0.93944E-04  3120   0.111E-01    0.124E-01
DAV:   8    -0.489197719248E+03    0.17625E-03   -0.42844E-04  3285   0.109E-01    0.504E-02
DAV:   9    -0.489197688830E+03    0.30418E-04   -0.16342E-04  3120   0.473E-02    0.456E-02
DAV:  10    -0.489197674773E+03    0.14058E-04   -0.12699E-04  3015   0.371E-02
   1 F= -.48919767E+03 E0= -.48919767E+03  d E =-.547274E-14

 k-point     1 :       0.0000    0.0000    0.0000
  band No.  band energies     occupation 
    206       3.0047      2.00000
    207       3.0932      2.00000
    208       3.1208      2.00000
    209       5.6101      0.00000
    210       6.5301      0.00000
    211       7.0413      0.00000
```

The thin slab in HSE06, with its cycles, its levels at the two edges and its planar average:

```
       N       E                     dE             d eps       ncg     rms          rms(c)
DAV:   1    -0.286940024024E+03   -0.28694E+03   -0.97197E+00  1890   0.130E+01    0.821E+00
DAV:   2    -0.286844769457E+03    0.95255E-01   -0.14958E+00  1590   0.795E+00    0.633E+00
DAV:   3    -0.286815100003E+03    0.29669E-01   -0.13493E+00  1830   0.648E+00    0.427E+00
DAV:   4    -0.286855481876E+03   -0.40382E-01   -0.10736E+00  1350   0.646E+00    0.299E+00
DAV:   5    -0.286790687799E+03    0.64794E-01   -0.19288E-01  1410   0.383E+00    0.650E-01
DAV:   6    -0.286793783174E+03   -0.30954E-02   -0.87030E-02  1860   0.114E+00    0.424E-01
DAV:   7    -0.286794959772E+03   -0.11766E-02   -0.71700E-03  1500   0.268E-01    0.406E-01
DAV:   8    -0.286793513627E+03    0.14461E-02   -0.61789E-03  1800   0.549E-01    0.207E-01
DAV:   9    -0.286793872473E+03   -0.35885E-03   -0.36799E-03  1590   0.243E-01    0.824E-02
DAV:  10    -0.286794247096E+03   -0.37462E-03   -0.10527E-03  1920   0.195E-01    0.152E-01
DAV:  11    -0.286793991000E+03    0.25610E-03   -0.32246E-04  1620   0.119E-01    0.108E-01
DAV:  12    -0.286793880002E+03    0.11100E-03   -0.93804E-04  1860   0.161E-01    0.337E-02
DAV:  13    -0.286793970344E+03   -0.90342E-04   -0.17460E-04  1410   0.303E-02    0.127E-02
DAV:  14    -0.286794015989E+03   -0.45644E-04   -0.97820E-06   960   0.124E-02    0.110E-02
DAV:  15    -0.286794131799E+03   -0.11581E-03   -0.14158E-05   900   0.217E-02    0.146E-02
DAV:  16    -0.286794213196E+03   -0.81397E-04   -0.73731E-05  1350   0.529E-02    0.108E-02
DAV:  17    -0.286794238654E+03   -0.25459E-04   -0.33205E-05  1260   0.148E-02    0.183E-02
DAV:  18    -0.286794249745E+03   -0.11091E-04   -0.23786E-06   930   0.751E-03    0.181E-02
DAV:  19    -0.286794296166E+03   -0.46421E-04   -0.11033E-05   870   0.207E-02    0.897E-03
DAV:  20    -0.286794336690E+03   -0.40524E-04   -0.28999E-05   930   0.296E-02    0.771E-03
DAV:  21    -0.286794341495E+03   -0.48052E-05   -0.11136E-05  1110   0.941E-03
   1 F= -.28679434E+03 E0= -.28679434E+03  d E =-.363435E-35

 k-point     2 :       0.5000    0.0000    0.0000
  band No.  band energies     occupation 
    206      -3.2776      2.00000
    207      -3.2252      2.00000
    208      -3.1766      2.00000
    209       1.1904      0.00000
    210       1.4335      0.00000
    211       1.7015      0.00000

 k-point     1 :       0.0000    0.0000    0.0000
  band No.  band energies     occupation 
    206      -3.2370      2.00000
    207      -3.2324      2.00000
    208      -3.1868      2.00000
    209       0.7463      0.00000
    210       1.2599      0.00000
    211       1.6291      0.00000

−10.50 2.313; −10.00 2.313; −9.50 2.313; −9.00 2.313; −8.50 2.313; −8.00 2.313; −7.50 2.313; −7.00 2.312; −6.50 2.312; −6.00 2.310; −5.50 2.304; −5.00 2.276; −4.50 2.134; −4.00 1.398; −3.50 −1.447; −3.00 −3.230; −2.50 −4.132; −2.00 −6.359; −1.50 −7.203; −1.00 −4.860; −0.50 −4.822; 0.00 −5.099; 0.50 −4.339; 1.00 −5.674; 1.50 −5.765; 2.00 −4.770; 2.50 −5.384; 3.00 −3.975; 3.50 −1.202; 4.00 1.550; 4.50 2.353; 5.00 2.518; 5.50 2.552; 6.00 2.559; 6.50 2.560; 7.00 2.561; 7.50 2.561; 8.00 2.561; 8.50 2.561; 9.00 2.561; 9.50 2.561; 10.00 2.561; 10.50 2.562
```

The crystal in HSE06:

```
       N       E                     dE             d eps       ncg     rms          rms(c)
DAV:   1    -0.288896335638E+03   -0.28890E+03   -0.88032E+00  3750   0.132E+01    0.815E+00
DAV:   2    -0.288797677402E+03    0.98658E-01   -0.15009E+00  3210   0.795E+00    0.627E+00
DAV:   3    -0.288770445971E+03    0.27231E-01   -0.11945E+00  3330   0.631E+00    0.418E+00
DAV:   4    -0.288812889972E+03   -0.42444E-01   -0.96941E-01  2670   0.610E+00    0.297E+00
DAV:   5    -0.288748394474E+03    0.64495E-01   -0.19228E-01  2910   0.382E+00    0.581E-01
DAV:   6    -0.288753559968E+03   -0.51655E-02   -0.73416E-02  3570   0.903E-01    0.437E-01
DAV:   7    -0.288754468770E+03   -0.90880E-03   -0.45908E-03  3000   0.196E-01    0.432E-01
DAV:   8    -0.288752824745E+03    0.16440E-02   -0.80465E-03  3180   0.654E-01    0.243E-01
DAV:   9    -0.288753112296E+03   -0.28755E-03   -0.48619E-03  3240   0.328E-01    0.116E-01
DAV:  10    -0.288753295374E+03   -0.18308E-03   -0.55642E-04  3450   0.940E-02    0.148E-01
DAV:  11    -0.288753016544E+03    0.27883E-03   -0.22983E-04  2640   0.103E-01    0.101E-01
DAV:  12    -0.288752825039E+03    0.19150E-03   -0.14350E-03  3690   0.221E-01    0.215E-02
DAV:  13    -0.288752881625E+03   -0.56586E-04   -0.26270E-04  3090   0.684E-02    0.136E-02
DAV:  14    -0.288752896415E+03   -0.14790E-04   -0.57534E-05  2850   0.456E-02    0.291E-02
DAV:  15    -0.288752884484E+03    0.11931E-04   -0.17618E-05  1620   0.351E-02    0.170E-02
DAV:  16    -0.288752880431E+03    0.40532E-05   -0.48854E-05  1980   0.470E-02
   1 F= -.28875288E+03 E0= -.28875288E+03  d E =-.498683E-16

 k-point     1 :       0.0000    0.0000    0.0000
  band No.  band energies     occupation 
    206       1.7772      2.00000
    207       1.9065      2.00000
    208       1.9557      2.00000
    209       5.8834      0.00000
    210       6.8612      0.00000
    211       7.4132      0.00000
```

| eV | r²SCAN+rVV10 | HSE06 |
| --- | --- | --- |
| Slab (2×1×1): vacuum level | 2.449 | 2.437 |
| Slab: highest filled level | −1.996 | −3.177 |
| Slab: their difference | 4.445 | 5.614 |
| Crystal (2×2×1): highest filled level | 3.121 | 1.956 |
| Crystal: lowest empty level | 5.610 | 5.883 |
| Crystal: gap on that mesh | 2.489 | 3.927 |

HSE06 changes the ionisation energy by 5.614 − 4.445 = +1.169 eV, and the gap by +1.438 eV, to 3.94. The electron affinity therefore changes by −0.269 eV. These changes are applied to every face, which assumes that the thin slab's levels respond as the crystal's do. As a test, the thin slab's own gap goes from 2.585 to 3.923 eV, a change that differs from the crystal's by 0.100 eV. That is taken as the error of the shift, though it tests the gap and not the valence top alone.

### The alignment

| Face | Ionisation energy, r²SCAN+rVV10 (eV) | Electron affinity (eV) | Ionisation energy, shifted by HSE06 (eV) | Electron affinity (eV) |
| --- | --- | --- | --- | --- |
| (001) | 4.18 | 1.68 | 5.35 | 1.41 |
| (010) | 4.68 | 2.18 | 5.85 | 1.91 |

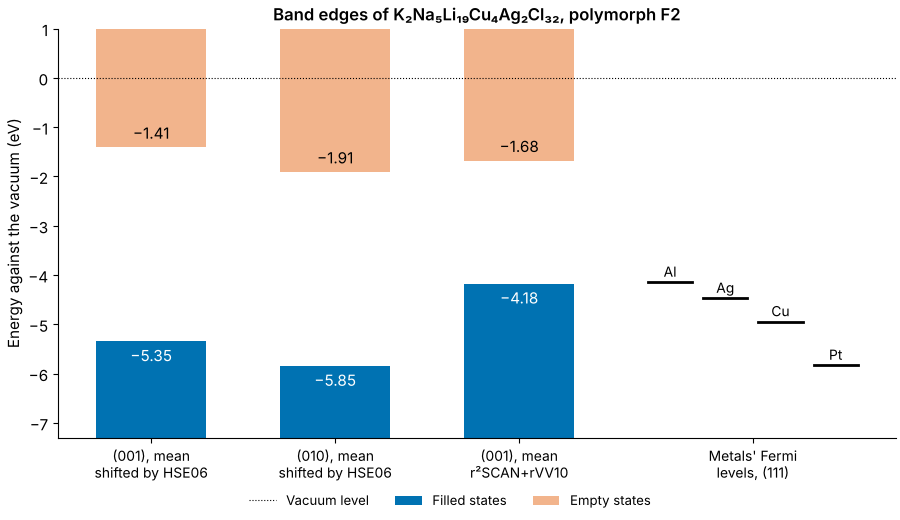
The band edges against the vacuum, face by face, beside the Fermi levels of metals as calculated in r²SCAN+rVV10. A mean is that of a slab's two unlike sides.

In r²SCAN+rVV10 the (001) slab has a filled level 0.16 eV above the valence top, with 97% of it on the outer 44% of the atoms.

By the Schottky–Mott rule a metal of work function Φ has a barrier of Φ less the affinity for electrons, and of the ionisation energy less Φ for holes. A negative barrier means that carriers spill in. Real interfaces have states of their own, which draw the barriers toward a common value. The metals' work functions come from (111) slabs, calculated in r²SCAN+rVV10 by the same method. For each, the Fermi level and the planar average were:

```
Al, 9 layers, 20×20×1 mesh

 E-fermi :   4.0038     XC(G=0):  -7.6679     alpha+bet : -9.9940

−14.64 8.146; −13.14 8.146; −11.64 8.032; −10.14 3.371; −8.64 −3.695; −7.14 −11.490; −5.64 3.044; −4.14 −6.661; −2.64 −9.401; −1.14 3.188; 0.36 −9.142; 1.86 −6.858; 3.36 3.047; 4.86 −11.383; 6.36 −4.547; 7.86 2.814; 9.36 −13.411; 10.86 7.278; 12.36 8.130; 13.86 8.147; 15.36 8.145
```

So Al has 8.146 − (4.004) = 4.14 eV.

```
Ag, 9 layers, 20×20×1 mesh

 E-fermi :   3.0705     XC(G=0):  -8.9833     alpha+bet : -6.3007

−15.12 7.538; −13.62 7.537; −12.12 7.489; −10.62 5.384; −9.12 −10.134; −7.62 −4.396; −6.12 2.654; −4.62 −13.264; −3.12 0.235; −1.62 −0.237; −0.12 −13.071; 1.38 2.918; 2.88 −5.026; 4.38 −9.917; 5.88 3.656; 7.38 −9.875; 8.88 −4.741; 10.38 3.585; 11.88 7.450; 13.38 7.536; 14.88 7.538
```

So Ag has 7.538 − (3.070) = 4.47 eV.

```
Cu, 10 layers, 22×22×1 mesh

 E-fermi :   1.7365     XC(G=0):  -9.4817     alpha+bet : -7.3724

−14.81 6.679; −13.31 6.674; −11.81 6.627; −10.31 4.255; −8.81 −5.879; −7.31 −8.695; −5.81 −1.137; −4.31 0.255; −2.81 −7.567; −1.31 −7.301; 0.19 0.661; 1.69 −1.623; 3.19 −9.003; 4.69 −5.147; 6.19 1.355; 7.69 −3.765; 9.19 −9.046; 10.69 5.743; 12.19 6.656; 13.69 6.675; 15.19 6.680
```

So Cu has 6.679 − (1.736) = 4.94 eV.

```
Pt, 9 layers, 20×20×1 mesh

 E-fermi :   4.3449     XC(G=0): -10.1580     alpha+bet : -9.2344

−14.69 10.172; −13.19 10.170; −11.69 10.127; −10.19 6.765; −8.69 −10.223; −7.19 −10.721; −5.69 3.965; −4.19 −12.144; −2.69 −10.215; −1.19 3.995; 0.31 −12.902; 1.81 −9.117; 3.31 3.831; 4.81 −13.684; 6.31 −8.427; 7.81 4.113; 9.31 −14.334; 10.81 9.616; 12.31 10.164; 13.81 10.171; 15.31 10.172
```

So Pt has 10.172 − (4.345) = 5.83 eV.

The barriers are those on (001), as the mean of its two sides, in the HSE06-shifted levels, whose ionisation energy is 5.35 eV and affinity 1.41 eV. Another face's differ as its edges do.

| Metal | Φ on (111) (eV) | Barrier for electrons (eV) | Barrier for holes (eV) |
| --- | --- | --- | --- |
| Al | 4.14 | 2.73 | 1.20 |
| Ag | 4.47 | 3.06 | 0.88 |
| Cu | 4.94 | 3.54 | 0.40 |
| Pt | 5.83 | 4.42 | −0.48 |

### Other orderings of this polymorph

#### F2-1

It stands for 25% of the weight at 300 K. For its crystal VASP printed:

```
 average (electrostatic) potential at core
       1 -43.0695       2 -42.9326       3 -42.7738       4 -42.8489       5 -42.9591
       6 -43.0075       7 -42.9391       8 -42.9504       9 -42.9667      10 -42.9894
      11 -43.0830      12 -43.0888      13 -43.0290      14 -42.8935      15 -42.9458
      16 -43.0242      17 -43.0417      18 -42.8844      19 -42.8724      20 -50.6843
      21 -50.6557      22 -50.8755      23 -50.6963      24 -50.8328      25-151.1475
      26-151.2029      27-150.7347      28-150.8185      29-150.8402      30-150.9646
      31-150.7400      32-150.5497      33-150.5065      34-151.1958      35-150.8482
      36-151.0145      37-150.6885      38-151.0691      39-150.6756      40-150.8191
      41-150.7612      42-150.7164      43-150.6554      44-150.6950      45-150.6013
      46-150.7011      47-150.5822      48-150.8736      49-150.3164      50-150.6679
      51-150.4321      52-150.5569      53-150.8927      54-150.8863      55-150.9296
      56-150.6447      57 -83.1166      58 -83.2229      59 -60.1458      60 -60.1364
      61 -60.1958      62 -59.8863      63 -95.5086      64 -95.4467

 k-point     6 :       0.0000    0.0000    0.5000
  band No.  band energies     occupation 
    206       2.7533      2.00000
    207       2.7727      2.00000
    208       3.1850      2.00000
    209       5.7042      0.00000
    210       6.6966      0.00000
    211       6.7628      0.00000

 k-point     1 :       0.0000    0.0000    0.0000
  band No.  band energies     occupation 
    206       2.7496      2.00000
    207       2.7727      2.00000
    208       3.1843      2.00000
    209       5.5937      0.00000
    210       6.6961      0.00000
    211       6.7599      0.00000
```

With the k-points of its band structure as well, its valence top is 3.185 eV, and its gap is 2.408 eV.

##### The (102) face of F2-1

The slab has 128 atoms in 2 repeats of the crystal, and as cut is 9.0 Å thick. No thicker one was run in DFT.

This is VASP's electrostatic energy of an electron, averaged over planes, on the slab's own zero. Each pair is a height above the slab's middle in Å and the energy in eV.

```
−11.80 3.016; −11.30 3.017; −10.80 3.017; −10.30 3.018; −9.80 3.018; −9.30 3.019; −8.80 3.019; −8.30 3.020; −7.80 3.021; −7.30 3.021; −6.80 3.015; −6.30 2.982; −5.80 2.814; −5.30 1.965; −4.80 −2.197; −4.30 −11.923; −3.80 −10.881; −3.30 −1.493; −2.80 1.269; −2.30 −0.329; −1.80 −8.291; −1.30 −13.696; −0.80 −4.450; −0.30 1.086; 0.20 1.188; 0.70 −3.926; 1.20 −12.604; 1.70 −8.534; 2.20 0.197; 2.70 2.137; 3.20 −0.251; 3.70 −9.596; 4.20 −11.940; 4.70 −2.108; 5.20 2.244; 5.70 3.464; 6.20 3.713; 6.70 3.767; 7.20 3.781; 7.70 3.786; 8.20 3.788; 8.70 3.790; 9.20 3.792; 9.70 3.793; 10.20 3.794; 10.70 3.794; 11.20 3.795; 11.70 3.795
```

The vacuum level, read 1.5 Å from the cell's edge, is 3.017 eV below the slab and 3.794 above it. It changes by 0.001 eV over the next 0.7 Å inward.

VASP printed the potential at each atom's core, and the levels at the k-points of the slab's highest filled one and its lowest empty one:

```
 average (electrostatic) potential at core
       1 -47.8114       2 -47.6884       3 -47.6423       4 -47.4700       5 -47.5962
       6 -47.5093       7 -47.4716       8 -47.4597       9 -47.6156      10 -47.6834
      11 -47.3259      12 -47.4056      13 -47.2604      14 -47.3835      15 -47.5033
      16 -47.3799      17 -47.5933      18 -47.6434      19 -47.7466      20 -47.1091
      21 -46.9733      22 -47.0986      23 -47.0319      24 -47.1945      25 -47.2508
      26 -47.2550      27 -47.2956      28 -47.3618      29 -47.4561      30 -46.9646
      31 -46.9003      32 -46.9644      33 -47.1771      34 -47.2088      35 -47.2802
      36 -47.1755      37 -47.2340      38 -47.1560      39 -55.8805      40 -55.5408
      41 -55.5378      42 -55.3960      43 -55.4313      44 -55.0291      45 -55.0219
      46 -55.0996      47 -54.7889      48 -55.2380      49-155.1050      50-155.2507
      51-155.0773      52-155.1006      53-155.1598      54-154.9985      55-154.9333
      56-154.9745      57-154.9131      58-154.9759      59-155.4577      60-154.9810
      61-155.1290      62-155.6276      63-154.9452      64-155.6986      65-154.9463
      66-155.4760      67-155.6271      68-155.6766      69-155.1683      70-155.1121
      71-155.7836      72-155.2275      73-155.2971      74-155.5659      75-155.8769
      76-155.2454      77-155.3270      78-155.9749      79-155.5086      80-155.5273
      81-154.9284      82-154.9835      83-154.6689      84-154.7540      85-154.7271
      86-154.7285      87-154.8734      88-154.8858      89-155.0784      90-155.0306
      91-154.8662      92-155.0348      93-154.9887      94-155.2838      95-155.2106
      96-155.3539      97-154.1730      98-154.4406      99-154.6939     100-154.4396
     101-154.5206     102-154.4817     103-154.4386     104-154.6053     105-154.6504
     106-154.8022     107-154.6508     108-154.4951     109-154.5506     110-155.0122
     111-154.6327     112-154.2476     113 -88.3689     114 -87.8742     115 -87.5557
     116 -87.4963     117 -64.8707     118 -64.4604     119 -64.7743     120 -64.7747
     121 -64.5288     122 -63.5260     123 -63.8103     124 -64.2499     125-100.2519
     126-100.2389     127 -99.5519     128 -99.1555

 k-point     1 :       0.0000    0.0000    0.0000
  band No.  band energies     occupation 
    414      -1.0478      2.00000
    415      -1.0124      2.00000
    416      -0.5003      2.00000
    417       0.8952      0.00000
    418       1.6342      0.00000
    419       1.8100      0.00000
```

The potential at each atom's core, in eV, is compared with that at the same site of the crystal. The atoms marked as inner give the shift between the two zeros, and the others show how far the face's influence reaches.

| Atom | Height (Å) | In the slab | In the crystal | Shift | Inner |
| --- | --- | --- | --- | --- | --- |
| Cl 49 | −4.52 | −155.105 | −150.819 | −4.286 |  |
| Cl 50 | −4.47 | −155.251 | −150.735 | −4.516 |  |
| Cl 51 | −4.32 | −155.077 | −150.740 | −4.337 |  |
| Cl 52 | −4.32 | −155.101 | −150.848 | −4.252 |  |
| Cl 53 | −4.24 | −155.160 | −150.874 | −4.286 |  |
| K 113 | −4.17 | −88.369 | −83.223 | −5.146 |  |
| Cl 56 | −4.14 | −154.975 | −150.557 | −4.418 |  |
| Na 39 | −4.12 | −55.880 | −50.833 | −5.048 |  |
| Cl 57 | −4.11 | −154.913 | −150.645 | −4.268 |  |
| Ag 125 | −4.09 | −100.252 | −95.447 | −4.805 |  |
| Cl 54 | −4.08 | −154.999 | −150.695 | −4.304 |  |
| Cl 55 | −4.06 | −154.933 | −150.676 | −4.258 |  |
| Li 2 | −4.04 | −47.688 | −43.042 | −4.647 |  |
| Li 1 | −4.03 | −47.811 | −43.024 | −4.787 |  |
| Li 4 | −4.03 | −47.470 | −42.894 | −4.576 |  |
| Cl 58 | −4.01 | −154.976 | −150.582 | −4.394 |  |
| Li 6 | −4.00 | −47.509 | −42.959 | −4.550 |  |
| Na 40 | −4.00 | −55.541 | −50.656 | −4.885 |  |
| Cl 61 | −4.00 | −155.129 | −150.550 | −4.579 |  |
| Cl 63 | −3.99 | −154.945 | −150.819 | −4.127 |  |
| Na 41 | −3.96 | −55.538 | −50.696 | −4.841 |  |
| Cl 60 | −3.95 | −154.981 | −150.655 | −4.326 |  |
| Cl 59 | −3.95 | −155.458 | −150.432 | −5.026 |  |
| Li 3 | −3.94 | −47.642 | −43.089 | −4.553 |  |
| Cl 62 | −3.94 | −155.628 | −151.014 | −4.613 |  |
| Li 5 | −3.91 | −47.596 | −43.029 | −4.567 |  |
| Li 7 | −3.85 | −47.472 | −42.774 | −4.698 |  |
| Li 8 | −3.84 | −47.460 | −42.967 | −4.493 |  |
| Cl 64 | −3.79 | −155.699 | −150.930 | −4.769 |  |
| Li 9 | −3.79 | −47.616 | −43.008 | −4.608 |  |
| Li 10 | −3.78 | −47.683 | −43.083 | −4.600 |  |
| Cu 117 | −3.64 | −64.871 | −60.146 | −4.725 |  |
| Cu 118 | −1.82 | −64.460 | −59.886 | −4.574 | yes |
| Cu 119 | −1.78 | −64.774 | −60.196 | −4.578 | yes |
| Ag 126 | −1.74 | −100.239 | −95.509 | −4.730 | yes |
| Cl 65 | −1.66 | −154.946 | −150.506 | −4.440 | yes |
| Cl 66 | −1.65 | −155.476 | −150.840 | −4.636 | yes |
| K 114 | −1.60 | −87.874 | −83.117 | −4.758 | yes |
| Li 11 | −1.53 | −47.326 | −42.946 | −4.380 | yes |
| Li 12 | −1.53 | −47.406 | −42.884 | −4.521 | yes |
| Cl 67 | −1.49 | −155.627 | −151.069 | −4.558 | yes |
| Cl 68 | −1.48 | −155.677 | −150.965 | −4.712 | yes |
| Li 13 | −1.47 | −47.260 | −42.872 | −4.388 | yes |
| Cl 69 | −1.46 | −155.168 | −150.716 | −4.452 | yes |
| Li 14 | −1.45 | −47.383 | −42.933 | −4.451 | yes |
| Cl 70 | −1.44 | −155.112 | −150.689 | −4.424 | yes |
| Cl 71 | −1.44 | −155.784 | −151.196 | −4.588 | yes |
| Li 15 | −1.40 | −47.503 | −43.069 | −4.434 | yes |
| Cl 72 | −1.38 | −155.227 | −150.701 | −4.526 | yes |
| Li 16 | −1.37 | −47.380 | −42.939 | −4.441 | yes |
| Cl 73 | −1.35 | −155.297 | −150.761 | −4.536 | yes |
| Na 42 | −1.35 | −55.396 | −50.876 | −4.520 | yes |
| Cl 74 | −1.35 | −155.566 | −150.893 | −4.673 | yes |
| Li 17 | −1.34 | −47.593 | −42.849 | −4.744 | yes |
| Cl 75 | −1.31 | −155.877 | −151.148 | −4.729 | yes |
| Li 18 | −1.29 | −47.643 | −42.989 | −4.654 | yes |
| Cl 76 | −1.25 | −155.245 | −150.601 | −4.644 | yes |
| Cl 77 | −1.23 | −155.327 | −150.668 | −4.659 | yes |
| Na 43 | −1.20 | −55.431 | −50.684 | −4.747 | yes |
| Cl 78 | −1.18 | −155.975 | −151.203 | −4.772 | yes |
| Cl 79 | −1.14 | −155.509 | −150.886 | −4.622 | yes |
| Li 19 | −1.14 | −47.747 | −42.950 | −4.796 | yes |
| Cl 80 | −0.98 | −155.527 | −150.316 | −5.211 | yes |
| Cu 120 | −0.88 | −64.775 | −60.136 | −4.638 | yes |
| Cu 121 | 0.88 | −64.529 | −60.146 | −4.383 | yes |
| Cl 81 | 0.96 | −154.928 | −150.819 | −4.109 | yes |
| Li 20 | 1.02 | −47.109 | −43.024 | −4.085 | yes |
| Ag 127 | 1.06 | −99.552 | −95.447 | −4.105 | yes |
| Cl 82 | 1.07 | −154.983 | −150.735 | −4.249 | yes |
| Cl 83 | 1.08 | −154.669 | −150.740 | −3.929 | yes |
| Li 21 | 1.09 | −46.973 | −43.042 | −3.932 | yes |
| Cl 84 | 1.13 | −154.754 | −150.848 | −3.906 | yes |
| Cl 85 | 1.18 | −154.727 | −150.874 | −3.853 | yes |
| Li 22 | 1.19 | −47.099 | −43.089 | −4.010 | yes |
| Cl 86 | 1.21 | −154.728 | −150.695 | −4.034 | yes |
| Li 23 | 1.22 | −47.032 | −42.894 | −4.138 | yes |
| K 115 | 1.24 | −87.556 | −83.223 | −4.333 | yes |
| Na 44 | 1.27 | −55.029 | −50.833 | −4.196 | yes |
| Li 24 | 1.29 | −47.194 | −43.029 | −4.165 | yes |
| Li 25 | 1.29 | −47.251 | −42.959 | −4.292 | yes |
| Na 45 | 1.33 | −55.022 | −50.656 | −4.366 | yes |
| Cl 87 | 1.34 | −154.873 | −150.676 | −4.198 | yes |
| Cl 88 | 1.35 | −154.886 | −150.557 | −4.329 | yes |
| Cl 89 | 1.36 | −155.078 | −150.645 | −4.434 | yes |
| Na 46 | 1.36 | −55.100 | −50.696 | −4.403 | yes |
| Li 26 | 1.42 | −47.255 | −42.774 | −4.481 | yes |
| Cl 90 | 1.44 | −155.031 | −150.582 | −4.448 | yes |
| Li 27 | 1.44 | −47.296 | −42.967 | −4.329 | yes |
| Cl 91 | 1.45 | −154.866 | −150.432 | −4.434 | yes |
| Li 28 | 1.50 | −47.362 | −43.008 | −4.354 | yes |
| Li 29 | 1.50 | −47.456 | −43.083 | −4.373 | yes |
| Cl 92 | 1.51 | −155.035 | −150.655 | −4.379 | yes |
| Cl 93 | 1.54 | −154.989 | −150.550 | −4.439 | yes |
| Cl 94 | 1.55 | −155.284 | −151.014 | −4.269 | yes |
| Cl 95 | 1.55 | −155.211 | −150.819 | −4.392 | yes |
| Cl 96 | 1.74 | −155.354 | −150.930 | −4.424 | yes |
| Cu 122 | 3.70 | −63.526 | −59.886 | −3.640 |  |
| Cu 123 | 3.77 | −63.810 | −60.196 | −3.614 |  |
| Cl 100 | 3.78 | −154.440 | −150.965 | −3.475 |  |
| Li 31 | 3.79 | −46.900 | −42.884 | −4.016 |  |
| Ag 128 | 3.79 | −99.156 | −95.509 | −3.647 |  |
| Li 30 | 3.80 | −46.965 | −42.946 | −4.019 |  |
| Li 32 | 3.82 | −46.964 | −42.872 | −4.092 |  |
| Cl 97 | 3.82 | −154.173 | −150.506 | −3.667 |  |
| Li 33 | 3.88 | −47.177 | −42.933 | −4.245 |  |
| Cl 98 | 3.89 | −154.441 | −150.840 | −3.600 |  |
| Li 34 | 3.89 | −47.209 | −43.069 | −4.139 |  |
| Cl 99 | 3.90 | −154.694 | −151.069 | −3.625 |  |
| Cl 103 | 3.95 | −154.439 | −151.196 | −3.243 |  |
| Cl 101 | 3.96 | −154.521 | −150.716 | −3.804 |  |
| Li 37 | 3.98 | −47.234 | −42.989 | −4.245 |  |
| K 116 | 3.98 | −87.496 | −83.117 | −4.380 |  |
| Li 36 | 3.99 | −47.175 | −42.849 | −4.327 |  |
| Li 35 | 3.99 | −47.280 | −42.939 | −4.341 |  |
| Cl 102 | 4.02 | −154.482 | −150.689 | −3.793 |  |
| Na 47 | 4.02 | −54.789 | −50.876 | −3.913 |  |
| Cl 104 | 4.03 | −154.605 | −150.701 | −3.904 |  |
| Cl 105 | 4.06 | −154.650 | −150.761 | −3.889 |  |
| Cl 106 | 4.07 | −154.802 | −150.893 | −3.910 |  |
| Cu 124 | 4.10 | −64.250 | −60.136 | −4.113 |  |
| Cl 107 | 4.11 | −154.651 | −151.148 | −3.503 |  |
| Cl 108 | 4.14 | −154.495 | −150.601 | −3.894 |  |
| Cl 109 | 4.15 | −154.551 | −150.668 | −3.883 |  |
| Li 38 | 4.15 | −47.156 | −42.950 | −4.206 |  |
| Cl 110 | 4.19 | −155.012 | −151.203 | −3.809 |  |
| Cl 111 | 4.28 | −154.633 | −150.886 | −3.746 |  |
| Na 48 | 4.33 | −55.238 | −50.684 | −4.554 |  |
| Cl 112 | 4.76 | −154.248 | −150.316 | −3.931 |  |

The 64 inner atoms' mean shift is −4.427 eV, with a scatter of 0.187 about a slope that, if it went on, would drop 0.56 eV from the middle to a side.

No band edges are taken from this face, since its two sides differ, and its middle holds a field of about 0.1 V/Å, in a slab 9 Å thick. Its own highest filled level lies 3.52 and 4.29 eV under the vacuum below and above.

### Wall times

VASP, r²SCAN+rVV10: the crystal of 64 atoms on a 3×3×2 mesh took 25 minutes on a machine with 16 CPU cores. VASP, HSE06 and r²SCAN+rVV10 together: the crystal of 64 atoms on a 2×2×1 mesh took 32 minutes on a machine with 60 CPU cores. VASP, HSE06 and r²SCAN+rVV10 together: the thin slab of 64 atoms on a 2×1×1 mesh took 55 minutes on half of a machine with 60 CPU cores.

### Result

On (001), the lowest of the faces that give band edges in DFT, the ionisation energy is 5.35 ± 0.17 eV and the electron affinity 1.41 ± 0.17 eV in the HSE06-shifted levels, with a gap of 3.94 eV. These are the means of its two unlike sides. The error in eV is 0.071 for the inner cores' scatter, 0.118 for the field inside, 0.028 for the last step of the relaxation, 0.014 for the mesh and 0.100 for the hybrid's shift, which combine as √(0.071² + 0.118² + 0.028² + 0.014² + 0.100²) = 0.173, and leaves out the functional's own. In r²SCAN+rVV10 they are 4.18 and 1.68 eV, which shows how much the functional matters. In the HSE06-shifted levels they are 5.85 and 1.91 eV on (010).

By the Schottky–Mott rule, which ignores the interface's own states, the barrier for electrons from Al is 2.73 eV, and that for holes from Pt is none. Water's redox levels weren't simulated, so nothing is claimed about splitting it.

### Limits

The faces are clean and in vacuum. Water, adsorbates or another termination add dipoles, which would move these levels. Spin–orbit coupling is left out, and would move an edge that lies on a heavy element. (102) gives no band edges, since its two sides differ, and its middle holds a field of about 0.09 V/Å, in a slab 9 Å thick. No other ordering gave band edges, so these are for F2-210 alone.
